# Simulated properties of Mg3TeI10, polymorph S1 (part 2 of 2)

The nominal charges in Mg3TeI10 are Mg +2, Te +4 and I -1. A structure search gave the polymorphs and their orderings their names. “The learned potential” is the interatomic potential of that search. PET-MAD and PET-OMat are open learned potentials, and are named wherever they're used. These logs supplement a report on the compound, whose other calculations supply the inputs that aren't derived here.

S1, an ordered state, as relaxed in r²SCAN+rVV10 with no U, in fractional coordinates:
P-1; a 7.225, b 11.047, c 14.625, α 70.9, β 80.4, γ 70.9
Mg 2i 0.401 0.200 0.499
Mg 2i 0.799 0.400 0.499
Mg 1b 0.000 0.000 0.500
Mg 1a 0.000 0.000 0.000
Te 2i 0.386 0.227 0.000
I 2i 0.451 0.351 0.619
I 2i 0.150 0.449 0.379
I 2i 0.123 0.351 0.126
I 2i 0.525 0.547 0.126
I 2i 0.917 0.751 0.124
I 2i 0.299 0.948 0.127
I 2i 0.282 0.852 0.876
I 2i 0.949 0.848 0.380
I 2i 0.249 0.751 0.622
I 2i 0.350 0.047 0.380
Mg has 6 I at 2.88–2.94 Å; Te has 6 I at 2.77–3.24 Å.
By those neighbours, the Mg polyhedra share edges with one another and form isolated groups and sheets; the Te polyhedra share edges with one another and form isolated groups. All the bonds between cations and anions together form chains and sheets.

A calculation below may use another cell or other axes, or relax the structure again.

## Native point defects in polymorph S1 of Mg₃TeI₁₀

### The set-up

The host is state S1. Its space group is P-1, with 28 atoms in its smallest cell.

Each defect is put in a supercell of 56 atoms, whose edges are 11.05, 14.45 and 14.63 Å and whose angles are 99.6°, 102.6° and 109.1°. A defect lies 11.05 Å from its nearest image. The supercell's vectors are the rows (0, −1, 0), (−2, 0, 0) and (0, 0, −1) in the small cell's. The cell is held at the perfect crystal's size and shape, as suits a dilute defect, and all the atoms move, with no symmetry imposed.

The energies are from VASP in r²SCAN+rVV10, with plane waves to 330 eV and lighter PAW datasets than the crystal's own relaxation had, as is usual for supercells. The supercell has one k-point, (0.230, 0.228, −0.250), chosen so that the waves of the shortest lattice vectors are small there, which is meant to average a defect level's dispersion. A second point, (0.147, 0.437, 0.458), is used to measure the error of that choice. VASP's output for the small cell, with these settings, ended as follows.

```
       N       E                     dE             d eps       ncg     rms          rms(c)
...
DAV:   2    -0.584610230345E+03    0.20539E+00   -0.62249E-01  3360   0.213E+00    0.659E+00
DAV:   3    -0.584610039669E+03    0.19068E-03   -0.76649E-02  3780   0.576E-01    0.510E+00
DAV:   4    -0.584588102117E+03    0.21938E-01   -0.52982E-02  3390   0.585E-01    0.144E+00
DAV:   5    -0.584589474943E+03   -0.13728E-02   -0.17401E-02  3670   0.278E-01    0.523E-01
DAV:   6    -0.584589298742E+03    0.17620E-03   -0.55750E-04  3770   0.628E-02    0.412E-01
DAV:   7    -0.584589125862E+03    0.17288E-03   -0.45916E-04  3740   0.580E-02    0.145E-01
DAV:   8    -0.584589144136E+03   -0.18274E-04   -0.42558E-04  3550   0.455E-02    0.109E-01
DAV:   9    -0.584589136169E+03    0.79666E-05   -0.45320E-05  2760   0.191E-02
   1 F= -.58458914E+03 E0= -.58458914E+03  d E =-.211411E-11

  free  energy   TOTEN  =      -584.58913617 eV
  energy  without entropy=     -584.58913617  energy(sigma->0) =     -584.58913617
```

The perfect supercell's runs took 6 min of wall time on 16 CPU cores. VASP's last iterations for it, and its energy in eV, were these.

```
       N       E                     dE             d eps       ncg     rms          rms(c)
...
DAV:   5    -0.116913191816E+04   -0.70205E-03   -0.37416E-02   376   0.370E-01    0.616E-01
DAV:   6    -0.116913186440E+04    0.53767E-04   -0.32354E-03   384   0.113E-01    0.393E-01
DAV:   7    -0.116913149198E+04    0.37241E-03   -0.29274E-04   200   0.412E-02    0.309E-01
DAV:   8    -0.116913044231E+04    0.10497E-02   -0.26225E-03   376   0.207E-01    0.350E-01
DAV:   9    -0.116913054800E+04   -0.10569E-03   -0.17208E-03   352   0.648E-02    0.219E-01
DAV:  10    -0.116913054567E+04    0.23263E-05   -0.37919E-05   176   0.153E-02
   1 F= -.11691305E+04 E0= -.11691305E+04  d E =-.642345E-15

  free  energy   TOTEN  =     -1169.13054567 eV
  energy  without entropy=    -1169.13054567  energy(sigma->0) =    -1169.13054567
```

With the second sampling of k, which measures the error of the first, it gave this.

```
   1 F= -.11692427E+04 E0= -.11692427E+04  d E =-.263918E-11
```

Its levels round the gap, in eV, were these.

```
 k-point     1 :       0.2300    0.2280   -0.2500
  band No.  band energies     occupation
    159       1.9121      2.00000
    160       1.9368      2.00000
    161       2.0009      2.00000
    162       2.0057      2.00000
    163       2.0656      2.00000
    164       2.0706      2.00000
    165       4.2397      0.00000
    166       4.2632      0.00000
    167       4.2788      0.00000
    168       4.3018      0.00000
    169       4.4358      0.00000
    170       4.4779      0.00000
```

It printed this electrostatic potential at each atom, as an electron's energy in eV. Its atoms are Mg 1 to 12, Te 13 to 16 and I 17 to 56.

```
       1 -42.4546       2 -42.4788       3 -42.4788       4 -42.4736       5 -42.2583
       6 -42.4546       7 -42.4546       8 -42.4788       9 -42.4788      10 -42.4736
      11 -42.2583      12 -42.4546      13 -98.4031      14 -98.4031      15 -98.4031
      16 -98.4031      17 -97.4594      18 -97.4989      19 -97.6317      20 -97.4594
      21 -97.6325      22 -97.4411      23 -97.6419      24 -97.4357      25 -97.4829
      26 -97.4358      27 -97.4411      28 -97.6326      29 -97.4829      30 -97.6317
      31 -97.6419      32 -97.4988      33 -97.4910      34 -97.4910      35 -97.4536
      36 -97.4536      37 -97.4593      38 -97.4989      39 -97.6317      40 -97.4595
      41 -97.6326      42 -97.4411      43 -97.6419      44 -97.4358      45 -97.4829
      46 -97.4357      47 -97.4411      48 -97.6325      49 -97.4829      50 -97.6317
      51 -97.6419      52 -97.4989      53 -97.4910      54 -97.4910      55 -97.4536
      56 -97.4536
```

With these settings the largest force in the small cell was 0.031 eV/Å, so its atoms were relaxed again, which left 0.018 eV/Å on a 4×3×2 mesh. All the work on the small cell took 5 min of wall time on 60 CPU cores. The perfect supercell's energy is −1169.1306 eV, or −20.8773 eV per atom, against −584.5891/28 = −20.8782 from the small cell on that mesh. Defects are compared with the perfect supercell, and the second sampling shows how much of that difference cancels.

A defect's formation energy is

E_f = E_defect − E_perfect + E_corr − Σ n_i μ_i + q (E_v + E_F),

where n_i atoms of element i are added from a reservoir at the chemical potential μ_i, q is the defect's charge, E_v is the top of the valence band, E_F is the Fermi level above it, and E_corr removes what the charge owes to the cell's finite size. The sections that follow find each term.

### The band edges and the screening

These are the small cell's levels, in eV, at the k-points that hold the valence band's top and the conduction band's bottom.

```
 k-point     1 :       0.0000    0.0000    0.0000
  band No.  band energies     occupation
     79       1.9918      2.00000
     80       2.0206      2.00000
     81       2.0639      2.00000
     82       2.1167      2.00000
     83       4.3014      0.00000
     84       4.3081      0.00000
     85       4.3298      0.00000

 k-point     2 :       0.2500   -0.2500   -0.2500
  band No.  band energies     occupation
     80       1.9440      2.00000
     81       2.0240      2.00000
     82       2.0668      2.00000
     83       4.2060      0.00000
     84       4.2992      0.00000
     85       4.4859      0.00000
     86       4.5992      0.00000
```

In the small cell the valence band's top is at 2.117 eV and the conduction band's bottom at 4.206 eV, from the cell's mean electrostatic potential. That is a gap of 2.09 eV, against 2.09 eV with the fuller PAW datasets and cutoff of the crystal's own relaxation.

A semilocal gap is too narrow, and it's mostly the edges that are wrong, while a localised level stays nearly put against the mean potential. So the edges were also calculated in HSE06, at the same geometry, and both functionals were given the same 3×2×1 mesh. Together the two took 5 min of wall time on 60 CPU cores.

r²SCAN+rVV10 gave these levels at the two edges.

```
 k-point     1 :       0.0000    0.0000    0.0000
  band No.  band energies     occupation
     79       1.9911      2.00000
     80       2.0208      2.00000
     81       2.0624      2.00000
     82       2.1150      2.00000
     83       4.2998      0.00000
     84       4.3054      0.00000
     85       4.3276      0.00000

 k-point     2 :       0.3333    0.0000    0.0000
  band No.  band energies     occupation
     80       1.9219      2.00000
     81       1.9975      2.00000
     82       2.0468      2.00000
     83       4.2202      0.00000
     84       4.3118      0.00000
     85       4.4677      0.00000
     86       4.5598      0.00000
```

HSE06 gave these levels at the two edges.

```
 k-point     1 :       0.0000    0.0000    0.0000
  band No.  band energies     occupation
     79       1.5970      2.00000
     80       1.6053      2.00000
     81       1.6339      2.00000
     82       1.7624      2.00000
     83       4.4506      0.00000
     84       4.4627      0.00000
     85       4.4928      0.00000

 k-point     2 :       0.3333    0.0000    0.0000
  band No.  band energies     occupation
     80       1.5128      2.00000
     81       1.6278      2.00000
     82       1.6707      2.00000
     83       4.3769      0.00000
     84       4.4625      0.00000
     85       4.6436      0.00000
     86       4.7360      0.00000
```

| Edge on that mesh | r²SCAN+rVV10 (eV) | HSE06 (eV) | Shift (eV) |
|---|---|---|---|
| Valence top | 2.115 | 1.762 | −0.353 |
| Conduction bottom | 4.220 | 4.377 | +0.157 |

With those shifts E_v = 2.117 + (−0.353) = 1.764 eV, and the gap is 4.206 + (0.157) − (1.764) = 2.60 eV. All Fermi levels and transition levels below are measured from this E_v. The defects' own energies stay those of r²SCAN+rVV10. Spin–orbit coupling is left out.

A charged defect is screened by both the electrons and the relaxed ions, so its correction needs the static permittivity.

The tensor is the one that DFT gave for this polymorph's dielectric response, and its principal values are 5.3, 10.0 and 11.5.

| Static permittivity | x | y | z |
|---|---|---|---|
| x | 11.45 | 0.00 | −0.37 |
| y | 0.00 | 9.96 | 0.00 |
| z | −0.37 | 0.00 | 5.36 |

### The chemical potentials

The potentials must add up to the crystal's energy, and mustn't be so high that another phase would grow instead. From the competing phases that the structure search had relaxed in its learned potential, those that bound this region were picked, with the pure elements, and calculated with the supercells' settings. Each takes the form that that potential puts lowest at 0 K, or a nearly equal one, so molecular elements are solids or lone molecules with no thermal energy. A phase whose cell had already been relaxed in DFT, for the crystal's stability, keeps that cell, and only its atoms move.

VASP's last line for each phase is this, with the cell that it's for.

```
Mg1I2           1 F= -.56366053E+02 E0= -.56366053E+02  d E =-.182608E-26
Te4I4           1 F= -.19906231E+03 E0= -.19906231E+03  d E =-.853847E-21
Te16I64         1 F= -.19721917E+04 E0= -.19721917E+04  d E =-.308076E-25
Te3             1 F= -.75736764E+02 E0= -.75736744E+02  d E =-.405979E-04
Mg2             1 F= -.80571146E+01 E0= -.80553713E+01  d E =-.348669E-02
I4              1 F= -.97364301E+02 E0= -.97364301E+02  d E =-.122608E-12
```

A phase's energy is its E0 over its atoms, and its formation energy is that less the pure elements' in the same proportions. For the crystal that is −20.8782 − (0.2143 × (−4.0277) + 0.0714 × (−25.2456) + 0.7143 × (−24.3411)) = −0.825 eV per atom.

| Phase | Space group | Energy (eV/atom) | Formation energy (eV/atom) | In the learned potential | Source | Wall time |
|---|---|---|---|---|---|---|
| MgI₂ | P-3m1 | −18.7887 | −1.219 | −1.270 | DFT | 29 s on 16 CPU cores, with the cell held |
| TeI | C2/m | −24.8828 | −0.089 | −0.072 | DFT | 5 min on 16 CPU cores, with the cell's relaxation |
| TeI₄ | Pnma | −24.6524 | −0.130 | −0.099 | DFT | 37 min on 60 CPU cores, with the cell held |
| Te | P3_221 | −25.2456 | 0.000 | 0.000 | DFT | 2 min on 16 CPU cores, with the cell's relaxation |
| Mg | P6_3/mmc | −4.0277 | 0.000 | 0.000 | DFT | 2 min on 16 CPU cores, with the cell's relaxation |
| I | Cmce | −24.3411 | 0.000 | 0.000 | DFT | 1 min on 16 CPU cores, with the cell held |
| Mg₃TeI₁₀ | P-1 | −20.8782 | −0.825 |  | DFT |  |

With these settings the crystal lies 5 meV per atom above a mixture of MgI₂ and TeI₄, so no chemical potentials make it stable. A choice has to be made, and the one made here is to raise every other phase by those 5 meV per atom. The crystal then just touches that mixture, and the potentials can move only as far as the mixture's own can. This describes a metastable crystal that is kept from splitting, and a potential can exceed its pure element's by that much.

Writing Δμ for a potential less the pure element's, the crystal requires 0.2143 Δμ(Mg) + 0.0714 Δμ(Te) + 0.7143 Δμ(I) = −0.825 eV. The region's corners are these, in eV.

| Δμ(Mg) | Δμ(Te) | Δμ(I) | Phases that it touches |
|---|---|---|---|
| −3.65 | −0.65 | 0.00 | MgI₂, TeI₄, I |
| −3.34 | −0.02 | −0.15 | MgI₂, TeI, TeI₄ |

Two conditions are followed in full, each the mean of the corners at one extreme. I-rich, where the crystal touches MgI₂, TeI₄ and I, has Δμ = −3.65 eV for Mg, −0.65 eV for Te and 0.00 eV for I. I-poor, where the crystal touches MgI₂, TeI and TeI₄, has Δμ = −3.34 eV for Mg, −0.02 eV for Te and −0.15 eV for I.

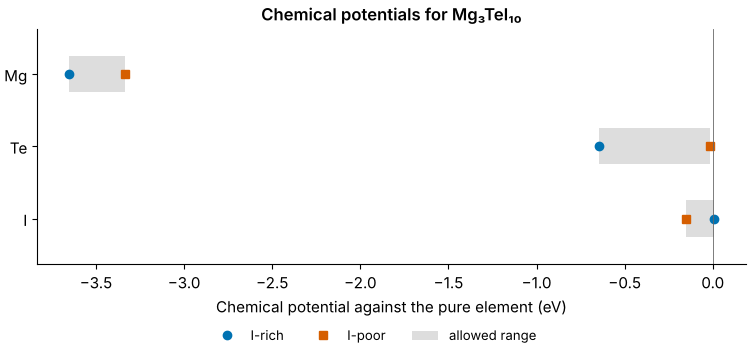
The range over which each element's chemical potential can vary, and its values under the two conditions that are used. The ranges aren't independent, since the potentials must add up to the crystal's own energy.

### Choosing each defect's site

The small cell has 15 distinct sites, and the widest corners of the atoms' Voronoi cells give 8 distinct voids. Its vectors are (7.225, 0.000, −0.014), (−3.613, 10.440, −0.006) and (−2.412, −4.195, 13.802) Å.

| Site | Fractional coordinates | In the small cell | Nearest atom (Å) |
|---|---|---|---|
| Mg1 | 0.399 0.800 0.499 | 2 |  |
| Mg2 | 0.801 0.600 0.499 | 2 |  |
| Mg3 | 0.000 0.000 0.500 | 1 |  |
| Mg4 | 0.000 0.000 0.000 | 1 |  |
| Te1 | 0.386 0.773 0.000 | 2 |  |
| I1 | 0.198 0.649 0.619 | 2 |  |
| I2 | 0.401 0.551 0.379 | 2 |  |
| I3 | 0.526 0.649 0.126 | 2 |  |
| I4 | 0.928 0.453 0.126 | 2 |  |
| I5 | 0.332 0.249 0.124 | 2 |  |
| I6 | 0.752 0.052 0.127 | 2 |  |
| I7 | 0.866 0.148 0.876 | 2 |  |
| I8 | 0.203 0.152 0.380 | 2 |  |
| I9 | 0.000 0.249 0.622 | 2 |  |
| I10 | 0.603 0.953 0.380 | 2 |  |
| void 1 | 0.523 0.901 0.751 | 2 | 2.97 |
| void 2 | 0.262 0.703 0.250 | 2 | 2.96 |
| void 3 | 0.336 0.504 0.747 | 2 | 2.96 |
| void 4 | 0.858 0.896 0.253 | 2 | 2.95 |
| void 5 | 0.193 0.399 0.003 | 2 | 2.94 |
| void 6 | 0.939 0.691 0.748 | 2 | 2.94 |
| void 7 | 0.621 0.975 0.939 | 2 | 2.6 |
| void 8 | 0.297 0.726 0.808 | 2 | 2.6 |

Every vacancy, interstitial and antisite was first relaxed, shaken and neutral, in the potential PET-MAD, with the far atoms held, and the lowest site of each kind went on to DFT. Cations and anions were put on one another's sites only where their electronegativities are close. Such a potential knows no charge states, so a charged defect may prefer another site. The table gives the energy that it returned for each, in eV, with a star where the relaxation hadn't ended. The perfect supercell's was −146.143.

| Defect | Sites | Chosen |
|---|---|---|
| Mg vacancy | Mg1 −140.203; Mg2 −140.235; Mg3 −140.235; Mg4 −140.286 | Mg4 |
| Mg interstitial | void 1 −149.007; void 2 −148.915; void 3 −148.914; void 4 −148.928; void 5 −149.887; void 6 −148.907; void 7 −149.493*; void 8 −149.345 | void 5 |
| Mg-on-Te antisite | Te1 −146.449 | Te1 |
| Te vacancy | Te1 −138.777* | Te1 |
| Te interstitial | void 1 −146.361; void 2 −147.508*; void 3 −147.150; void 4 −147.520; void 5 −147.774; void 6 −147.883; void 7 −147.517*; void 8 −148.035 | void 8 |
| Te-on-Mg antisite | Mg1 −143.006; Mg2 −143.039; Mg3 −142.807*; Mg4 −143.362 | Mg4 |
| Te-on-I antisite | I1 −146.166; I2 −146.222; I3 −146.788; I4 −146.759; I5 −146.627; I6 −146.890; I7 −146.626; I8 −146.194; I9 −146.236; I10 −146.153 | I6 |
| I vacancy | I1 −142.568; I2 −142.561; I3 −143.864; I4 −143.843; I5 −143.438; I6 −143.010; I7 −143.430; I8 −142.568; I9 −142.569; I10 −142.571 | I3 |
| I interstitial | void 1 −146.124; void 2 −145.422; void 3 −145.130*; void 4 −145.456; void 5 −145.471; void 6 −145.444; void 7 −146.192; void 8 −145.730 | void 7 |
| I-on-Te antisite | Te1 −141.988 | Te1 |

Together these 55 relaxations took 44 s of wall time on 60 CPU cores.

### How a charged supercell is read

A charged supercell has a neutralising background, and its charge meets its own images. The correction is that of Kumagai and Oba: the energy of a point charge's lattice in the permittivity above is taken away, and so is q times the constant by which the potential at the far atoms differs from that point charge's. The scatter about that constant, to which strain, shifted layers and any carrier held far from the defect also add, goes into the error bar. One thing is added to their method. A host atom whose potential misses the far atoms' median by over 1.5 V, and five times their median miss, has usually changed its charge or its bonds. So it and its nearest neighbours aren't counted among the far atoms.

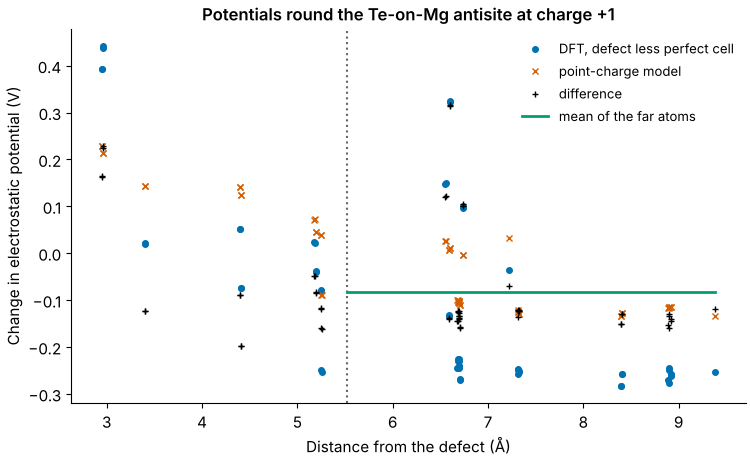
The change in potential at each atom round the Te-on-Mg antisite at charge +1, against that of a screened point charge. Beyond the dotted line, at 5.52 Å, the difference averages −0.084 V and scatters by 0.123 V.

Each defect's orbitals are measured from the perfect supercell's highest filled level, 2.071 eV, after aligning the two cells' mean potentials. Those well inside its gap, which ends at 2.17 eV on this scale, are listed, with the last filled and first empty ones. That highest level isn't E_v, since the supercell's one k-point misses the true band edges. In the same functional those lie at 0.05 and 2.14 eV on this scale. Atoms are numbered as in each supercell.

An orbital spans 1/Σw² atoms, where w are its shares in the atoms' spheres. The perfect supercell's highest filled and lowest empty orbitals span 20 and 15.1. A carrier counts as gone to a band if its orbital spans over 40% as many atoms as that band's, and lies no more than 0.35 eV into the gap from it. If the orbital closely resembles the band's own, twice that depth is allowed. An orbital that spans at most 12 atoms, and is centred within 3.2 Å of the defect, always counts as the defect's own. So does one that is mostly on a single ion, or whose band's edge is itself a level of single ions.

### The defects, one by one

Each energy's error bar adds these in quadrature, in this order: its change with the second sampling of k, the charge times the scatter of the far atoms' potentials, and the energy that the optimiser still expected to gain, or that of the last three steps where a large force was left. The sum goes up to the next 0.01 eV, unless it's within 0.003 eV of the one below, and is never under 0.01 eV. In VASP's lines F is the free energy and E0 the energy without smearing, which is the one used, and the count of steps starts again whenever the program did. Each defect's first charges were guessed from its ions' nominal charges or valence electrons, and go up to three steps towards neutral or just past it. The cheaper defects at least got a further charge where the last had a half-filled level or lost a carrier to a band, and some a second start where two charges had relaxed to different structures. Where a cation can lose or gain a lone pair, a charge two away from the nominal one was also started that way, though its carriers may have ended elsewhere, as its orbitals show. A transition level's error bar is found in the same way, from the difference of its two states' changes with k and from their other parts, over the change of charge.

The nominal charges, +2 for Mg, +4 for Te and −1 for I, balance the formula and choose the charges and dopants that are tried. They needn't be the ions' real ones.

#### The Mg vacancy, on site Mg4

##### Charge 0

VASP printed this energy after each step of the relaxation, in eV, and then these last iterations.

```
   1 F= -.11595213E+04 E0= -.11595213E+04  d E =-.758769E-11  mag=     2.0000
   1 F= -.11597381E+04 E0= -.11597381E+04  d E =-.115974E+04  mag=     2.0000
   2 F= -.11597775E+04 E0= -.11597775E+04  d E =-.115978E+04  mag=     2.0000
   3 F= -.11597979E+04 E0= -.11597979E+04  d E =-.115980E+04  mag=     2.0000
   4 F= -.11598092E+04 E0= -.11598092E+04  d E =-.115981E+04  mag=     2.0000
   5 F= -.11598178E+04 E0= -.11598178E+04  d E =-.115982E+04  mag=     2.0000
   6 F= -.11598275E+04 E0= -.11598274E+04  d E =-.115983E+04  mag=     2.0000
   7 F= -.11598385E+04 E0= -.11598383E+04  d E =-.115984E+04  mag=     2.0000
   8 F= -.11598572E+04 E0= -.11598569E+04  d E =-.115986E+04  mag=     2.0000
   9 F= -.11598657E+04 E0= -.11598653E+04  d E =-.115987E+04  mag=     2.0000
  10 F= -.11598749E+04 E0= -.11598746E+04  d E =-.115987E+04  mag=     2.0000
  11 F= -.11598805E+04 E0= -.11598803E+04  d E =-.115988E+04  mag=     2.0000
  12 F= -.11598827E+04 E0= -.11598825E+04  d E =-.115988E+04  mag=     2.0000
  13 F= -.11598868E+04 E0= -.11598867E+04  d E =-.115989E+04  mag=     2.0000
   1 F= -.11598884E+04 E0= -.11598883E+04  d E =-.287520E-03  mag=     2.0000

       N       E                     dE             d eps       ncg     rms          rms(c)
...
DAV:   2    -0.115993863260E+04    0.14755E+00   -0.39873E-01   704   0.147E+00    0.150E+00
DAV:   3    -0.115989142166E+04    0.47211E-01   -0.16252E-01   704   0.754E-01    0.600E-01
DAV:   4    -0.115988893243E+04    0.24892E-02   -0.44078E-02   720   0.383E-01    0.415E-01
DAV:   5    -0.115988847098E+04    0.46145E-03   -0.75795E-03   704   0.167E-01    0.266E-01
DAV:   6    -0.115988847409E+04   -0.31065E-05   -0.15983E-03   720   0.766E-02    0.197E-01
DAV:   7    -0.115988842829E+04    0.45796E-04   -0.28049E-04   360   0.408E-02
   1 F= -.11598884E+04 E0= -.11598883E+04  d E =-.287520E-03  mag=     2.0000

  free  energy   TOTEN  =     -1159.88842829 eV
  energy  without entropy=    -1159.88814077  energy(sigma->0) =    -1159.88828453
```

It started from PET-MAD's structure, with the bonds round one or two ions bent to hold the extra charge, slightly shaken. In 15 steps F fell by 0.37 eV, E0 ended at −1159.8883 eV, and the largest force ended at 0.021 eV/Å. The cell's moment is 2.00 μB. The relaxation and the second sampling of k took 23 min of wall time on 16 CPU cores.

Its atoms are Mg 1 to 11, Te 12 to 15 and I 16 to 55. These are the relaxed atoms nearest to the defect, and any others that moved far or hold much spin, with the moments that VASP found in their spheres.

| Atom | From the defect (Å) | Offset x, y, z (Å) | Moved (Å) | Moment (μB) |
|---|---|---|---|---|
| I50 | 2.87 | 2.29 −0.05 −1.72 | 0.07 | 0.07 |
| I22 | 2.90 | −2.33 0.01 1.74 | 0.05 | 0.06 |
| I26 | 2.94 | −1.20 −2.09 −1.69 | 0.02 | 0.12 |
| I41 | 2.96 | 1.21 2.09 1.72 | 0.03 | 0.07 |
| I23 | 3.05 | −1.23 2.18 −1.74 | 0.11 | 0.10 |
| I45 | 3.12 | 1.26 −2.24 1.76 | 0.19 | 0.10 |
| Te15 | 4.15 | 3.48 2.27 0.03 | 0.17 | −0.01 |
| Te12 | 4.20 | −3.53 −2.27 −0.01 | 0.12 | −0.01 |
| Te13 | 4.21 | −3.52 2.32 −0.03 | 0.11 | −0.01 |
| Te14 | 4.23 | 3.53 −2.33 0.05 | 0.10 | −0.01 |
| I49 | 5.09 | 2.41 4.12 −1.76 | 0.11 | 0.04 |
| I20 | 5.11 | −2.41 4.16 1.74 | 0.10 | 0.05 |
| I18 | 5.13 | −2.46 −4.15 1.76 | 0.04 | 0.04 |
| I47 | 5.16 | 2.45 −4.20 −1.71 | 0.06 | 0.05 |
| I21 | 6.65 | −6.08 2.12 1.67 | 0.08 | 0.10 |
| I46 | 6.65 | 6.08 −2.10 −1.69 | 0.07 | 0.11 |

VASP's levels round the last filled one were these, in eV.

```
 spin component 1
 k-point     1 :       0.2300    0.2280   -0.2500
  band No.  band energies     occupation
    159       1.8608      1.00000
    160       1.8760      1.00000
    161       1.9013      1.00000
    162       1.9284      1.00000
    163       1.9445      1.00000
    164       1.9644      1.00000
    165       4.1433      0.00000
    166       4.1825      0.00000
    167       4.2016      0.00000
    168       4.2798      0.00000
    169       4.3394      0.00000
    170       4.3613      0.00000
 spin component 2
 k-point     1 :       0.2300    0.2280   -0.2500
  band No.  band energies     occupation
    157       1.8881      1.00000
    158       1.9162      1.00000
    159       1.9420      1.00000
    160       1.9611      1.00000
    161       1.9967      1.00000
    162       2.0230      0.99663
    163       2.0997      0.00336
    164       2.1224      0.00001
    165       4.1673      0.00000
    166       4.2043      0.00000
    167       4.2266      0.00000
    168       4.3088      0.00000
```

The mean potential at the atoms differs from the perfect cell's so that +0.112 eV is added to each, and the perfect cell's highest filled level, 2.071 eV, is taken away. The shares are from VASP's projections on the atoms.

| Spin | Band | Level (eV) | Filling | Atoms spanned | Largest shares |
|---|---|---|---|---|---|
| up | 164 | 0.01 | 1.00 | 19.1 | I45 9%, I23 8%, I41 8% |
| up | 165 | 2.18 | 0.00 | 11 | Te14 19%, Te13 17%, I47 8% |
| down | 162 | 0.06 | 1.00 | 14.8 | I43 15%, I25 11%, I40 8% |
| down | 163 | 0.14 | 0.00 | 16 | I26 12%, I21 10%, I46 10% |
| down | 164 | 0.16 | 0.00 | 16.7 | I23 10%, I45 9%, I38 8% |

The orbital that holds the hole, or part of it, spans 16 atoms and lies near the valence band's edge, so the hole has gone to the band. From this start the defect doesn't localise that carrier, so this isn't counted as a charge state of its own. The carrier is taken as free, which leaves out any weaker binding.

##### Charge 0, another start, started with one Te oxidised by two

VASP printed this energy after each step of the relaxation, in eV, and then these last iterations.

```
   1 F= -.11584489E+04 E0= -.11584403E+04  d E =-.171088E-01
   1 F= -.11595937E+04 E0= -.11595828E+04  d E =-.115959E+04
   2 F= -.11597741E+04 E0= -.11597656E+04  d E =-.115977E+04
   3 F= -.11598117E+04 E0= -.11598035E+04  d E =-.115981E+04
   4 F= -.11598332E+04 E0= -.11598249E+04  d E =-.115983E+04
   5 F= -.11598385E+04 E0= -.11598302E+04  d E =-.115984E+04
   6 F= -.11598402E+04 E0= -.11598317E+04  d E =-.115984E+04
   7 F= -.11598410E+04 E0= -.11598324E+04  d E =-.115984E+04
   1 F= -.11598414E+04 E0= -.11598329E+04  d E =-.169463E-01

       N       E                     dE             d eps       ncg     rms          rms(c)
...
DAV:   3    -0.115985296641E+04    0.26715E-01   -0.22777E-01   352   0.793E-01    0.725E-01
DAV:   4    -0.115984110499E+04    0.11861E-01   -0.38535E-02   352   0.457E-01    0.363E-01
DAV:   5    -0.115984177860E+04   -0.67361E-03   -0.15950E-02   352   0.211E-01    0.226E-01
DAV:   6    -0.115984151293E+04    0.26567E-03   -0.45356E-03   368   0.113E-01    0.145E-01
DAV:   7    -0.115984143516E+04    0.77771E-04   -0.16336E-03   336   0.687E-02    0.963E-02
DAV:   8    -0.115984142241E+04    0.12754E-04   -0.32788E-04   176   0.392E-02
   1 F= -.11598414E+04 E0= -.11598329E+04  d E =-.169463E-01

  free  energy   TOTEN  =     -1159.84142241 eV
  energy  without entropy=    -1159.82447609  energy(sigma->0) =    -1159.83294925
```

It started from the atoms of charge −2, with that cation's neighbours drawn in. In 9 steps F fell by 1.39 eV, E0 ended at −1159.8329 eV, and the largest force ended at 0.016 eV/Å. Its electrons are even in number, and this run had no unpaired spins. The relaxation and the second sampling of k took 36 min of wall time on 16 CPU cores.

Its atoms are Mg 1 to 11, Te 12 to 15 and I 16 to 55. These are the relaxed atoms nearest to the defect, and any others that moved far.

| Atom | From the defect (Å) | Offset x, y, z (Å) | Moved (Å) |
|---|---|---|---|
| I22 | 2.90 | −2.33 0.01 1.73 | 0.06 |
| I50 | 2.92 | 2.34 0.03 −1.74 | 0.07 |
| I26 | 3.00 | −1.20 −2.14 −1.73 | 0.08 |
| I45 | 3.01 | 1.23 −2.13 1.73 | 0.08 |
| I41 | 3.02 | 1.21 2.18 1.71 | 0.09 |
| I23 | 3.03 | −1.21 2.17 −1.73 | 0.09 |
| Te14 | 4.18 | 3.52 −2.25 0.03 | 0.14 |
| Te12 | 4.19 | −3.50 −2.30 −0.05 | 0.13 |
| Te13 | 4.19 | −3.51 2.29 −0.02 | 0.13 |
| Te15 | 4.23 | 3.52 2.35 0.04 | 0.12 |
| I47 | 5.11 | 2.43 −4.15 −1.71 | 0.09 |
| I20 | 5.12 | −2.40 4.18 1.72 | 0.09 |
| I18 | 5.13 | −2.44 −4.16 1.74 | 0.04 |
| I49 | 5.19 | 2.48 4.21 −1.76 | 0.01 |

VASP's levels round the last filled one were these, in eV.

```
 k-point     1 :       0.2300    0.2280   -0.2500
  band No.  band energies     occupation
    158       1.8605      2.00000
    159       1.8929      2.00000
    160       1.9275      2.00000
    161       1.9328      2.00000
    162       1.9772      1.99986
    163       2.0204      1.55134
    164       2.0419      0.44880
    165       4.1579      0.00000
    166       4.1865      0.00000
    167       4.2094      0.00000
    168       4.2844      0.00000
    169       4.3533      0.00000
```

The mean potential at the atoms differs from the perfect cell's so that +0.113 eV is added to each, and the perfect cell's highest filled level, 2.071 eV, is taken away. The shares are from VASP's projections on the atoms.

| Band | Level (eV) | Filling | Atoms spanned | Largest shares |
|---|---|---|---|---|
| 163 | 0.06 | 0.78 | 16.2 | I21 11%, I46 11%, I43 7% |
| 164 | 0.08 | 0.22 | 17.8 | I23 10%, I45 9%, I29 8% |

The orbital that holds the hole, or part of it, spans 16.2 atoms and lies near the valence band's edge, so the hole has gone to the band. From this start the defect doesn't localise that carrier, so this isn't counted as a charge state of its own. The carrier is taken as free, which leaves out any weaker binding.

##### Charge −1

VASP printed this energy after each step of the relaxation, in eV, and then these last iterations.

```
   1 F= -.11572328E+04 E0= -.11572328E+04  d E =-.151313E-07  mag=     1.0000
   1 F= -.11576022E+04 E0= -.11576022E+04  d E =-.115760E+04  mag=     1.0000
   2 F= -.11576537E+04 E0= -.11576537E+04  d E =-.115765E+04  mag=     1.0000
   3 F= -.11576729E+04 E0= -.11576729E+04  d E =-.115767E+04  mag=     1.0000
   4 F= -.11576791E+04 E0= -.11576791E+04  d E =-.115768E+04  mag=     1.0000
   5 F= -.11576838E+04 E0= -.11576836E+04  d E =-.115768E+04  mag=     1.0000
   6 F= -.11576884E+04 E0= -.11576878E+04  d E =-.115769E+04  mag=     1.0000
   7 F= -.11576906E+04 E0= -.11576880E+04  d E =-.115769E+04  mag=     1.0000
   8 F= -.11577075E+04 E0= -.11577046E+04  d E =-.115771E+04  mag=     1.0000
   9 F= -.11577204E+04 E0= -.11577172E+04  d E =-.115772E+04  mag=     1.0000
  10 F= -.11577231E+04 E0= -.11577207E+04  d E =-.115772E+04  mag=     1.0000
  11 F= -.11577329E+04 E0= -.11577298E+04  d E =-.115773E+04  mag=     1.0000
  12 F= -.11577341E+04 E0= -.11577308E+04  d E =-.115773E+04  mag=     1.0000
  13 F= -.11577364E+04 E0= -.11577333E+04  d E =-.115774E+04  mag=     1.0000
  14 F= -.11577375E+04 E0= -.11577350E+04  d E =-.115774E+04  mag=     1.0000
  15 F= -.11577398E+04 E0= -.11577376E+04  d E =-.115774E+04  mag=     1.0000
  16 F= -.11577414E+04 E0= -.11577400E+04  d E =-.115774E+04  mag=     1.0000
   1 F= -.11577426E+04 E0= -.11577415E+04  d E =-.208804E-02  mag=     1.0000

       N       E                     dE             d eps       ncg     rms          rms(c)
DAV:   1    -0.115784075843E+04   -0.11578E+04   -0.20107E+00   760   0.253E+00    0.328E+00
DAV:   2    -0.115776627552E+04    0.74483E-01   -0.19703E-01   704   0.101E+00    0.968E-01
DAV:   3    -0.115774452621E+04    0.21749E-01   -0.71431E-02   704   0.490E-01    0.456E-01
DAV:   4    -0.115774277887E+04    0.17473E-02   -0.22767E-02   720   0.267E-01    0.299E-01
DAV:   5    -0.115774258103E+04    0.19784E-03   -0.34741E-03   736   0.115E-01    0.187E-01
DAV:   6    -0.115774255666E+04    0.24363E-04   -0.59033E-04   608   0.465E-02
   1 F= -.11577426E+04 E0= -.11577415E+04  d E =-.208804E-02  mag=     1.0000

  free  energy   TOTEN  =     -1157.74255666 eV
  energy  without entropy=    -1157.74046862  energy(sigma->0) =    -1157.74151264
```

It started from the perfect crystal's positions, with the bonds round one or two ions bent to hold the extra charge, slightly shaken. In 18 steps F fell by 0.51 eV, E0 ended at −1157.7415 eV, and the largest force ended at 0.017 eV/Å. The cell's moment is 1.00 μB. The relaxation and the second sampling of k took 29 min of wall time on 16 CPU cores.

Its atoms are Mg 1 to 11, Te 12 to 15 and I 16 to 55. These are the relaxed atoms nearest to the defect, and any others that moved far or hold much spin, with the moments that VASP found in their spheres.

| Atom | From the defect (Å) | Offset x, y, z (Å) | Moved (Å) | Moment (μB) |
|---|---|---|---|---|
| I22 | 2.87 | −2.31 0.00 1.72 | 0.06 | 0.03 |
| I50 | 2.88 | 2.31 0.00 −1.72 | 0.06 | 0.03 |
| I41 | 3.03 | 1.22 2.16 1.74 | 0.09 | 0.03 |
| I26 | 3.03 | −1.22 −2.16 −1.74 | 0.09 | 0.03 |
| I23 | 3.05 | −1.23 2.19 −1.74 | 0.12 | 0.08 |
| I45 | 3.05 | 1.23 −2.19 1.73 | 0.13 | 0.08 |
| Te13 | 4.19 | −3.52 2.28 −0.01 | 0.12 | −0.01 |
| Te14 | 4.20 | 3.52 −2.28 0.01 | 0.12 | −0.01 |
| Te12 | 4.20 | −3.50 −2.31 −0.05 | 0.13 | 0.00 |
| Te15 | 4.20 | 3.51 2.31 0.05 | 0.13 | 0.00 |
| I20 | 5.13 | −2.43 4.17 1.73 | 0.07 | 0.03 |
| I47 | 5.13 | 2.43 −4.17 −1.73 | 0.07 | 0.03 |
| I18 | 5.15 | −2.46 −4.18 1.74 | 0.03 | 0.02 |
| I49 | 5.15 | 2.46 4.18 −1.74 | 0.03 | 0.02 |

VASP's levels round the last filled one were these, in eV.

```
 spin component 1
 k-point     1 :       0.2300    0.2280   -0.2500
  band No.  band energies     occupation
    159       2.0115      1.00000
    160       2.0622      1.00000
    161       2.0926      1.00000
    162       2.1308      1.00000
    163       2.1544      1.00000
    164       2.1794      1.00000
    165       4.2887      0.00000
    166       4.3220      0.00000
    167       4.3479      0.00000
    168       4.4367      0.00000
    169       4.4964      0.00000
    170       4.5246      0.00000
 spin component 2
 k-point     1 :       0.2300    0.2280   -0.2500
  band No.  band energies     occupation
    158       2.0366      1.00000
    159       2.0806      1.00000
    160       2.1020      1.00000
    161       2.1377      1.00000
    162       2.1713      1.00000
    163       2.2242      0.96689
    164       2.2762      0.03311
    165       4.2981      0.00000
    166       4.3328      0.00000
    167       4.3592      0.00000
    168       4.4485      0.00000
    169       4.5103      0.00000
```

The mean potential at the atoms differs from the perfect cell's so that +0.108 eV is added to each, and the perfect cell's highest filled level, 2.071 eV, is taken away. The shares are from VASP's projections on the atoms.

| Spin | Band | Level (eV) | Filling | Atoms spanned | Largest shares |
|---|---|---|---|---|---|
| up | 161 | 0.13 | 1.00 | 11.2 | I41 15%, I26 14%, I50 11% |
| up | 162 | 0.17 | 1.00 | 15.8 | I25 13%, I43 13%, I40 7% |
| up | 163 | 0.19 | 1.00 | 18.3 | I45 9%, I23 8%, I38 8% |
| up | 164 | 0.22 | 1.00 | 14.4 | I46 12%, I21 12%, I43 9% |
| up | 165 | 2.33 | 0.00 | 9.4 | Te13 20%, Te14 19%, I20 10% |
| down | 159 | 0.12 | 1.00 | 12.6 | I38 14%, I29 13%, I45 10% |
| down | 160 | 0.14 | 1.00 | 20.3 | I45 8%, I23 8%, I22 8% |
| down | 161 | 0.18 | 1.00 | 13.4 | I41 14%, I26 13%, I40 8% |
| down | 162 | 0.21 | 1.00 | 13.6 | I43 13%, I25 13%, I40 10% |
| down | 163 | 0.26 | 0.97 | 14.3 | I46 13%, I21 12%, I43 8% |
| down | 164 | 0.31 | 0.03 | 15.2 | I23 12%, I45 11%, I29 9% |

The orbital that holds the hole, or part of it, spans 15.2 atoms and lies near the valence band's edge, so the hole has gone to the band. From this start the defect doesn't localise that carrier, so this isn't counted as a charge state of its own. The carrier is taken as free, which leaves out any weaker binding.

##### Charge −2

VASP printed this energy after each step of the relaxation, in eV, and then these last iterations.

```
   1 F= -.11549959E+04 E0= -.11549959E+04  d E =-.581298E-12
   1 F= -.11553614E+04 E0= -.11553614E+04  d E =-.115536E+04
   2 F= -.11553920E+04 E0= -.11553920E+04  d E =-.115539E+04
   3 F= -.11553976E+04 E0= -.11553976E+04  d E =-.115540E+04
   4 F= -.11553997E+04 E0= -.11553997E+04  d E =-.115540E+04
   1 F= -.11554003E+04 E0= -.11554003E+04  d E =-.402927E-16

       N       E                     dE             d eps       ncg     rms          rms(c)
DAV:   1    -0.115549777466E+04   -0.11555E+04   -0.18342E+00   376   0.250E+00    0.321E+00
DAV:   2    -0.115542621374E+04    0.71561E-01   -0.19784E-01   352   0.101E+00    0.934E-01
DAV:   3    -0.115540178431E+04    0.24429E-01   -0.74716E-02   360   0.528E-01    0.495E-01
DAV:   4    -0.115540044857E+04    0.13357E-02   -0.29809E-02   360   0.304E-01    0.260E-01
DAV:   5    -0.115540044499E+04    0.35758E-05   -0.36892E-03   384   0.110E-01    0.247E-01
DAV:   6    -0.115540033568E+04    0.10932E-03   -0.31992E-04   232   0.408E-02
   1 F= -.11554003E+04 E0= -.11554003E+04  d E =-.402927E-16

  free  energy   TOTEN  =     -1155.40033568 eV
  energy  without entropy=    -1155.40033568  energy(sigma->0) =    -1155.40033568
```

At this charge every ion could keep its nominal one. It started from the perfect crystal's positions, slightly shaken. In 6 steps F fell by 0.40 eV, E0 ended at −1155.4003 eV, and the largest force ended at 0.026 eV/Å. Its electrons are even in number, and this run had no unpaired spins. The relaxation and the second sampling of k took 10 min of wall time on 16 CPU cores.

Its atoms are Mg 1 to 11, Te 12 to 15 and I 16 to 55. These are the relaxed atoms nearest to the defect, and any others that moved far.

| Atom | From the defect (Å) | Offset x, y, z (Å) | Moved (Å) |
|---|---|---|---|
| I22 | 2.87 | −2.30 0.00 1.71 | 0.06 |
| I50 | 2.87 | 2.30 0.00 −1.71 | 0.06 |
| I41 | 3.03 | 1.23 2.15 1.74 | 0.09 |
| I26 | 3.03 | −1.22 −2.15 −1.74 | 0.09 |
| I45 | 3.03 | 1.22 −2.16 1.74 | 0.10 |
| I23 | 3.03 | −1.22 2.16 −1.74 | 0.10 |
| Te13 | 4.19 | −3.50 2.29 −0.05 | 0.14 |
| Te14 | 4.19 | 3.51 −2.30 0.05 | 0.14 |
| Te15 | 4.19 | 3.50 2.30 0.05 | 0.14 |
| Te12 | 4.19 | −3.50 −2.31 −0.06 | 0.14 |
| I20 | 5.13 | −2.44 4.17 1.72 | 0.06 |
| I49 | 5.13 | 2.44 4.17 −1.74 | 0.05 |
| I18 | 5.13 | −2.44 −4.17 1.74 | 0.05 |
| I47 | 5.13 | 2.44 −4.17 −1.72 | 0.06 |

VASP's levels round the last filled one were these, in eV.

```
 k-point     1 :       0.2300    0.2280   -0.2500
  band No.  band energies     occupation
    159       2.2183      2.00000
    160       2.2450      2.00000
    161       2.2779      2.00000
    162       2.3238      2.00000
    163       2.3888      2.00000
    164       2.4172      2.00000
    165       4.4259      0.00000
    166       4.4532      0.00000
    167       4.4834      0.00000
    168       4.5994      0.00000
    169       4.6551      0.00000
    170       4.6839      0.00000
```

The mean potential at the atoms differs from the perfect cell's so that +0.104 eV is added to each, and the perfect cell's highest filled level, 2.071 eV, is taken away. The shares are from VASP's projections on the atoms.

| Band | Level (eV) | Filling | Atoms spanned | Largest shares |
|---|---|---|---|---|
| 159 | 0.25 | 1.00 | 12.8 | I29 12%, I38 12%, I25 10% |
| 160 | 0.28 | 1.00 | 21 | I22 8%, I50 8%, I45 7% |
| 161 | 0.31 | 1.00 | 12.5 | I26 13%, I41 13%, I40 9% |
| 162 | 0.36 | 1.00 | 14.2 | I43 13%, I25 13%, I27 9% |
| 163 | 0.42 | 1.00 | 15.1 | I46 11%, I21 11%, I43 8% |
| 164 | 0.45 | 1.00 | 15.3 | I23 9%, I45 9%, I38 8% |
| 165 | 2.46 | 0.00 | 11.6 | Te14 16%, Te13 16%, I47 9% |

VASP's potentials at the atoms were these, in eV.

```
       1 -42.9175       2 -42.9276       3 -42.9335       4 -42.9099       5 -42.0612
       6 -42.9172       7 -42.9156       8 -42.9321       9 -42.9251      10 -42.9325
      11 -42.9157      12 -98.2036      13 -98.1821      14 -98.1844      15 -98.2051
      16 -97.8841      17 -97.9138      18 -97.4850      19 -97.8776      20 -97.4826
      21 -96.9796      22 -97.2037      23 -97.1220      24 -97.9001      25 -96.9707
      26 -97.1341      27 -97.2546      28 -97.8985      29 -97.2472      30 -97.6080
      31 -97.9188      32 -97.8878      33 -97.9245      34 -97.8822      35 -97.8766
      36 -97.8747      37 -97.9222      38 -97.2513      39 -97.8834      40 -97.2516
      41 -97.1388      42 -97.6094      43 -96.9727      44 -97.9028      45 -97.1218
      46 -96.9826      47 -97.4820      48 -97.8978      49 -97.4849      50 -97.2013
      51 -97.9117      52 -97.9215      53 -97.8893      54 -97.8804      55 -97.8788
```

The point-charge model gives +0.691 eV for the images. Beyond 5.52 Å the 37 far atoms' potentials differ from the model's by +0.062 V, with a scatter of 0.250 V. So E_corr = 0.691 − (−2)(0.062) = +0.815 eV.

E_defect − E_perfect = −1155.4003 − (−1169.1306) = 13.730 eV.

With the second sampling of k the same atoms gave this.

```
   1 F= -.11554814E+04 E0= -.11554814E+04  d E =-.107181E-16
```

There the difference is −1155.4814 − (−1169.2427) = 13.761 eV. The error bar is √(0.031² + 0.500² + 0.001²), which is rounded to 0.50 eV.

Against the pure elements, with E_F = 0, E_f = 13.730 + (0.815) + (−4.028) + (−2)(1.764) = 6.99 ± 0.50 eV. It becomes 6.99 + (−3.65) = 3.34 eV when I-rich and 6.99 + (−3.34) = 3.65 eV when I-poor.

##### Its transition levels

Only charge −2 counts as a state of its own, so no level is found.

#### The Mg interstitial, from void 5

##### Charge +2

VASP printed this energy after each step of the relaxation, in eV, and then these last iterations.

```
   1 F= -.11820914E+04 E0= -.11820914E+04  d E =-.218276E-11
   1 F= -.11821643E+04 E0= -.11821643E+04  d E =-.118216E+04
   2 F= -.11821823E+04 E0= -.11821823E+04  d E =-.118218E+04
   3 F= -.11821866E+04 E0= -.11821866E+04  d E =-.118219E+04
   4 F= -.11821877E+04 E0= -.11821877E+04  d E =-.118219E+04
   5 F= -.11821890E+04 E0= -.11821890E+04  d E =-.118219E+04
   1 F= -.11821894E+04 E0= -.11821894E+04  d E =-.249085E-14

       N       E                     dE             d eps       ncg     rms          rms(c)
DAV:   1    -0.118222712673E+04   -0.11822E+04   -0.80371E-01   384   0.168E+00    0.219E+00
DAV:   2    -0.118220068507E+04    0.26442E-01   -0.83691E-02   352   0.656E-01    0.614E-01
DAV:   3    -0.118219015349E+04    0.10532E-01   -0.29116E-02   360   0.346E-01    0.320E-01
DAV:   4    -0.118218931541E+04    0.83808E-03   -0.14277E-02   368   0.219E-01    0.142E-01
DAV:   5    -0.118218941320E+04   -0.97790E-04   -0.20844E-03   360   0.830E-02    0.183E-01
DAV:   6    -0.118218938207E+04    0.31132E-04   -0.14693E-04   176   0.270E-02
   1 F= -.11821894E+04 E0= -.11821894E+04  d E =-.249085E-14

  free  energy   TOTEN  =     -1182.18938207 eV
  energy  without entropy=    -1182.18938207  energy(sigma->0) =    -1182.18938207
```

At this charge every ion could keep its nominal one. It started from PET-MAD's structure, slightly shaken. In 7 steps F fell by 0.10 eV, E0 ended at −1182.1894 eV, and the largest force ended at 0.015 eV/Å. Its electrons are even in number, and this run had no unpaired spins. The relaxation and the second sampling of k took 10 min of wall time on 16 CPU cores.

Its atoms are Mg 1 to 13, Te 14 to 17 and I 18 to 57. These are the relaxed atoms nearest to the defect, and any others that moved far.

| Atom | From the defect (Å) | Offset x, y, z (Å) | Moved (Å) |
|---|---|---|---|
| Mg13 (the defect's) | 0.00 | 0.00 0.00 0.00 |  |
| I43 | 2.89 | 1.19 −2.03 1.67 | 0.06 |
| I25 | 2.91 | −1.11 −2.04 −1.75 | 0.06 |
| I40 | 2.91 | 1.14 2.07 1.70 | 0.04 |
| I22 | 2.92 | −2.39 0.04 1.68 | 0.08 |
| I49 | 2.93 | −1.05 2.07 −1.79 | 0.04 |
| I51 | 3.01 | 2.46 0.02 −1.74 | 0.08 |
| Te16 | 4.09 | 0.03 4.09 −0.06 | 0.16 |
| Te15 | 4.16 | −3.72 −1.85 −0.07 | 0.16 |
| Te17 | 4.19 | 3.79 −1.80 0.00 | 0.15 |
| Mg11 | 4.26 | −0.03 −4.26 −0.03 | 0.12 |
| I24 | 5.03 | −2.28 −4.13 1.72 | 0.04 |
| I31 | 5.07 | −4.75 0.05 −1.77 | 0.04 |
| I42 | 5.13 | 4.83 0.04 1.72 | 0.07 |

VASP's levels round the last filled one were these, in eV.

```
 k-point     1 :       0.2300    0.2280   -0.2500
  band No.  band energies     occupation
    159       1.8780      2.00000
    160       1.9356      2.00000
    161       1.9494      2.00000
    162       2.0708      2.00000
    163       2.0871      2.00000
    164       2.1569      2.00000
    165       3.8021      0.00000
    166       3.8407      0.00000
    167       3.9947      0.00000
    168       4.0051      0.00000
    169       4.0443      0.00000
    170       4.1929      0.00000
```

The mean potential at the atoms differs from the perfect cell's so that −0.093 eV is added to each, and the perfect cell's highest filled level, 2.071 eV, is taken away. The shares are from VASP's projections on the atoms.

| Band | Level (eV) | Filling | Atoms spanned | Largest shares |
|---|---|---|---|---|
| 164 | −0.01 | 1.00 | 22.1 | I37 5%, I36 5%, I21 5% |
| 165 | 1.64 | 0.00 | 8.5 | Te16 23%, Te17 14%, I49 12% |
| 166 | 1.68 | 0.00 | 8 | Te17 22%, Te16 17%, I51 15% |
| 167 | 1.83 | 0.00 | 10.2 | Te17 21%, Te15 11%, Te16 11% |
| 168 | 1.84 | 0.00 | 10.7 | Te15 16%, Te17 16%, Te16 12% |
| 169 | 1.88 | 0.00 | 10 | Te16 21%, Te15 16%, I22 10% |
| 170 | 2.03 | 0.00 | 10.5 | Te17 18%, Te14 15%, I42 13% |

VASP's potentials at the atoms were these, in eV.

```
       1 -42.0026       2 -42.0258       3 -42.0356       4 -42.0270       5 -42.5345
       6 -42.0082       7 -42.0207       8 -42.0264       9 -42.0219      10 -42.0170
      11 -42.4561      12 -42.0108      13 -42.6643      14 -98.4302      15 -98.6143
      16 -98.7245      17 -98.7463      18 -97.0196      19 -97.0811      20 -97.7797
      21 -97.0219      22 -97.9453      23 -97.9595      24 -97.6379      25 -97.9110
      26 -97.0764      27 -97.4941      28 -97.5153      29 -97.6676      30 -97.0550
      31 -97.7771      32 -97.9516      33 -97.0645      34 -97.0542      35 -97.0529
      36 -97.0045      37 -97.0263      38 -97.0344      39 -97.0794      40 -98.0281
      41 -97.0437      42 -98.0445      43 -97.9042      44 -98.2620      45 -97.9716
      46 -97.0470      47 -97.6534      48 -97.6539      49 -98.1780      50 -97.0637
      51 -98.1993      52 -98.0766      53 -97.0675      54 -97.0697      55 -97.0510
      56 -97.0413      57 -97.0378
```

The point-charge model gives +0.691 eV for the images. Beyond 5.52 Å the 38 far atoms' potentials differ from the model's by −0.088 V, with a scatter of 0.225 V. So E_corr = 0.691 − (+2)(−0.088) = +0.867 eV.

E_defect − E_perfect = −1182.1894 − (−1169.1306) = −13.059 eV.

With the second sampling of k the same atoms gave this.

```
   1 F= -.11823125E+04 E0= -.11823125E+04  d E =-.130886E-14
```

There the difference is −1182.3125 − (−1169.2427) = −13.070 eV. The error bar is √(0.011² + 0.450² + 0.000²), which is rounded to 0.45 eV.

Against the pure elements, with E_F = 0, E_f = −13.059 + (0.867) − (−4.028) + (+2)(1.764) = −4.64 ± 0.45 eV. It becomes −4.64 − (−3.65) = −0.98 eV when I-rich and −4.64 − (−3.34) = −1.30 eV when I-poor.

##### Charge +1

VASP printed this energy after each step of the relaxation, in eV, and then these last iterations.

```
   1 F= -.11782471E+04 E0= -.11782471E+04  d E =-.206734E-04  mag=     1.0012
   1 F= -.11784692E+04 E0= -.11784692E+04  d E =-.117847E+04  mag=     1.0000
   2 F= -.11785853E+04 E0= -.11785853E+04  d E =-.117859E+04  mag=     1.0000
   3 F= -.11785311E+04 E0= -.11785311E+04  d E =-.117853E+04  mag=     1.0000
   4 F= -.11787088E+04 E0= -.11787088E+04  d E =-.117871E+04  mag=     1.0000
   5 F= -.11787274E+04 E0= -.11787274E+04  d E =-.117873E+04  mag=     1.0000
   6 F= -.11787557E+04 E0= -.11787557E+04  d E =-.117876E+04  mag=     1.0000
   7 F= -.11787620E+04 E0= -.11787620E+04  d E =-.117876E+04  mag=     1.0000
   8 F= -.11787651E+04 E0= -.11787651E+04  d E =-.117877E+04  mag=     1.0000
   9 F= -.11787661E+04 E0= -.11787661E+04  d E =-.117877E+04  mag=     1.0000
   1 F= -.11787664E+04 E0= -.11787664E+04  d E =-.369252E-24  mag=     1.0000

       N       E                     dE             d eps       ncg     rms          rms(c)
DAV:   1    -0.117879928776E+04   -0.11788E+04   -0.75046E-01   776   0.160E+00    0.216E+00
DAV:   2    -0.117877612146E+04    0.23166E-01   -0.73186E-02   728   0.597E-01    0.610E-01
DAV:   3    -0.117876693174E+04    0.91897E-02   -0.24505E-02   736   0.309E-01    0.289E-01
DAV:   4    -0.117876633253E+04    0.59921E-03   -0.11851E-02   752   0.192E-01    0.123E-01
DAV:   5    -0.117876643246E+04   -0.99930E-04   -0.15250E-03   752   0.702E-02    0.189E-01
DAV:   6    -0.117876641567E+04    0.16788E-04   -0.13546E-04   384   0.253E-02
   1 F= -.11787664E+04 E0= -.11787664E+04  d E =-.369252E-24  mag=     1.0000

  free  energy   TOTEN  =     -1178.76641567 eV
  energy  without entropy=    -1178.76641567  energy(sigma->0) =    -1178.76641567
```

It has 1 electron more than the nominal charges would give. It started from PET-MAD's structure, with the bonds round one or two ions bent to hold the extra charge, slightly shaken. In 11 steps F fell by 0.52 eV, E0 ended at −1178.7664 eV, and the largest force ended at 0.022 eV/Å. The cell's moment is 1.00 μB. The relaxation and the second sampling of k took 17 min of wall time on 16 CPU cores.

Its atoms are Mg 1 to 13, Te 14 to 17 and I 18 to 57. These are the relaxed atoms nearest to the defect, and any others that moved far or hold much spin, with the moments that VASP found in their spheres.

| Atom | From the defect (Å) | Offset x, y, z (Å) | Moved (Å) | Moment (μB) |
|---|---|---|---|---|
| Mg13 (the defect's) | 0.00 | 0.00 0.00 0.00 |  | 0.00 |
| I49 | 2.78 | −1.15 1.75 −1.83 | 0.36 | 0.22 |
| I40 | 2.92 | 1.07 2.00 1.83 | 0.10 | −0.01 |
| I51 | 2.93 | 2.45 −0.05 −1.61 | 0.07 | 0.00 |
| I25 | 2.96 | −1.12 −2.21 −1.61 | 0.11 | 0.01 |
| I43 | 2.97 | 1.16 −2.05 1.80 | 0.10 | 0.00 |
| I22 | 2.99 | −2.39 −0.02 1.79 | 0.11 | 0.00 |
| Te16 | 4.04 | −0.03 4.04 0.14 | 0.18 | 0.34 |
| Te15 | 4.17 | −3.71 −1.91 0.08 | 0.15 | 0.01 |
| Te17 | 4.24 | 3.80 −1.86 0.21 | 0.18 | 0.00 |
| Mg11 | 4.32 | −0.01 −4.32 0.13 | 0.12 | 0.00 |
| I48 | 5.07 | 2.38 4.20 −1.55 | 0.08 | 0.00 |
| I31 | 5.08 | −4.81 −0.06 −1.63 | 0.11 | 0.00 |
| I42 | 5.09 | 4.74 0.14 1.83 | 0.15 | 0.01 |
| I44 | 6.76 | 5.13 −3.88 2.06 | 0.40 | 0.06 |

VASP's levels round the last filled one were these, in eV.

```
 spin component 1
 k-point     1 :       0.2300    0.2280   -0.2500
  band No.  band energies     occupation
    160       1.9150      1.00000
    161       1.9795      1.00000
    162       1.9853      1.00000
    163       2.0315      1.00000
    164       2.1186      1.00000
    165       3.1395      1.00000
    166       4.0493      0.00000
    167       4.1135      0.00000
    168       4.1583      0.00000
    169       4.2102      0.00000
    170       4.3134      0.00000
    171       4.3766      0.00000
 spin component 2
 k-point     1 :       0.2300    0.2280   -0.2500
  band No.  band energies     occupation
    159       1.8973      1.00000
    160       1.9633      1.00000
    161       1.9892      1.00000
    162       2.0022      1.00000
    163       2.0524      1.00000
    164       2.1752      1.00000
    165       3.9126      0.00000
    166       4.0592      0.00000
    167       4.1249      0.00000
    168       4.1708      0.00000
    169       4.2768      0.00000
    170       4.3301      0.00000
```

The mean potential at the atoms differs from the perfect cell's so that −0.106 eV is added to each, and the perfect cell's highest filled level, 2.071 eV, is taken away. The shares are from VASP's projections on the atoms.

| Spin | Band | Level (eV) | Filling | Atoms spanned | Largest shares |
|---|---|---|---|---|---|
| up | 165 | 0.96 | 1.00 | 3.7 | Te16 40%, I49 30%, I44 12% |
| up | 166 | 1.87 | 0.00 | 9.1 | Te17 25%, Te15 11%, I45 10% |
| up | 167 | 1.94 | 0.00 | 9.9 | Te17 19%, Te15 18%, I22 10% |
| up | 168 | 1.98 | 0.00 | 10 | Te15 20%, Te17 15%, I22 11% |
| up | 169 | 2.03 | 0.00 | 7.1 | Te15 28%, I23 19%, I25 10% |
| down | 164 | 0.00 | 1.00 | 4.5 | I49 45%, I54 8%, I31 6% |
| down | 165 | 1.74 | 0.00 | 4.5 | Te16 37%, I49 27%, Te15 8% |
| down | 166 | 1.88 | 0.00 | 8.5 | Te17 27%, I45 11%, Te14 9% |
| down | 167 | 1.95 | 0.00 | 10.2 | Te17 20%, Te15 16%, Te14 9% |
| down | 168 | 1.99 | 0.00 | 9.1 | Te15 23%, Te17 14%, I22 13% |

VASP's potentials at the atoms were these, in eV.

```
       1 -42.1823       2 -42.1922       3 -42.2031       4 -42.2032       5 -42.3844
       6 -42.1753       7 -42.1964       8 -42.1979       9 -42.1904      10 -42.1685
      11 -42.3399      12 -42.1941      13 -42.3206      14 -98.4461      15 -98.5277
      16 -97.5170      17 -98.5596      18 -97.1920      19 -97.2352      20 -97.7607
      21 -97.1923      22 -97.9108      23 -97.8786      24 -97.6489      25 -97.7347
      26 -97.2428      27 -97.4631      28 -97.5156      29 -97.6706      30 -97.2124
      31 -97.7451      32 -97.8932      33 -97.2046      34 -97.2371      35 -97.2292
      36 -97.1717      37 -97.1938      38 -97.1718      39 -97.2369      40 -97.7521
      41 -97.2137      42 -97.8360      43 -97.7837      44 -97.7273      45 -97.8598
      46 -97.2028      47 -97.4322      48 -97.3951      49 -96.9603      50 -97.2404
      51 -97.8176      52 -97.8459      53 -97.2222      54 -97.1991      55 -97.2202
      56 -97.1934      57 -97.2025
```

The point-charge model gives +0.173 eV for the images. Beyond 5.52 Å the 38 far atoms' potentials differ from the model's by −0.073 V, with a scatter of 0.156 V. So E_corr = 0.173 − (+1)(−0.073) = +0.246 eV.

E_defect − E_perfect = −1178.7664 − (−1169.1306) = −9.636 eV.

With the second sampling of k the same atoms gave this.

```
   1 F= -.11788751E+04 E0= -.11788751E+04  d E =-.555153E-14  mag=     0.9999
```

There the difference is −1178.8751 − (−1169.2427) = −9.632 eV. The error bar is √(0.003² + 0.156² + 0.000²), which is rounded to 0.16 eV.

Against the pure elements, with E_F = 0, E_f = −9.636 + (0.246) − (−4.028) + (+1)(1.764) = −3.60 ± 0.16 eV. It becomes −3.60 − (−3.65) = 0.05 eV when I-rich and −3.60 − (−3.34) = −0.26 eV when I-poor.

##### Charge 0

VASP printed this energy after each step of the relaxation, in eV, and then these last iterations.

```
   1 F= -.11741951E+04 E0= -.11741895E+04  d E =-.110284E-01
   1 F= -.11745175E+04 E0= -.11745158E+04  d E =-.117452E+04
   2 F= -.11746668E+04 E0= -.11746667E+04  d E =-.117467E+04
   3 F= -.11747109E+04 E0= -.11747109E+04  d E =-.117471E+04
   4 F= -.11747793E+04 E0= -.11747793E+04  d E =-.117478E+04
   5 F= -.11748015E+04 E0= -.11748015E+04  d E =-.117480E+04
   6 F= -.11748153E+04 E0= -.11748153E+04  d E =-.117482E+04
   7 F= -.11748225E+04 E0= -.11748225E+04  d E =-.117482E+04
   8 F= -.11748261E+04 E0= -.11748261E+04  d E =-.117483E+04
   9 F= -.11748355E+04 E0= -.11748355E+04  d E =-.117484E+04
  10 F= -.11748473E+04 E0= -.11748473E+04  d E =-.117485E+04
  11 F= -.11748712E+04 E0= -.11748712E+04  d E =-.117487E+04
  12 F= -.11748992E+04 E0= -.11748992E+04  d E =-.117490E+04
  13 F= -.11748723E+04 E0= -.11748723E+04  d E =-.117487E+04
  14 F= -.11749431E+04 E0= -.11749431E+04  d E =-.117494E+04
  15 F= -.11749239E+04 E0= -.11749239E+04  d E =-.117492E+04
  16 F= -.11749608E+04 E0= -.11749608E+04  d E =-.117496E+04
  17 F= -.11749639E+04 E0= -.11749639E+04  d E =-.117496E+04
  18 F= -.11749655E+04 E0= -.11749655E+04  d E =-.117497E+04
   1 F= -.11749665E+04 E0= -.11749665E+04  d E =-.228687E-16

       N       E                     dE             d eps       ncg     rms          rms(c)
DAV:   1    -0.117516826083E+04   -0.11752E+04   -0.50031E+00   384   0.404E+00    0.522E+00
DAV:   2    -0.117502698752E+04    0.14127E+00   -0.42898E-01   360   0.144E+00    0.160E+00
DAV:   3    -0.117496829593E+04    0.58692E-01   -0.15528E-01   364   0.769E-01    0.677E-01
DAV:   4    -0.117496587839E+04    0.24175E-02   -0.72623E-02   376   0.459E-01    0.354E-01
DAV:   5    -0.117496651615E+04   -0.63775E-03   -0.76381E-03   376   0.155E-01    0.444E-01
DAV:   6    -0.117496650631E+04    0.98367E-05   -0.71715E-04   336   0.548E-02
   1 F= -.11749665E+04 E0= -.11749665E+04  d E =-.228687E-16

  free  energy   TOTEN  =     -1174.96650631 eV
  energy  without entropy=    -1174.96650631  energy(sigma->0) =    -1174.96650631
```

It has 2 electrons more than the nominal charges would give. It started from PET-MAD's structure, slightly shaken. In 20 steps F fell by 0.77 eV, E0 ended at −1174.9665 eV, and the largest force ended at 0.036 eV/Å. Its electrons are even in number, and this run had no unpaired spins. The relaxation and the second sampling of k took 20 min of wall time on 16 CPU cores.

Its atoms are Mg 1 to 13, Te 14 to 17 and I 18 to 57. These are the relaxed atoms nearest to the defect, and any others that moved far.

| Atom | From the defect (Å) | Offset x, y, z (Å) | Moved (Å) |
|---|---|---|---|
| Mg13 (the defect's) | 0.00 | 0.00 0.00 0.00 |  |
| I51 | 2.69 | 1.86 0.12 −1.93 | 0.72 |
| I40 | 2.87 | 0.93 1.89 1.95 | 0.19 |
| I25 | 2.92 | −1.37 −2.13 −1.44 | 0.11 |
| I43 | 2.93 | 0.94 −1.99 1.94 | 0.23 |
| I49 | 2.95 | −1.51 2.14 −1.36 | 0.26 |
| I22 | 3.27 | −2.60 −0.04 1.98 | 0.15 |
| Te16 | 4.10 | −0.14 4.08 0.34 | 0.25 |
| Te17 | 4.11 | 3.73 −1.65 0.55 | 0.43 |
| Mg11 | 4.26 | −0.14 −4.24 0.34 | 0.05 |
| Te15 | 4.36 | −3.90 −1.94 0.32 | 0.13 |
| I52 | 4.92 | 2.21 −4.18 −1.34 | 0.14 |
| I48 | 4.92 | 2.23 4.16 −1.40 | 0.06 |
| I54 | 5.01 | −0.28 −0.03 −5.00 | 0.18 |
| I42 | 5.55 | 4.96 −0.20 2.48 | 0.58 |
| I44 | 6.37 | 1.38 5.78 2.31 | 0.52 |

VASP's levels round the last filled one were these, in eV.

```
 k-point     1 :       0.2300    0.2280   -0.2500
  band No.  band energies     occupation
    160       2.0293      2.00000
    161       2.0706      2.00000
    162       2.1495      2.00000
    163       2.4352      2.00000
    164       2.6163      2.00000
    165       3.6924      2.00000
    166       4.0947      0.00000
    167       4.1839      0.00000
    168       4.2942      0.00000
    169       4.3690      0.00000
    170       4.4432      0.00000
    171       4.5095      0.00000
```

The mean potential at the atoms differs from the perfect cell's so that −0.113 eV is added to each, and the perfect cell's highest filled level, 2.071 eV, is taken away. The shares are from VASP's projections on the atoms.

| Band | Level (eV) | Filling | Atoms spanned | Largest shares |
|---|---|---|---|---|
| 163 | 0.25 | 1.00 | 5.8 | I51 37%, I49 10%, I42 9% |
| 164 | 0.43 | 1.00 | 2.1 | I51 68%, I48 5%, I54 3% |
| 165 | 1.51 | 1.00 | 3.6 | Te17 44%, I51 27%, I42 9% |
| 166 | 1.91 | 0.00 | 6.7 | Te15 28%, I23 17%, Te16 15% |
| 167 | 2.00 | 0.00 | 5.7 | Te15 32%, I22 20%, Te16 12% |

E_defect − E_perfect = −1174.9665 − (−1169.1306) = −5.836 eV.

With the second sampling of k the same atoms gave this.

```
   1 F= -.11750810E+04 E0= -.11750810E+04  d E =-.553926E-17
```

There the difference is −1175.0810 − (−1169.2427) = −5.838 eV. The error bar is √(0.002² + 0.001²), which is rounded to 0.01 eV.

Against the pure elements, with E_F = 0, E_f = −5.836 − (−4.028) = −1.81 ± 0.01 eV. It becomes −1.81 − (−3.65) = 1.84 eV when I-rich and −1.81 − (−3.34) = 1.53 eV when I-poor.

##### Its transition levels

Its lowest states cross where E_F = (−3.60 − (−4.64))/1 = 1.04 eV, from +2 to +1 and E_F = (−1.81 − (−3.60))/1 = 1.79 eV, from +1 to 0.

#### The Mg-on-Te antisite, on site Te1

##### Charge 0, started with one Te oxidised by two

VASP printed this energy after each step of the relaxation, in eV, and then these last iterations.

```
   1 F= -.11470343E+04 E0= -.11470307E+04  d E =-.718899E-02
   1 F= -.11488317E+04 E0= -.11488312E+04  d E =-.114883E+04
   2 F= -.11495585E+04 E0= -.11495585E+04  d E =-.114956E+04
   3 F= -.11491605E+04 E0= -.11491605E+04  d E =-.114916E+04
   4 F= -.11496889E+04 E0= -.11496889E+04  d E =-.114969E+04
   5 F= -.11497924E+04 E0= -.11497924E+04  d E =-.114979E+04
   6 F= -.11498229E+04 E0= -.11498229E+04  d E =-.114982E+04
   7 F= -.11498283E+04 E0= -.11498283E+04  d E =-.114983E+04
   8 F= -.11498300E+04 E0= -.11498300E+04  d E =-.114983E+04
   9 F= -.11498307E+04 E0= -.11498307E+04  d E =-.114983E+04
   1 F= -.11498309E+04 E0= -.11498309E+04  d E =-.212845E-17

       N       E                     dE             d eps       ncg     rms          rms(c)
DAV:   1    -0.114986446055E+04   -0.11499E+04   -0.67013E-01   384   0.150E+00    0.206E+00
DAV:   2    -0.114983978123E+04    0.24679E-01   -0.71246E-02   352   0.586E-01    0.509E-01
DAV:   3    -0.114983149305E+04    0.82882E-02   -0.25715E-02   360   0.303E-01    0.273E-01
DAV:   4    -0.114983085234E+04    0.64072E-03   -0.10380E-02   360   0.182E-01    0.141E-01
DAV:   5    -0.114983089021E+04   -0.37876E-04   -0.14108E-03   376   0.678E-02    0.158E-01
DAV:   6    -0.114983087132E+04    0.18888E-04   -0.94868E-05   200   0.212E-02
   1 F= -.11498309E+04 E0= -.11498309E+04  d E =-.212845E-17

  free  energy   TOTEN  =     -1149.83087132 eV
  energy  without entropy=    -1149.83087132  energy(sigma->0) =    -1149.83087132
```

It has 2 holes more than the nominal charges would give. It started from the atoms of charge −1, with that cation's neighbours drawn in. In 11 steps F fell by 2.80 eV, E0 ended at −1149.8309 eV, and the largest force ended at 0.018 eV/Å. Its electrons are even in number, and this run had no unpaired spins. The relaxation and the second sampling of k took 35 min of wall time on 16 CPU cores.

Its atoms are Mg 1 to 13, Te 14 to 16 and I 17 to 56. These are the relaxed atoms nearest to the defect, and any others that moved far.

| Atom | From the defect (Å) | Offset x, y, z (Å) | Moved (Å) |
|---|---|---|---|
| Mg13 (the defect's) | 0.00 | 0.00 0.00 0.00 | 0.68 |
| I51 | 2.83 | −1.33 1.71 −1.81 | 0.06 |
| I43 | 2.83 | 1.33 1.76 1.78 | 0.07 |
| I47 | 2.84 | 2.27 −0.23 −1.68 | 0.22 |
| I46 | 2.84 | −2.28 −0.26 1.67 | 0.21 |
| I39 | 3.04 | 0.83 −2.72 1.09 | 0.75 |
| I48 | 3.06 | −0.81 −2.76 −1.06 | 0.79 |
| Mg11 | 3.94 | −3.58 1.65 0.06 | 0.07 |
| Mg5 | 3.96 | 3.59 1.67 −0.07 | 0.07 |
| Te16 | 4.10 | 0.02 4.10 −0.06 | 0.08 |
| I42 | 4.80 | −2.40 3.81 1.65 | 0.07 |
| I44 | 4.89 | 2.47 3.87 −1.69 | 0.12 |
| I26 | 5.08 | 4.79 −0.39 1.67 | 0.02 |
| I27 | 5.09 | −4.78 −0.42 −1.68 | 0.04 |

These pairs are much closer than any of their kind in the perfect crystal: I–I at 2.71 Å.

VASP's levels round the last filled one were these, in eV.

```
 k-point     1 :       0.2300    0.2280   -0.2500
  band No.  band energies     occupation
    157       1.8329      2.00000
    158       1.8669      2.00000
    159       1.9217      2.00000
    160       1.9376      2.00000
    161       2.0986      2.00000
    162       2.1624      2.00000
    163       3.2494      0.00000
    164       4.1132      0.00000
    165       4.1740      0.00000
    166       4.2719      0.00000
    167       4.3183      0.00000
    168       4.3612      0.00000
```

The mean potential at the atoms differs from the perfect cell's so that +0.100 eV is added to each, and the perfect cell's highest filled level, 2.071 eV, is taken away. The shares are from VASP's projections on the atoms.

| Band | Level (eV) | Filling | Atoms spanned | Largest shares |
|---|---|---|---|---|
| 161 | 0.13 | 1.00 | 5.9 | I47 30%, I46 26%, I44 5% |
| 162 | 0.19 | 1.00 | 6.8 | I46 27%, I47 24%, I42 10% |
| 163 | 1.28 | 0.00 | 2.3 | I48 47%, I39 47% |

E_defect − E_perfect = −1149.8309 − (−1169.1306) = 19.300 eV.

With the second sampling of k the same atoms gave this.

```
   1 F= -.11499257E+04 E0= -.11499257E+04  d E =-.459153E-16
```

There the difference is −1149.9257 − (−1169.2427) = 19.317 eV. The error bar is √(0.017² + 0.000²), which is rounded to 0.02 eV.

Against the pure elements, with E_F = 0, E_f = 19.300 − (−4.028) + (−25.246) = −1.92 ± 0.02 eV. It becomes −1.92 − (−3.65) + (−0.65) = 1.09 eV when I-rich and −1.92 − (−3.34) + (−0.02) = 1.40 eV when I-poor.

##### Charge 0, another start

VASP printed this energy after each step of the relaxation, in eV, and then these last iterations.

```
   1 F= -.11485399E+04 E0= -.11485351E+04  d E =-.949893E-02  mag=     0.5611
   1 F= -.11489675E+04 E0= -.11489646E+04  d E =-.114897E+04  mag=     2.0002
   2 F= -.11490642E+04 E0= -.11490641E+04  d E =-.114906E+04  mag=     2.0005
   3 F= -.11491039E+04 E0= -.11491039E+04  d E =-.114910E+04  mag=     2.0020
   4 F= -.11491199E+04 E0= -.11491199E+04  d E =-.114912E+04  mag=     1.9995
   5 F= -.11491333E+04 E0= -.11491333E+04  d E =-.114913E+04  mag=     1.9977
   6 F= -.11491756E+04 E0= -.11491756E+04  d E =-.114918E+04  mag=     2.0006
   7 F= -.11491991E+04 E0= -.11491991E+04  d E =-.114920E+04  mag=     2.0004
   8 F= -.11493044E+04 E0= -.11493044E+04  d E =-.114930E+04  mag=     2.0002
   9 F= -.11493615E+04 E0= -.11493615E+04  d E =-.114936E+04  mag=     1.9987
  10 F= -.11493795E+04 E0= -.11493795E+04  d E =-.114938E+04  mag=     1.9999
  11 F= -.11493863E+04 E0= -.11493863E+04  d E =-.114939E+04  mag=     1.9997
  12 F= -.11493938E+04 E0= -.11493938E+04  d E =-.114939E+04  mag=     2.0003
  13 F= -.11493969E+04 E0= -.11493969E+04  d E =-.114940E+04  mag=     2.0000
  14 F= -.11493999E+04 E0= -.11493999E+04  d E =-.114940E+04  mag=     2.0001
  15 F= -.11494054E+04 E0= -.11494054E+04  d E =-.114941E+04  mag=     1.9999
  16 F= -.11494158E+04 E0= -.11494158E+04  d E =-.114942E+04  mag=     2.0004
  17 F= -.11494225E+04 E0= -.11494225E+04  d E =-.114942E+04  mag=     2.0000
  18 F= -.11494339E+04 E0= -.11494339E+04  d E =-.114943E+04  mag=     2.0003
  19 F= -.11494377E+04 E0= -.11494377E+04  d E =-.114944E+04  mag=     2.0001
  20 F= -.11494399E+04 E0= -.11494399E+04  d E =-.114944E+04  mag=     2.0001
   1 F= -.11494410E+04 E0= -.11494410E+04  d E =-.729399E-21  mag=     2.0000

       N       E                     dE             d eps       ncg     rms          rms(c)
DAV:   1    -0.114953763341E+04   -0.11495E+04   -0.17759E+00   776   0.250E+00    0.326E+00
DAV:   2    -0.114946550029E+04    0.72133E-01   -0.20211E-01   704   0.101E+00    0.917E-01
DAV:   3    -0.114944326548E+04    0.22235E-01   -0.66330E-02   704   0.508E-01    0.477E-01
DAV:   4    -0.114944150661E+04    0.17589E-02   -0.25391E-02   752   0.289E-01    0.273E-01
DAV:   5    -0.114944112902E+04    0.37759E-03   -0.37502E-03   864   0.123E-01    0.183E-01
DAV:   6    -0.114944103271E+04    0.96316E-04   -0.38767E-04   512   0.453E-02
   1 F= -.11494410E+04 E0= -.11494410E+04  d E =-.729399E-21  mag=     2.0000

  free  energy   TOTEN  =     -1149.44103271 eV
  energy  without entropy=    -1149.44103271  energy(sigma->0) =    -1149.44103271
```

It has 2 holes more than the nominal charges would give. It started from PET-MAD's structure, with the bonds round one or two ions bent to hold the extra charge, slightly shaken. In 22 steps F fell by 0.90 eV, E0 ended at −1149.4410 eV, and the largest force ended at 0.034 eV/Å. The cell's moment is 2.00 μB. The relaxation and the second sampling of k took 35 min of wall time on 16 CPU cores.

Its atoms are Mg 1 to 13, Te 14 to 16 and I 17 to 56. These are the relaxed atoms nearest to the defect, and any others that moved far or hold much spin, with the moments that VASP found in their spheres.

| Atom | From the defect (Å) | Offset x, y, z (Å) | Moved (Å) | Moment (μB) |
|---|---|---|---|---|
| Mg13 (the defect's) | 0.00 | 0.00 0.00 0.00 | 0.55 | 0.00 |
| I47 | 2.76 | 2.14 −0.09 −1.75 | 0.13 | 0.00 |
| I43 | 2.83 | 1.08 1.93 1.76 | 0.06 | 0.00 |
| I48 | 2.86 | −1.46 −2.27 −0.92 | 0.81 | 0.54 |
| I39 | 2.89 | 0.76 −2.32 1.55 | 0.24 | 0.37 |
| I51 | 2.95 | −1.50 1.86 −1.73 | 0.08 | 0.00 |
| I46 | 3.03 | −2.60 −0.24 1.53 | 0.21 | 0.31 |
| Mg5 | 3.82 | 3.33 1.87 −0.10 | 0.11 | 0.00 |
| Mg11 | 4.29 | −3.86 1.88 −0.07 | 0.09 | 0.00 |
| Te16 | 4.30 | −0.26 4.29 −0.01 | 0.06 | 0.00 |
| I26 | 4.83 | 4.53 −0.20 1.66 | 0.04 | 0.01 |
| I44 | 4.90 | 2.16 4.05 −1.71 | 0.10 | 0.00 |
| I42 | 5.00 | −2.67 3.86 1.72 | 0.09 | 0.03 |
| I50 | 5.17 | 2.18 −4.35 −1.76 | 0.06 | 0.01 |

These pairs are much closer than any of their kind in the perfect crystal: I–I at 3.32 Å and I–I at 3.38 Å.

VASP's levels round the last filled one were these, in eV.

```
 spin component 1
 k-point     1 :       0.2300    0.2280   -0.2500
  band No.  band energies     occupation
    158       1.8134      1.00000
    159       1.8304      1.00000
    160       1.8836      1.00000
    161       1.9513      1.00000
    162       1.9647      1.00000
    163       2.1148      1.00000
    164       4.1046      0.00000
    165       4.1269      0.00000
    166       4.2364      0.00000
    167       4.2816      0.00000
    168       4.3512      0.00000
    169       4.4082      0.00000
 spin component 2
 k-point     1 :       0.2300    0.2280   -0.2500
  band No.  band energies     occupation
    156       1.7936      1.00000
    157       1.8347      1.00000
    158       1.8523      1.00000
    159       1.9019      1.00000
    160       2.0128      1.00000
    161       2.1401      1.00000
    162       2.6116      0.00000
    163       2.9823      0.00000
    164       4.1142      0.00000
    165       4.1308      0.00000
    166       4.2402      0.00000
    167       4.2856      0.00000
```

The mean potential at the atoms differs from the perfect cell's so that +0.105 eV is added to each, and the perfect cell's highest filled level, 2.071 eV, is taken away. The shares are from VASP's projections on the atoms.

| Spin | Band | Level (eV) | Filling | Atoms spanned | Largest shares |
|---|---|---|---|---|---|
| up | 163 | 0.15 | 1.00 | 4 | I47 48%, I39 9%, I44 9% |
| up | 164 | 2.14 | 0.00 | 6.6 | Te14 28%, Te16 16%, I26 14% |
| down | 161 | 0.17 | 1.00 | 4.5 | I47 41%, I39 20%, I44 7% |
| down | 162 | 0.65 | 0.00 | 2.7 | I46 44%, I48 41%, I42 3% |
| down | 163 | 1.02 | 0.00 | 2.4 | I39 52%, I48 37% |

E_defect − E_perfect = −1149.4410 − (−1169.1306) = 19.690 eV.

With the second sampling of k the same atoms gave this.

```
   1 F= -.11495287E+04 E0= -.11495287E+04  d E =-.368681E-19  mag=     2.0001
```

There the difference is −1149.5287 − (−1169.2427) = 19.714 eV. The error bar is √(0.024² + 0.001²), which is rounded to 0.03 eV.

Against the pure elements, with E_F = 0, E_f = 19.690 − (−4.028) + (−25.246) = −1.53 ± 0.03 eV. It becomes −1.53 − (−3.65) + (−0.65) = 1.48 eV when I-rich and −1.53 − (−3.34) + (−0.02) = 1.79 eV when I-poor. The first start shown for this charge has a formation energy lower by 0.390 eV, and that one counts.

##### Charge −1

VASP printed this energy after each step of the relaxation, in eV, and then these last iterations.

```
   1 F= -.11464300E+04 E0= -.11464300E+04  d E =-.378156E-19  mag=     1.0000
   1 F= -.11469061E+04 E0= -.11469061E+04  d E =-.114691E+04  mag=     1.0000
   2 F= -.11470273E+04 E0= -.11470273E+04  d E =-.114703E+04  mag=     1.0000
   3 F= -.11470534E+04 E0= -.11470534E+04  d E =-.114705E+04  mag=     1.0000
   4 F= -.11470588E+04 E0= -.11470588E+04  d E =-.114706E+04  mag=     1.0000
   5 F= -.11470600E+04 E0= -.11470600E+04  d E =-.114706E+04  mag=     1.0000
   1 F= -.11470607E+04 E0= -.11470607E+04  d E =-.113396E-14  mag=     1.0000

       N       E                     dE             d eps       ncg     rms          rms(c)
DAV:   1    -0.114711916240E+04   -0.11471E+04   -0.11986E+00   776   0.201E+00    0.269E+00
DAV:   2    -0.114707870704E+04    0.40455E-01   -0.12498E-01   704   0.769E-01    0.684E-01
DAV:   3    -0.114706243370E+04    0.16273E-01   -0.43497E-02   704   0.411E-01    0.385E-01
DAV:   4    -0.114706056907E+04    0.18646E-02   -0.22066E-02   728   0.282E-01    0.168E-01
DAV:   5    -0.114706078212E+04   -0.21306E-03   -0.46927E-03   736   0.122E-01    0.271E-01
DAV:   6    -0.114706070634E+04    0.75780E-04   -0.34462E-04   448   0.403E-02
   1 F= -.11470607E+04 E0= -.11470607E+04  d E =-.113396E-14  mag=     1.0000

  free  energy   TOTEN  =     -1147.06070634 eV
  energy  without entropy=    -1147.06070634  energy(sigma->0) =    -1147.06070634
```

It has 1 hole more than the nominal charges would give. It started from the perfect crystal's positions, with the bonds round one or two ions bent to hold the extra charge, slightly shaken. In 7 steps F fell by 0.63 eV, E0 ended at −1147.0607 eV, and the largest force ended at 0.016 eV/Å. The cell's moment is 1.00 μB. The relaxation and the second sampling of k took 19 min of wall time on 16 CPU cores.

Its atoms are Mg 1 to 13, Te 14 to 16 and I 17 to 56. These are the relaxed atoms nearest to the defect, and any others that moved far or hold much spin, with the moments that VASP found in their spheres.

| Atom | From the defect (Å) | Offset x, y, z (Å) | Moved (Å) | Moment (μB) |
|---|---|---|---|---|
| Mg13 (the defect's) | 0.00 | 0.00 0.00 0.00 | 0.34 | 0.00 |
| I39 | 2.82 | 0.92 −2.25 1.42 | 0.40 | 0.31 |
| I48 | 2.83 | −0.91 −2.29 −1.39 | 0.43 | 0.31 |
| I46 | 2.90 | −2.35 0.06 1.69 | 0.14 | 0.00 |
| I47 | 2.90 | 2.34 0.07 −1.72 | 0.15 | 0.00 |
| I43 | 2.95 | 1.29 2.02 1.72 | 0.05 | 0.00 |
| I51 | 2.96 | −1.29 2.01 −1.75 | 0.04 | 0.00 |
| Mg11 | 4.06 | −3.55 1.97 0.07 | 0.10 | 0.00 |
| Mg5 | 4.06 | 3.55 1.97 −0.09 | 0.11 | 0.00 |
| Te16 | 4.40 | 0.01 4.40 −0.03 | 0.02 | 0.00 |
| I26 | 5.07 | 4.79 −0.07 1.66 | 0.03 | 0.00 |
| I27 | 5.08 | −4.79 −0.09 −1.68 | 0.04 | 0.00 |
| I42 | 5.09 | −2.41 4.15 1.68 | 0.06 | 0.00 |
| I44 | 5.13 | 2.45 4.17 −1.72 | 0.07 | 0.00 |

These pairs are much closer than any of their kind in the perfect crystal: I–I at 3.35 Å.

VASP's levels round the last filled one were these, in eV.

```
 spin component 1
 k-point     1 :       0.2300    0.2280   -0.2500
  band No.  band energies     occupation
    158       2.0145      1.00000
    159       2.1124      1.00000
    160       2.1577      1.00000
    161       2.3247      1.00000
    162       2.3524      1.00000
    163       2.3906      1.00000
    164       4.1816      0.00000
    165       4.2091      0.00000
    166       4.3093      0.00000
    167       4.3713      0.00000
    168       4.4619      0.00000
    169       4.4698      0.00000
 spin component 2
 k-point     1 :       0.2300    0.2280   -0.2500
  band No.  band energies     occupation
    157       1.9857      1.00000
    158       2.0498      1.00000
    159       2.1562      1.00000
    160       2.2475      1.00000
    161       2.3700      1.00000
    162       2.4532      1.00000
    163       3.3783      0.00000
    164       4.1856      0.00000
    165       4.2116      0.00000
    166       4.3098      0.00000
    167       4.3725      0.00000
    168       4.4630      0.00000
```

The mean potential at the atoms differs from the perfect cell's so that +0.109 eV is added to each, and the perfect cell's highest filled level, 2.071 eV, is taken away. The shares are from VASP's projections on the atoms.

| Spin | Band | Level (eV) | Filling | Atoms spanned | Largest shares |
|---|---|---|---|---|---|
| up | 159 | 0.15 | 1.00 | 8.3 | I48 22%, I47 17%, I46 15% |
| up | 160 | 0.20 | 1.00 | 6.5 | I39 31%, I48 16%, I46 14% |
| up | 161 | 0.36 | 1.00 | 5.6 | I47 31%, I39 24%, I48 12% |
| up | 162 | 0.39 | 1.00 | 5.6 | I48 29%, I39 26%, I46 11% |
| up | 163 | 0.43 | 1.00 | 5.8 | I46 30%, I48 19%, I39 16% |
| up | 164 | 2.22 | 0.00 | 7.1 | Te14 29%, Te16 16%, I26 9% |
| down | 159 | 0.19 | 1.00 | 7.7 | I46 24%, I47 21%, I48 11% |
| down | 160 | 0.29 | 1.00 | 6.3 | I39 27%, I48 26%, I47 10% |
| down | 161 | 0.41 | 1.00 | 6 | I47 31%, I39 21%, I46 15% |
| down | 162 | 0.49 | 1.00 | 6.2 | I46 25%, I48 23%, I39 17% |
| down | 163 | 1.42 | 0.00 | 2.3 | I48 47%, I39 47% |

VASP's potentials at the atoms were these, in eV.

```
       1 -42.7801       2 -42.7775       3 -42.7954       4 -42.7662       5 -42.1428
       6 -42.7641       7 -42.7653       8 -42.7858       9 -42.7664      10 -42.7750
      11 -42.1331      12 -42.7728      13 -41.8297      14 -98.5165      15 -98.4490
      16 -98.4297      17 -97.7647      18 -97.7960      19 -97.7282      20 -97.7545
      21 -97.6759      22 -97.4955      23 -97.7308      24 -97.4692      25 -97.7755
      26 -97.5138      27 -97.5147      28 -97.7346      29 -97.7697      30 -97.6709
      31 -97.7117      32 -97.7804      33 -97.7855      34 -97.7649      35 -97.7600
      36 -97.7573      37 -97.7261      38 -97.7648      39 -96.9926      40 -97.7474
      41 -97.6330      42 -97.4413      43 -97.4844      44 -97.4609      45 -97.7451
      46 -96.5415      47 -96.5352      48 -97.0025      49 -97.7470      50 -97.6450
      51 -97.5013      52 -97.7572      53 -97.7479      54 -97.7683      55 -97.7180
      56 -97.7454
```

The point-charge model gives +0.173 eV for the images. Beyond 5.52 Å the 38 far atoms' potentials differ from the model's by +0.150 V, with a scatter of 0.048 V. So E_corr = 0.173 − (−1)(0.150) = +0.323 eV.

E_defect − E_perfect = −1147.0607 − (−1169.1306) = 22.070 eV.

With the second sampling of k the same atoms gave this.

```
   1 F= -.11471615E+04 E0= -.11471615E+04  d E =-.152148E-14  mag=     0.9999
```

There the difference is −1147.1615 − (−1169.2427) = 22.081 eV. The error bar is √(0.011² + 0.048² + 0.000²), which is rounded to 0.05 eV.

Against the pure elements, with E_F = 0, E_f = 22.070 + (0.323) − (−4.028) + (−25.246) + (−1)(1.764) = −0.59 ± 0.05 eV. It becomes −0.59 − (−3.65) + (−0.65) = 2.42 eV when I-rich and −0.59 − (−3.34) + (−0.02) = 2.73 eV when I-poor.

##### Charge −2

VASP printed this energy after each step of the relaxation, in eV, and then these last iterations.

```
   1 F= -.11439488E+04 E0= -.11439488E+04  d E =-.365292E-16
   1 F= -.11441602E+04 E0= -.11441602E+04  d E =-.114416E+04
   2 F= -.11442074E+04 E0= -.11442074E+04  d E =-.114421E+04
   3 F= -.11442212E+04 E0= -.11442212E+04  d E =-.114422E+04
   4 F= -.11442258E+04 E0= -.11442258E+04  d E =-.114423E+04
   5 F= -.11442281E+04 E0= -.11442281E+04  d E =-.114423E+04
   6 F= -.11442293E+04 E0= -.11442293E+04  d E =-.114423E+04
   1 F= -.11442301E+04 E0= -.11442301E+04  d E =-.201141E-16

       N       E                     dE             d eps       ncg     rms          rms(c)
DAV:   1    -0.114431485535E+04   -0.11443E+04   -0.17938E+00   368   0.235E+00    0.334E+00
DAV:   2    -0.114425530731E+04    0.59548E-01   -0.18265E-01   352   0.910E-01    0.859E-01
DAV:   3    -0.114423194608E+04    0.23361E-01   -0.66760E-02   360   0.485E-01    0.456E-01
DAV:   4    -0.114422987156E+04    0.20745E-02   -0.30618E-02   360   0.307E-01    0.191E-01
DAV:   5    -0.114423011688E+04   -0.24532E-03   -0.44195E-03   376   0.119E-01    0.285E-01
DAV:   6    -0.114423005123E+04    0.65652E-04   -0.31622E-04   232   0.373E-02
   1 F= -.11442301E+04 E0= -.11442301E+04  d E =-.201141E-16

  free  energy   TOTEN  =     -1144.23005123 eV
  energy  without entropy=    -1144.23005123  energy(sigma->0) =    -1144.23005123
```

At this charge every ion could keep its nominal one. It started from the perfect crystal's positions, slightly shaken. In 8 steps F fell by 0.28 eV, E0 ended at −1144.2300 eV, and the largest force ended at 0.020 eV/Å. Its electrons are even in number, and this run had no unpaired spins. The relaxation and the second sampling of k took 12 min of wall time on 16 CPU cores.

Its atoms are Mg 1 to 13, Te 14 to 16 and I 17 to 56. These are the relaxed atoms nearest to the defect, and any others that moved far.

| Atom | From the defect (Å) | Offset x, y, z (Å) | Moved (Å) |
|---|---|---|---|
| Mg13 (the defect's) | 0.00 | 0.00 0.00 0.00 | 0.23 |
| I39 | 2.72 | 1.10 −1.56 1.93 | 0.20 |
| I48 | 2.72 | −1.18 −1.52 −1.93 | 0.20 |
| I47 | 2.91 | 2.30 0.58 −1.69 | 0.11 |
| I46 | 2.93 | −2.35 0.56 1.66 | 0.11 |
| I43 | 3.34 | 1.25 2.59 1.69 | 0.09 |
| I51 | 3.39 | −1.29 2.62 −1.73 | 0.07 |
| Mg5 | 4.30 | 3.48 2.53 −0.08 | 0.15 |
| Mg11 | 4.31 | −3.51 2.50 0.06 | 0.16 |
| I21 | 4.55 | −2.34 −3.56 1.60 | 0.24 |
| I50 | 4.57 | 2.36 −3.56 −1.62 | 0.19 |
| Te16 | 4.95 | −0.04 4.95 −0.01 | 0.04 |
| I26 | 5.07 | 4.76 0.49 1.66 | 0.04 |
| I27 | 5.11 | −4.80 0.46 −1.68 | 0.07 |

VASP's levels round the last filled one were these, in eV.

```
 k-point     1 :       0.2300    0.2280   -0.2500
  band No.  band energies     occupation
    158       2.2751      2.00000
    159       2.3583      2.00000
    160       2.5971      2.00000
    161       2.6813      2.00000
    162       2.7541      2.00000
    163       2.8254      2.00000
    164       4.2055      0.00000
    165       4.2528      0.00000
    166       4.3306      0.00000
    167       4.3774      0.00000
    168       4.4371      0.00000
    169       4.5112      0.00000
```

The mean potential at the atoms differs from the perfect cell's so that +0.114 eV is added to each, and the perfect cell's highest filled level, 2.071 eV, is taken away. The shares are from VASP's projections on the atoms.

| Band | Level (eV) | Filling | Atoms spanned | Largest shares |
|---|---|---|---|---|
| 158 | 0.32 | 1.00 | 5.6 | I46 33%, I47 23%, I21 5% |
| 159 | 0.40 | 1.00 | 7.5 | I47 28%, I46 17%, I48 10% |
| 160 | 0.64 | 1.00 | 4.1 | I39 41%, I48 27%, I47 4% |
| 161 | 0.72 | 1.00 | 3.4 | I48 46%, I39 29%, I46 3% |
| 162 | 0.80 | 1.00 | 3.4 | I48 42%, I39 34%, I47 3% |
| 163 | 0.87 | 1.00 | 4.1 | I39 37%, I48 32%, I46 7% |
| 164 | 2.25 | 0.00 | 6.4 | Te14 31%, I28 16%, Te16 12% |

VASP's potentials at the atoms were these, in eV.

```
       1 -42.9189       2 -42.9261       3 -42.9329       4 -42.9223       5 -42.1366
       6 -42.9376       7 -42.8783       8 -42.9285       9 -42.8934      10 -42.9095
      11 -42.1143      12 -42.8821      13 -41.4890      14 -98.5060      15 -98.4113
      16 -98.2614      17 -97.9079      18 -97.9316      19 -97.7067      20 -97.9016
      21 -97.7189      22 -97.4222      23 -97.7537      24 -97.4514      25 -97.9097
      26 -97.4768      27 -97.4939      28 -97.7513      29 -97.9198      30 -97.7025
      31 -97.7124      32 -97.9034      33 -97.9302      34 -97.8983      35 -97.9050
      36 -97.9048      37 -97.8273      38 -97.8592      39 -95.8704      40 -97.8849
      41 -97.3575      42 -97.4281      43 -97.2146      44 -97.4165      45 -97.8816
      46 -96.5071      47 -96.5041      48 -95.8301      49 -97.8931      50 -97.4142
      51 -97.2808      52 -97.8944      53 -97.8672      54 -97.8762      55 -97.8234
      56 -97.8688
```

I48, 2.7 Å away, lies 1.5 V from the far atoms' median. So the alignment leaves out Te15, I24, I30, I32 and I53. I39, 2.7 Å away, lies 1.5 V from the far atoms' median. So the alignment leaves out I38, I41, I42 and I54.

The point-charge model gives +0.691 eV for the images. Beyond 5.52 Å the 31 remaining far atoms' potentials differ from the model's by +0.175 V, with a scatter of 0.057 V. So E_corr = 0.691 − (−2)(0.175) = +1.040 eV.

E_defect − E_perfect = −1144.2300 − (−1169.1306) = 24.901 eV.

With the second sampling of k the same atoms gave this.

```
   1 F= -.11443319E+04 E0= -.11443319E+04  d E =-.116364E-12
```

There the difference is −1144.3319 − (−1169.2427) = 24.911 eV. The error bar is √(0.010² + 0.113² + 0.001²), which is rounded to 0.12 eV.

Against the pure elements, with E_F = 0, E_f = 24.901 + (1.040) − (−4.028) + (−25.246) + (−2)(1.764) = 1.19 ± 0.12 eV. It becomes 1.19 − (−3.65) + (−0.65) = 4.20 eV when I-rich and 1.19 − (−3.34) + (−0.02) = 4.51 eV when I-poor.

##### Its transition levels

Its lowest states cross where E_F = (−0.59 − (−1.92))/1 = 1.33 eV, from 0 to −1 and E_F = (1.19 − (−0.59))/1 = 1.78 eV, from −1 to −2.

#### The Te vacancy, on site Te1

##### Charge 0, started with one Te oxidised by two

VASP printed this energy after each step of the relaxation, in eV, and then these last iterations.

```
   1 F= -.11394007E+04 E0= -.11393913E+04  d E =-.188017E-01
   1 F= -.11406173E+04 E0= -.11406085E+04  d E =-.114062E+04
   2 F= -.11408115E+04 E0= -.11408037E+04  d E =-.114081E+04
   3 F= -.11408919E+04 E0= -.11408840E+04  d E =-.114089E+04
   4 F= -.11409082E+04 E0= -.11409000E+04  d E =-.114091E+04
   5 F= -.11409147E+04 E0= -.11409063E+04  d E =-.114091E+04
   6 F= -.11409175E+04 E0= -.11409095E+04  d E =-.114092E+04
   7 F= -.11409196E+04 E0= -.11409116E+04  d E =-.114092E+04
   8 F= -.11409223E+04 E0= -.11409145E+04  d E =-.114092E+04
   9 F= -.11409269E+04 E0= -.11409194E+04  d E =-.114093E+04
  10 F= -.11409221E+04 E0= -.11409161E+04  d E =-.114092E+04
  11 F= -.11409734E+04 E0= -.11409698E+04  d E =-.114097E+04
  12 F= -.11411060E+04 E0= -.11411060E+04  d E =-.114111E+04
  13 F= -.11412132E+04 E0= -.11412132E+04  d E =-.114121E+04
  14 F= -.11414223E+04 E0= -.11414223E+04  d E =-.114142E+04
  15 F= -.11415869E+04 E0= -.11415869E+04  d E =-.114159E+04
  16 F= -.11417902E+04 E0= -.11417902E+04  d E =-.114179E+04
  17 F= -.11419069E+04 E0= -.11419069E+04  d E =-.114191E+04
  18 F= -.11419888E+04 E0= -.11419888E+04  d E =-.114199E+04
  19 F= -.11420350E+04 E0= -.11420350E+04  d E =-.114203E+04
  20 F= -.11420963E+04 E0= -.11420963E+04  d E =-.114210E+04
  21 F= -.11421066E+04 E0= -.11421066E+04  d E =-.114211E+04
  22 F= -.11421352E+04 E0= -.11421352E+04  d E =-.114214E+04
  23 F= -.11421750E+04 E0= -.11421750E+04  d E =-.114217E+04
  24 F= -.11422107E+04 E0= -.11422107E+04  d E =-.114221E+04
  25 F= -.11422541E+04 E0= -.11422541E+04  d E =-.114225E+04
  26 F= -.11422603E+04 E0= -.11422603E+04  d E =-.114226E+04
  27 F= -.11422726E+04 E0= -.11422726E+04  d E =-.114227E+04
  28 F= -.11422727E+04 E0= -.11422727E+04  d E =-.114227E+04
  29 F= -.11422777E+04 E0= -.11422777E+04  d E =-.114228E+04
   1 F= -.11422783E+04 E0= -.11422783E+04  d E =-.623339E-15

       N       E                     dE             d eps       ncg     rms          rms(c)
DAV:   1    -0.114235997170E+04   -0.11424E+04   -0.16700E+00   384   0.239E+00    0.310E+00
DAV:   2    -0.114230169616E+04    0.58276E-01   -0.16709E-01   352   0.948E-01    0.897E-01
DAV:   3    -0.114227996016E+04    0.21736E-01   -0.61380E-02   360   0.495E-01    0.433E-01
DAV:   4    -0.114227834608E+04    0.16141E-02   -0.26468E-02   368   0.290E-01    0.212E-01
DAV:   5    -0.114227840376E+04   -0.57679E-04   -0.33831E-03   376   0.105E-01    0.232E-01
DAV:   6    -0.114227832299E+04    0.80769E-04   -0.26438E-04   208   0.375E-02
   1 F= -.11422783E+04 E0= -.11422783E+04  d E =-.623339E-15

  free  energy   TOTEN  =     -1142.27832299 eV
  energy  without entropy=    -1142.27832299  energy(sigma->0) =    -1142.27832299
```

It has 4 holes more than the nominal charges would give. It started from the atoms of charge −2, with that cation's neighbours drawn in. In 31 steps F fell by 2.88 eV, E0 ended at −1142.2783 eV, and the largest force ended at 0.023 eV/Å. Its electrons are even in number, and this run had no unpaired spins. The relaxation and the second sampling of k took 34 min of wall time on 16 CPU cores.

Its atoms are Mg 1 to 12, Te 13 to 15 and I 16 to 55. These are the relaxed atoms nearest to the defect, and any others that moved far.

| Atom | From the defect (Å) | Offset x, y, z (Å) | Moved (Å) |
|---|---|---|---|
| I38 | 0.19 | 0.13 −0.10 0.10 | 2.62 |
| I47 | 2.74 | −1.03 −1.95 −1.63 | 0.15 |
| I45 | 2.89 | −2.31 0.24 1.72 | 0.11 |
| I46 | 2.99 | 2.49 0.22 −1.64 | 0.09 |
| I42 | 3.17 | 1.34 2.24 1.78 | 0.11 |
| I50 | 3.55 | −1.44 2.64 −1.88 | 0.36 |
| Mg11 | 4.26 | −3.53 2.39 −0.01 | 0.09 |
| Mg5 | 4.37 | 3.67 2.36 0.05 | 0.06 |
| Te15 | 4.69 | −0.01 4.69 −0.01 | 0.04 |
| I49 | 4.81 | 2.56 −3.75 −1.58 | 0.22 |
| I20 | 4.98 | −2.48 −3.91 1.82 | 0.05 |
| I26 | 5.03 | −4.74 0.27 −1.66 | 0.06 |
| I25 | 5.16 | 4.86 0.25 1.71 | 0.05 |
| I36 | 5.22 | 0.01 0.28 −5.21 | 0.02 |

These pairs are much closer than any of their kind in the perfect crystal: I–I at 2.78 Å, I–I at 2.94 Å, I–I at 2.96 Å and I–I at 3.13 Å.

I38 has moved to within 0.19 Å of the emptied site, so the defect has ended as I on the Te site. Its own old place is the empty one.

VASP's levels round the last filled one were these, in eV.

```
 k-point     1 :       0.2300    0.2280   -0.2500
  band No.  band energies     occupation
    156       1.7652      2.00000
    157       1.7892      2.00000
    158       1.8219      2.00000
    159       1.8816      2.00000
    160       1.9363      2.00000
    161       2.0111      2.00000
    162       3.5045      0.00000
    163       3.6261      0.00000
    164       4.0970      0.00000
    165       4.1165      0.00000
    166       4.2207      0.00000
    167       4.2518      0.00000
```

The mean potential at the atoms differs from the perfect cell's so that +0.211 eV is added to each, and the perfect cell's highest filled level, 2.071 eV, is taken away. The shares are from VASP's projections on the atoms.

| Band | Level (eV) | Filling | Atoms spanned | Largest shares |
|---|---|---|---|---|
| 161 | 0.15 | 1.00 | 10.8 | I50 18%, I38 13%, I47 12% |
| 162 | 1.64 | 0.00 | 3.7 | I38 39%, I45 25%, I46 24% |
| 163 | 1.77 | 0.00 | 3.4 | I38 38%, I47 35%, I42 15% |

E_defect − E_perfect = −1142.2783 − (−1169.1306) = 26.852 eV.

With the second sampling of k the same atoms gave this.

```
   1 F= -.11424007E+04 E0= -.11424007E+04  d E =-.150758E-17
```

There the difference is −1142.4007 − (−1169.2427) = 26.842 eV. The error bar is √(0.010² + 0.000²), which is rounded to 0.01 eV.

Against the pure elements, with E_F = 0, E_f = 26.852 + (−25.246) = 1.61 ± 0.01 eV. It becomes 1.61 + (−0.65) = 0.96 eV when I-rich and 1.61 + (−0.02) = 1.59 eV when I-poor.

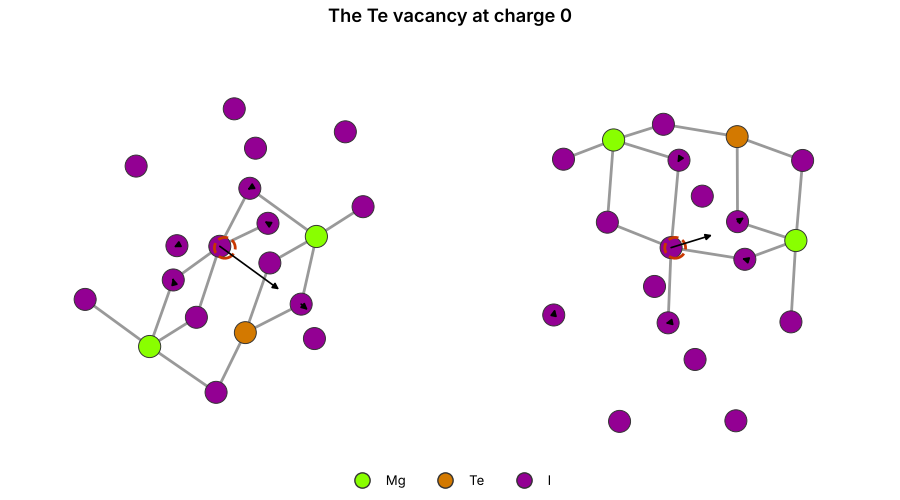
The relaxed atoms within 6.4 Å of the Te vacancy at charge 0, in two views. The dashed ring is the site that was emptied, which a neighbour has moved to fill. An arrow starts at an atom's new place and shows the move that brought it there, at true scale, where that is over 0.1 Å.

##### Charge 0, another start

VASP printed this energy after each step of the relaxation, in eV, and then these last iterations.

```
   1 F= -.11389019E+04 E0= -.11389019E+04  d E =-.361307E-05  mag=     3.9999
   1 F= -.11398473E+04 E0= -.11398473E+04  d E =-.113985E+04  mag=     3.9999
   2 F= -.11403712E+04 E0= -.11403712E+04  d E =-.114037E+04  mag=     4.0000
   3 F= -.11405826E+04 E0= -.11405826E+04  d E =-.114058E+04  mag=     4.0001
   4 F= -.11406277E+04 E0= -.11406277E+04  d E =-.114063E+04  mag=     3.9999
   5 F= -.11406662E+04 E0= -.11406662E+04  d E =-.114067E+04  mag=     4.0000
   6 F= -.11407219E+04 E0= -.11407219E+04  d E =-.114072E+04  mag=     4.0000
   7 F= -.11407295E+04 E0= -.11407295E+04  d E =-.114073E+04  mag=     4.0000
   8 F= -.11407322E+04 E0= -.11407322E+04  d E =-.114073E+04  mag=     4.0000
   9 F= -.11407339E+04 E0= -.11407339E+04  d E =-.114073E+04  mag=     4.0000
   1 F= -.11407349E+04 E0= -.11407349E+04  d E =-.880067E-20  mag=     4.0000
   1 F= -.11407176E+04 E0= -.11407176E+04  d E =-.540296E-21  mag=     4.0000
   1 F= -.11407355E+04 E0= -.11407355E+04  d E =-.901479E-20  mag=     4.0000

       N       E                     dE             d eps       ncg     rms          rms(c)
...
DAV:   9    -0.114073616086E+04    0.31455E-03   -0.97288E-03   736   0.169E-01    0.911E-01
DAV:  10    -0.114073568179E+04    0.47908E-03   -0.10314E-03   720   0.764E-02    0.633E-01
DAV:  11    -0.114073530861E+04    0.37318E-03   -0.30368E-03   960   0.147E-01    0.124E-01
DAV:  12    -0.114073577775E+04   -0.46914E-03   -0.40737E-03   760   0.111E-01    0.453E-01
DAV:  13    -0.114073554054E+04    0.23720E-03   -0.37572E-04   512   0.472E-02    0.299E-01
DAV:  14    -0.114073547725E+04    0.63292E-04   -0.35987E-04   496   0.307E-02
   1 F= -.11407355E+04 E0= -.11407355E+04  d E =-.901479E-20  mag=     4.0000

  free  energy   TOTEN  =     -1140.73547725 eV
  energy  without entropy=    -1140.73547725  energy(sigma->0) =    -1140.73547725
```

It has 4 holes more than the nominal charges would give. It started from PET-MAD's structure, with the bonds round one or two ions bent to hold the extra charge, slightly shaken. In 13 steps F fell by 1.83 eV, E0 ended at −1140.7355 eV, and the largest force ended at 0.021 eV/Å. The cell's moment is 4.00 μB. The relaxation and the second sampling of k took 23 min of wall time on 16 CPU cores.

Its atoms are Mg 1 to 12, Te 13 to 15 and I 16 to 55. These are the relaxed atoms nearest to the defect, and any others that moved far or hold much spin, with the moments that VASP found in their spheres.

| Atom | From the defect (Å) | Offset x, y, z (Å) | Moved (Å) | Moment (μB) |
|---|---|---|---|---|
| I47 | 2.59 | −1.81 −1.35 −1.27 | 0.97 | 0.65 |
| I38 | 2.61 | 1.53 −1.64 1.34 | 0.60 | 0.66 |
| I46 | 2.63 | 2.29 0.09 −1.29 | 0.47 | 0.36 |
| I45 | 2.68 | −2.20 0.19 1.53 | 0.30 | 0.36 |
| I50 | 3.24 | −1.22 2.44 −1.74 | 0.14 | 0.00 |
| I42 | 3.47 | 1.31 2.65 1.81 | 0.30 | 0.02 |
| Mg11 | 4.19 | −3.49 2.31 0.01 | 0.13 | 0.00 |
| Mg5 | 4.20 | 3.47 2.36 0.03 | 0.15 | 0.00 |
| Te15 | 4.64 | −0.11 4.64 −0.13 | 0.18 | −0.01 |
| I26 | 4.97 | −4.66 0.18 −1.74 | 0.19 | 0.22 |
| I20 | 4.99 | −2.47 −3.96 1.75 | 0.08 | 0.01 |
| I49 | 5.01 | 2.42 −3.94 −1.93 | 0.20 | 0.01 |
| I54 | 5.21 | 0.04 0.27 5.20 | 0.05 | 0.00 |
| I36 | 5.24 | 0.03 0.29 −5.24 | 0.03 | 0.00 |
| I40 | 5.78 | 4.28 −3.52 1.65 | 0.59 | 0.27 |

These pairs are much closer than any of their kind in the perfect crystal: I–I at 3.22 Å, I–I at 3.24 Å, I–I at 3.27 Å and I–I at 3.34 Å.

VASP's levels round the last filled one were these, in eV.

```
 spin component 1
 k-point     1 :       0.2300    0.2280   -0.2500
  band No.  band energies     occupation
    158       1.8311      1.00000
    159       1.8753      1.00000
    160       1.9162      1.00000
    161       2.0248      1.00000
    162       2.0665      1.00000
    163       2.1138      1.00000
    164       3.7919      0.00000
    165       4.0522      0.00000
    166       4.1628      0.00000
    167       4.2426      0.00000
    168       4.2934      0.00000
    169       4.3537      0.00000
 spin component 2
 k-point     1 :       0.2300    0.2280   -0.2500
  band No.  band energies     occupation
    154       1.7500      1.00000
    155       1.8038      1.00000
    156       1.8328      1.00000
    157       1.8606      1.00000
    158       2.0088      1.00000
    159       2.0658      1.00000
    160       2.6576      0.00000
    161       2.9115      0.00000
    162       3.2233      0.00000
    163       3.2762      0.00000
    164       3.8968      0.00000
    165       4.0719      0.00000
```

The mean potential at the atoms differs from the perfect cell's so that +0.206 eV is added to each, and the perfect cell's highest filled level, 2.071 eV, is taken away. The shares are from VASP's projections on the atoms.

| Spin | Band | Level (eV) | Filling | Atoms spanned | Largest shares |
|---|---|---|---|---|---|
| up | 161 | 0.16 | 1.00 | 11.3 | I46 18%, I49 12%, I38 9% |
| up | 162 | 0.20 | 1.00 | 5 | I45 32%, I47 29%, I38 8% |
| up | 163 | 0.25 | 1.00 | 4.8 | I38 32%, I46 30%, I40 9% |
| up | 164 | 1.93 | 0.00 | 4.1 | Te13 40%, I25 24%, I26 15% |
| down | 158 | 0.14 | 1.00 | 12.3 | I50 13%, I42 12%, I49 12% |
| down | 159 | 0.20 | 1.00 | 11.2 | I42 16%, I47 15%, I49 12% |
| down | 160 | 0.79 | 0.00 | 4.1 | I47 41%, I26 25%, I38 6% |
| down | 161 | 1.05 | 0.00 | 3.7 | I38 42%, I40 28%, I47 8% |
| down | 162 | 1.36 | 0.00 | 2.8 | I45 45%, I47 40%, I38 5% |
| down | 163 | 1.41 | 0.00 | 2.9 | I38 43%, I46 39%, I40 4% |
| down | 164 | 2.03 | 0.00 | 4.8 | Te13 36%, I25 21%, I26 17% |

E_defect − E_perfect = −1140.7355 − (−1169.1306) = 28.395 eV.

With the second sampling of k the same atoms gave this.

```
   1 F= -.11408115E+04 E0= -.11408115E+04  d E =-.566748E-18  mag=     4.0000
```

There the difference is −1140.8115 − (−1169.2427) = 28.431 eV. The error bar is √(0.036² + 0.001²), which is rounded to 0.04 eV.

Against the pure elements, with E_F = 0, E_f = 28.395 + (−25.246) = 3.15 ± 0.04 eV. It becomes 3.15 + (−0.65) = 2.50 eV when I-rich and 3.15 + (−0.02) = 3.13 eV when I-poor. The first start shown for this charge has a formation energy lower by 1.543 eV, and that one counts.

##### Charge −1, from the atoms of charge −2

VASP printed this energy after each step of the relaxation, in eV, and then these last iterations.

```
   1 F= -.11387360E+04 E0= -.11387358E+04  d E =-.533305E-03  mag=     1.0000
   1 F= -.11387764E+04 E0= -.11387764E+04  d E =-.113878E+04  mag=     1.0000
   2 F= -.11387928E+04 E0= -.11387928E+04  d E =-.113879E+04  mag=     0.9999
   3 F= -.11387986E+04 E0= -.11387986E+04  d E =-.113880E+04  mag=     1.0001
   4 F= -.11388009E+04 E0= -.11388009E+04  d E =-.113880E+04  mag=     1.0000
   5 F= -.11388030E+04 E0= -.11388030E+04  d E =-.113880E+04  mag=     1.0000
   6 F= -.11388059E+04 E0= -.11388059E+04  d E =-.113881E+04  mag=     1.0000
   7 F= -.11388131E+04 E0= -.11388131E+04  d E =-.113881E+04  mag=     1.0000
   8 F= -.11388351E+04 E0= -.11388351E+04  d E =-.113884E+04  mag=     1.0000
   9 F= -.11388501E+04 E0= -.11388501E+04  d E =-.113885E+04  mag=     1.0000
  10 F= -.11388724E+04 E0= -.11388724E+04  d E =-.113887E+04  mag=     0.9999
  11 F= -.11389145E+04 E0= -.11389145E+04  d E =-.113891E+04  mag=     1.0000
  12 F= -.11389778E+04 E0= -.11389778E+04  d E =-.113898E+04  mag=     1.0000
  13 F= -.11390202E+04 E0= -.11390202E+04  d E =-.113902E+04  mag=     1.0000
  14 F= -.11390937E+04 E0= -.11390937E+04  d E =-.113909E+04  mag=     1.0000
  15 F= -.11391415E+04 E0= -.11391415E+04  d E =-.113914E+04  mag=     1.0000
  16 F= -.11391633E+04 E0= -.11391633E+04  d E =-.113916E+04  mag=     1.0000
  17 F= -.11391721E+04 E0= -.11391721E+04  d E =-.113917E+04  mag=     1.0000
  18 F= -.11391792E+04 E0= -.11391792E+04  d E =-.113918E+04  mag=     1.0000
  19 F= -.11391822E+04 E0= -.11391822E+04  d E =-.113918E+04  mag=     1.0000
   1 F= -.11391839E+04 E0= -.11391839E+04  d E =-.235785E-22  mag=     1.0000

       N       E                     dE             d eps       ncg     rms          rms(c)
...
DAV:   3    -0.113918881097E+04    0.44770E-01   -0.10474E-01   704   0.669E-01    0.708E-01
DAV:   4    -0.113918387732E+04    0.49337E-02   -0.59309E-02   720   0.460E-01    0.338E-01
DAV:   5    -0.113918443552E+04   -0.55820E-03   -0.11818E-02   752   0.193E-01    0.415E-01
DAV:   6    -0.113918421576E+04    0.21976E-03   -0.84835E-04   736   0.650E-02    0.239E-01
DAV:   7    -0.113918389684E+04    0.31892E-03   -0.62468E-04   640   0.598E-02    0.601E-02
DAV:   8    -0.113918385899E+04    0.37849E-04   -0.28483E-04   440   0.431E-02
   1 F= -.11391839E+04 E0= -.11391839E+04  d E =-.235785E-22  mag=     1.0000

  free  energy   TOTEN  =     -1139.18385899 eV
  energy  without entropy=    -1139.18385899  energy(sigma->0) =    -1139.18385899
```

It has 3 holes more than the nominal charges would give. It started from an earlier relaxed structure of charge −2, whose atoms had ended in other places. In 21 steps F fell by 0.45 eV, E0 ended at −1139.1839 eV, and the largest force ended at 0.051 eV/Å. The cell's moment is 1.00 μB. The relaxation and the second sampling of k took 32 min of wall time on 16 CPU cores.

Its atoms are Mg 1 to 12, Te 13 to 15 and I 16 to 55. These are the relaxed atoms nearest to the defect, and any others that moved far or hold much spin, with the moments that VASP found in their spheres.

| Atom | From the defect (Å) | Offset x, y, z (Å) | Moved (Å) | Moment (μB) |
|---|---|---|---|---|
| I38 | 0.44 | 0.16 −0.38 0.16 | 2.39 | 0.28 |
| I47 | 2.82 | −1.06 −2.01 −1.68 | 0.16 | 0.01 |
| I42 | 3.07 | 1.33 2.16 1.72 | 0.19 | 0.00 |
| I45 | 3.26 | −2.59 0.34 1.94 | 0.30 | 0.18 |
| I46 | 3.31 | 2.69 0.31 −1.91 | 0.35 | 0.19 |
| I50 | 3.39 | −1.40 2.52 −1.79 | 0.22 | 0.00 |
| Mg11 | 4.18 | −3.50 2.27 0.13 | 0.15 | 0.00 |
| Mg5 | 4.24 | 3.59 2.26 −0.09 | 0.14 | 0.00 |
| Te15 | 4.64 | −0.02 4.64 0.01 | 0.08 | 0.00 |
| I49 | 4.80 | 2.54 −3.77 −1.56 | 0.22 | 0.00 |
| I20 | 4.96 | −2.52 −3.87 1.81 | 0.07 | 0.00 |
| I26 | 5.02 | −4.74 0.24 −1.63 | 0.07 | 0.00 |
| I25 | 5.08 | 4.80 0.19 1.66 | 0.09 | 0.00 |
| I36 | 5.21 | 0.03 0.28 −5.20 | 0.03 | 0.00 |

These pairs are much closer than any of their kind in the perfect crystal: I–I at 2.74 Å, I–I at 3.21 Å, I–I at 3.34 Å and I–I at 3.35 Å.

I38 has moved to within 0.44 Å of the emptied site, so the defect has ended as I on the Te site. Its own old place is the empty one.

VASP's levels round the last filled one were these, in eV.

```
 spin component 1
 k-point     1 :       0.2300    0.2280   -0.2500
  band No.  band energies     occupation
    157       1.9641      1.00000
    158       1.9927      1.00000
    159       2.0783      1.00000
    160       2.1462      1.00000
    161       2.2649      1.00000
    162       2.8385      1.00000
    163       4.0416      0.00000
    164       4.1591      0.00000
    165       4.1741      0.00000
    166       4.2821      0.00000
    167       4.3395      0.00000
    168       4.4051      0.00000
 spin component 2
 k-point     1 :       0.2300    0.2280   -0.2500
  band No.  band energies     occupation
    156       1.9328      1.00000
    157       1.9765      1.00000
    158       2.0525      1.00000
    159       2.1461      1.00000
    160       2.2156      1.00000
    161       2.3630      1.00000
    162       3.4756      0.00000
    163       4.0995      0.00000
    164       4.1752      0.00000
    165       4.1938      0.00000
    166       4.2888      0.00000
    167       4.3488      0.00000
```

The mean potential at the atoms differs from the perfect cell's so that +0.203 eV is added to each, and the perfect cell's highest filled level, 2.071 eV, is taken away. The shares are from VASP's projections on the atoms.

| Spin | Band | Level (eV) | Filling | Atoms spanned | Largest shares |
|---|---|---|---|---|---|
| up | 158 | 0.13 | 1.00 | 12.6 | I40 16%, I21 14%, I25 10% |
| up | 159 | 0.21 | 1.00 | 5.7 | I45 39%, I46 8%, I41 5% |
| up | 160 | 0.28 | 1.00 | 11.3 | I45 19%, I46 17%, I50 8% |
| up | 161 | 0.40 | 1.00 | 7.1 | I46 26%, I38 18%, I47 17% |
| up | 162 | 0.97 | 1.00 | 4 | I38 33%, I45 26%, I46 26% |
| up | 163 | 2.17 | 0.00 | 5.5 | I38 30%, I47 27%, I42 8% |
| down | 157 | 0.11 | 1.00 | 14.9 | I50 12%, I43 11%, I23 11% |
| down | 158 | 0.18 | 1.00 | 14.8 | I46 12%, I47 12%, I45 10% |
| down | 159 | 0.28 | 1.00 | 3.9 | I45 49%, I46 11%, I41 5% |
| down | 160 | 0.35 | 1.00 | 7 | I46 30%, I45 19%, I50 6% |
| down | 161 | 0.50 | 1.00 | 6.9 | I46 26%, I38 21%, I47 14% |
| down | 162 | 1.61 | 0.00 | 3.8 | I38 37%, I46 26%, I45 25% |

VASP's potentials at the atoms were these, in eV.

```
       1 -42.8227       2 -42.8198       3 -42.8516       4 -42.8078       5 -42.2433
       6 -42.8235       7 -42.8171       8 -42.8438       9 -42.8176      10 -42.8245
      11 -42.2055      12 -42.8001      13 -98.5711      14 -98.4708      15 -98.4320
      16 -97.8150      17 -97.8443      18 -97.8038      19 -97.8102      20 -97.6772
      21 -97.4506      22 -97.7957      23 -97.5788      24 -97.8304      25 -97.5522
      26 -97.5691      27 -97.8132      28 -97.8128      29 -97.6841      30 -97.8061
      31 -97.8461      32 -97.8362      33 -97.8181      34 -97.8103      35 -97.8082
      36 -97.7728      37 -97.8288      38 -98.6738      39 -97.7980      40 -97.4210
      41 -97.5401      42 -97.6466      43 -97.5108      44 -97.7950      45 -96.8119
      46 -96.8019      47 -97.7311      48 -97.8046      49 -97.7113      50 -97.2668
      51 -97.8033      52 -97.8201      53 -97.8206      54 -97.7912      55 -97.7942
```

The point-charge model gives +0.173 eV for the images. Beyond 5.52 Å the 38 far atoms' potentials differ from the model's by +0.195 V, with a scatter of 0.081 V. So E_corr = 0.173 − (−1)(0.195) = +0.368 eV.

E_defect − E_perfect = −1139.1839 − (−1169.1306) = 29.947 eV.

With the second sampling of k the same atoms gave this.

```
   1 F= -.11392990E+04 E0= -.11392990E+04  d E =-.226355E-15  mag=     1.0000
```

There the difference is −1139.2990 − (−1169.2427) = 29.944 eV. The error bar is √(0.003² + 0.081² + 0.003²), which is rounded to 0.08 eV.

Against the pure elements, with E_F = 0, E_f = 29.947 + (0.368) + (−25.246) + (−1)(1.764) = 3.30 ± 0.08 eV. It becomes 3.30 + (−0.65) = 2.66 eV when I-rich and 3.30 + (−0.02) = 3.29 eV when I-poor.

Another start ended at nearly the same energy, in 112 min of wall time on 16 CPU cores.

```
1 F= -.11391703E+04 E0= -.11391703E+04  d E =-.475142E-13  mag=     1.0000
```

##### Charge −2, from the atoms of charge −1

VASP printed this energy after each step of the relaxation, in eV, and then these last iterations.

```
   1 F= -.11354938E+04 E0= -.11354938E+04  d E =-.649453E-12
   1 F= -.11358236E+04 E0= -.11358236E+04  d E =-.113582E+04
   2 F= -.11359031E+04 E0= -.11359031E+04  d E =-.113590E+04
   3 F= -.11359412E+04 E0= -.11359412E+04  d E =-.113594E+04
   4 F= -.11359757E+04 E0= -.11359757E+04  d E =-.113598E+04
   5 F= -.11360171E+04 E0= -.11360171E+04  d E =-.113602E+04
   6 F= -.11360520E+04 E0= -.11360520E+04  d E =-.113605E+04
   7 F= -.11360960E+04 E0= -.11360960E+04  d E =-.113610E+04
   8 F= -.11361385E+04 E0= -.11361385E+04  d E =-.113614E+04
   9 F= -.11360999E+04 E0= -.11360999E+04  d E =-.113610E+04
  10 F= -.11361770E+04 E0= -.11361770E+04  d E =-.113618E+04
  11 F= -.11362039E+04 E0= -.11362039E+04  d E =-.113620E+04
  12 F= -.11362121E+04 E0= -.11362121E+04  d E =-.113621E+04
  13 F= -.11362185E+04 E0= -.11362185E+04  d E =-.113622E+04
  14 F= -.11362222E+04 E0= -.11362222E+04  d E =-.113622E+04
  15 F= -.11362239E+04 E0= -.11362239E+04  d E =-.113622E+04
   1 F= -.11362249E+04 E0= -.11362249E+04  d E =-.156007E-20

       N       E                     dE             d eps       ncg     rms          rms(c)
DAV:   1    -0.113622486194E+04   -0.11362E+04   -0.56561E-05   200   0.193E-02    0.124E-02
DAV:   2    -0.113622486151E+04    0.43654E-06   -0.97572E-06   200   0.895E-03    0.163E-02
DAV:   3    -0.113622486206E+04   -0.55867E-06   -0.24277E-06   200   0.448E-03    0.204E-02
DAV:   4    -0.113622486131E+04    0.75650E-06   -0.11202E-06   200   0.367E-03
   1 F= -.11362249E+04 E0= -.11362249E+04  d E =-.156007E-20

  free  energy   TOTEN  =     -1136.22486131 eV
  energy  without entropy=    -1136.22486131  energy(sigma->0) =    -1136.22486131
```

It has 2 holes more than the nominal charges would give. It started from an earlier relaxed structure of charge −1, whose atoms had ended in other places. In 17 steps F fell by 0.73 eV, E0 ended at −1136.2249 eV, and the largest force ended at 0.021 eV/Å. Its electrons are even in number, and this run had no unpaired spins. The relaxation and the second sampling of k took 35 min of wall time on 16 CPU cores.

Its atoms are Mg 1 to 12, Te 13 to 15 and I 16 to 55. These are the relaxed atoms nearest to the defect, and any others that moved far.

| Atom | From the defect (Å) | Offset x, y, z (Å) | Moved (Å) |
|---|---|---|---|
| I47 | 2.20 | −0.78 −1.79 −1.02 | 0.81 |
| I38 | 2.26 | 0.84 −1.79 1.11 | 0.70 |
| I50 | 3.18 | −1.28 2.36 −1.71 | 0.08 |
| I42 | 3.19 | 1.31 2.38 1.66 | 0.10 |
| I45 | 3.27 | −2.58 0.34 1.98 | 0.32 |
| I46 | 3.28 | 2.59 0.36 −1.98 | 0.33 |
| Mg11 | 4.05 | −3.40 2.20 0.19 | 0.33 |
| Mg5 | 4.10 | 3.44 2.21 −0.21 | 0.30 |
| Te15 | 4.62 | 0.01 4.62 −0.05 | 0.12 |
| I49 | 5.01 | 2.56 −3.90 −1.83 | 0.12 |
| I26 | 5.02 | −4.73 0.25 −1.64 | 0.11 |
| I25 | 5.04 | 4.77 0.26 1.62 | 0.07 |
| I20 | 5.05 | −2.56 −3.92 1.89 | 0.16 |
| I54 | 5.20 | −0.02 0.28 5.19 | 0.05 |

These pairs are much closer than any of their kind in the perfect crystal: I–I at 2.67 Å.

VASP's levels round the last filled one were these, in eV.

```
 k-point     1 :       0.2300    0.2280   -0.2500
  band No.  band energies     occupation
    157       2.2385      2.00000
    158       2.4183      2.00000
    159       2.6173      2.00000
    160       2.6474      2.00000
    161       2.7002      2.00000
    162       2.7121      2.00000
    163       4.0372      0.00000
    164       4.2068      0.00000
    165       4.2405      0.00000
    166       4.3457      0.00000
    167       4.3945      0.00000
    168       4.4745      0.00000
```

The mean potential at the atoms differs from the perfect cell's so that +0.204 eV is added to each, and the perfect cell's highest filled level, 2.071 eV, is taken away. The shares are from VASP's projections on the atoms.

| Band | Level (eV) | Filling | Atoms spanned | Largest shares |
|---|---|---|---|---|
| 157 | 0.37 | 1.00 | 5.6 | I47 29%, I38 27%, I45 8% |
| 158 | 0.55 | 1.00 | 6.4 | I38 25%, I47 25%, I42 12% |
| 159 | 0.75 | 1.00 | 3.3 | I45 47%, I46 28%, I47 3% |
| 160 | 0.78 | 1.00 | 2.8 | I45 56%, I46 18%, I38 4% |
| 161 | 0.83 | 1.00 | 3.2 | I46 51%, I45 21%, I38 4% |
| 162 | 0.84 | 1.00 | 3.5 | I46 50%, I45 18%, I38 4% |
| 163 | 2.17 | 0.00 | 6.3 | I47 21%, I38 21%, Te13 21% |

VASP's potentials at the atoms were these, in eV.

```
       1 -43.0443       2 -43.0058       3 -43.0607       4 -42.9768       5 -41.9355
       6 -43.0214       7 -43.0087       8 -43.0284       9 -42.9970      10 -43.0387
      11 -41.9590      12 -42.9968      13 -98.5638      14 -98.3603      15 -98.2834
      16 -98.0221      17 -98.0307      18 -97.7667      19 -97.9889      20 -97.5718
      21 -97.3812      22 -97.7738      23 -97.3839      24 -98.0103      25 -97.5578
      26 -97.5543      27 -97.7750      28 -98.0048      29 -97.5708      30 -97.7333
      31 -98.0548      32 -98.0237      33 -97.9843      34 -98.0201      35 -98.0009
      36 -97.9560      37 -98.0113      38 -97.8083      39 -97.9676      40 -97.2890
      41 -97.4328      42 -97.0907      43 -97.4437      44 -97.9582      45 -95.9086
      46 -95.8614      47 -97.8115      48 -97.9525      49 -97.2930      50 -97.1380
      51 -97.9578      52 -97.9951      53 -98.0228      54 -97.9364      55 -97.9709
```

The point-charge model gives +0.691 eV for the images. Beyond 5.52 Å the 38 far atoms' potentials differ from the model's by +0.231 V, with a scatter of 0.137 V. So E_corr = 0.691 − (−2)(0.231) = +1.153 eV.

E_defect − E_perfect = −1136.2249 − (−1169.1306) = 32.906 eV.

With the second sampling of k the same atoms gave this.

```
   1 F= -.11363140E+04 E0= -.11363140E+04  d E =-.941150E-13
```

There the difference is −1136.3140 − (−1169.2427) = 32.929 eV. The error bar is √(0.023² + 0.274² + 0.001²), which is rounded to 0.28 eV.

Against the pure elements, with E_F = 0, E_f = 32.906 + (1.153) + (−25.246) + (−2)(1.764) = 5.28 ± 0.28 eV. It becomes 5.28 + (−0.65) = 4.64 eV when I-rich and 5.28 + (−0.02) = 5.27 eV when I-poor.

Another start ended at nearly the same energy, in 48 min of wall time on 16 CPU cores.

```
1 F= -.11362266E+04 E0= -.11362266E+04  d E =-.404645E-19  mag=    -0.0000
```

##### Charge −2, another start, started with one Te oxidised by two

VASP printed this energy after each step of the relaxation, in eV, and then these last iterations.

```
   1 F= -.11338503E+04 E0= -.11338498E+04  d E =-.908970E-03
   1 F= -.11352161E+04 E0= -.11352160E+04  d E =-.113522E+04
   2 F= -.11354284E+04 E0= -.11354284E+04  d E =-.113543E+04
   3 F= -.11355263E+04 E0= -.11355263E+04  d E =-.113553E+04
   4 F= -.11355929E+04 E0= -.11355929E+04  d E =-.113559E+04
   5 F= -.11356659E+04 E0= -.11356659E+04  d E =-.113567E+04
   6 F= -.11357633E+04 E0= -.11357633E+04  d E =-.113576E+04
   7 F= -.11357389E+04 E0= -.11357389E+04  d E =-.113574E+04
   8 F= -.11358230E+04 E0= -.11358230E+04  d E =-.113582E+04
   9 F= -.11358679E+04 E0= -.11358679E+04  d E =-.113587E+04
  10 F= -.11358791E+04 E0= -.11358791E+04  d E =-.113588E+04
  11 F= -.11358857E+04 E0= -.11358857E+04  d E =-.113589E+04
  12 F= -.11358915E+04 E0= -.11358915E+04  d E =-.113589E+04
  13 F= -.11358956E+04 E0= -.11358956E+04  d E =-.113590E+04
  14 F= -.11358991E+04 E0= -.11358991E+04  d E =-.113590E+04
  15 F= -.11359011E+04 E0= -.11359011E+04  d E =-.113590E+04
   1 F= -.11359024E+04 E0= -.11359024E+04  d E =-.379978E-25

       N       E                     dE             d eps       ncg     rms          rms(c)
...
DAV:   3    -0.113590532754E+04    0.38962E-01   -0.11987E-01   376   0.719E-01    0.725E-01
DAV:   4    -0.113590281281E+04    0.25147E-02   -0.53010E-02   360   0.411E-01    0.324E-01
DAV:   5    -0.113590269377E+04    0.11905E-03   -0.67374E-03   392   0.152E-01    0.318E-01
DAV:   6    -0.113590255886E+04    0.13490E-03   -0.50389E-04   280   0.504E-02    0.220E-01
DAV:   7    -0.113590241437E+04    0.14449E-03   -0.25216E-04   216   0.405E-02    0.596E-02
DAV:   8    -0.113590239699E+04    0.17381E-04   -0.20589E-04   200   0.317E-02
   1 F= -.11359024E+04 E0= -.11359024E+04  d E =-.379978E-25

  free  energy   TOTEN  =     -1135.90239699 eV
  energy  without entropy=    -1135.90239699  energy(sigma->0) =    -1135.90239699
```

It has 2 holes more than the nominal charges would give. It started from the atoms of charge −3, with that cation's neighbours drawn in. In 17 steps F fell by 2.05 eV, E0 ended at −1135.9024 eV, and the largest force ended at 0.029 eV/Å. Its electrons are even in number, and this run had no unpaired spins. The relaxation and the second sampling of k took 32 min of wall time on 16 CPU cores.

Its atoms are Mg 1 to 12, Te 13 to 15 and I 16 to 55. These are the relaxed atoms nearest to the defect, and any others that moved far.

| Atom | From the defect (Å) | Offset x, y, z (Å) | Moved (Å) |
|---|---|---|---|
| I47 | 2.05 | −0.05 −1.18 −1.68 | 1.29 |
| I38 | 2.99 | 0.78 −2.04 2.05 | 0.49 |
| I46 | 3.00 | 2.32 0.18 −1.89 | 0.21 |
| I42 | 3.06 | 1.29 2.21 1.68 | 0.18 |
| I45 | 3.09 | −2.55 0.29 1.72 | 0.09 |
| I50 | 3.36 | −1.35 2.51 −1.79 | 0.15 |
| I20 | 4.12 | −1.54 −3.58 1.32 | 1.11 |
| Mg11 | 4.12 | −3.48 2.21 0.10 | 0.26 |
| Mg5 | 4.48 | 3.63 2.61 0.30 | 0.41 |
| Te15 | 4.58 | 0.01 4.58 0.06 | 0.18 |
| I49 | 4.87 | 2.52 −3.87 −1.57 | 0.21 |
| I25 | 5.01 | 4.70 0.25 1.71 | 0.07 |
| I54 | 5.22 | −0.06 0.31 5.21 | 0.04 |
| I41 | 5.23 | −2.31 4.34 1.78 | 0.20 |
| I30 | 6.04 | 5.40 1.98 −1.83 | 0.59 |
| I29 | 6.10 | −4.54 −3.67 −1.77 | 0.33 |

These pairs are much closer than any of their kind in the perfect crystal: I–I at 2.73 Å and I–I at 2.88 Å.

VASP's levels round the last filled one were these, in eV.

```
 k-point     1 :       0.2300    0.2280   -0.2500
  band No.  band energies     occupation
    157       2.3028      2.00000
    158       2.3873      2.00000
    159       2.5046      2.00000
    160       2.5373      2.00000
    161       2.7674      2.00000
    162       2.8637      2.00000
    163       3.9610      0.00000
    164       4.0975      0.00000
    165       4.2267      0.00000
    166       4.3497      0.00000
    167       4.5594      0.00000
    168       4.6442      0.00000
```

The mean potential at the atoms differs from the perfect cell's so that +0.198 eV is added to each, and the perfect cell's highest filled level, 2.071 eV, is taken away. The shares are from VASP's projections on the atoms.

| Band | Level (eV) | Filling | Atoms spanned | Largest shares |
|---|---|---|---|---|
| 157 | 0.43 | 1.00 | 8 | I47 25%, I50 19%, I49 11% |
| 158 | 0.51 | 1.00 | 8.7 | I38 26%, I45 13%, I23 8% |
| 159 | 0.63 | 1.00 | 3.9 | I38 48%, I47 11%, I20 7% |
| 160 | 0.66 | 1.00 | 5.5 | I38 38%, Te14 13%, I20 12% |
| 161 | 0.89 | 1.00 | 2.2 | I45 67%, I20 8%, I41 5% |
| 162 | 0.99 | 1.00 | 2.5 | I45 61%, I38 15%, I41 5% |
| 163 | 2.09 | 0.00 | 3.6 | I46 37%, I47 36%, Te13 6% |

VASP's potentials at the atoms were these, in eV.

```
       1 -43.0103       2 -42.9735       3 -43.0398       4 -42.9987       5 -42.2727
       6 -43.0267       7 -42.9472       8 -42.9949       9 -42.9117      10 -43.0125
      11 -41.9116      12 -42.9284      13 -98.5749      14 -97.3625      15 -98.2688
      16 -98.0070      17 -98.0188      18 -97.7313      19 -97.9512      20 -97.5978
      21 -97.3364      22 -97.6207      23 -97.4800      24 -98.0084      25 -97.6166
      26 -97.6072      27 -97.7683      28 -97.9986      29 -97.4435      30 -97.6971
      31 -98.0231      32 -97.9862      33 -97.9494      34 -97.9941      35 -97.9785
      36 -97.9268      37 -97.9085      38 -96.7555      39 -97.9507      40 -97.3032
      41 -97.4960      42 -97.1745      43 -97.4594      44 -97.9168      45 -95.7641
      46 -98.1460      47 -97.8084      48 -97.9768      49 -97.3976      50 -97.1567
      51 -97.9558      52 -97.9850      53 -97.9770      54 -97.9025      55 -97.9407
```

The point-charge model gives +0.691 eV for the images. Beyond 5.52 Å the 38 far atoms' potentials differ from the model's by +0.177 V, with a scatter of 0.235 V. So E_corr = 0.691 − (−2)(0.177) = +1.044 eV.

E_defect − E_perfect = −1135.9024 − (−1169.1306) = 33.228 eV.

With the second sampling of k the same atoms gave this.

```
   1 F= -.11359442E+04 E0= -.11359442E+04  d E =-.520931E-14
```

There the difference is −1135.9442 − (−1169.2427) = 33.299 eV. The error bar is √(0.070² + 0.471² + 0.002²), which is rounded to 0.48 eV.

Against the pure elements, with E_F = 0, E_f = 33.228 + (1.044) + (−25.246) + (−2)(1.764) = 5.50 ± 0.48 eV. It becomes 5.50 + (−0.65) = 4.85 eV when I-rich and 5.50 + (−0.02) = 5.48 eV when I-poor. The first start shown for this charge has a formation energy lower by 0.214 eV, and that one counts.

##### Charge −3, from the atoms of charge −4

VASP printed this energy after each step of the relaxation, in eV, and then these last iterations.

```
   1 F= -.11321923E+04 E0= -.11321893E+04  d E =-.603685E-02  mag=     1.0000
   1 F= -.11322751E+04 E0= -.11322744E+04  d E =-.113228E+04  mag=     1.0000
   2 F= -.11323034E+04 E0= -.11323033E+04  d E =-.113230E+04  mag=     1.0000
   3 F= -.11323147E+04 E0= -.11323145E+04  d E =-.113231E+04  mag=     1.0000
   4 F= -.11323208E+04 E0= -.11323206E+04  d E =-.113232E+04  mag=     1.0000
   5 F= -.11323304E+04 E0= -.11323302E+04  d E =-.113233E+04  mag=     1.0000
   6 F= -.11323628E+04 E0= -.11323628E+04  d E =-.113236E+04  mag=     1.0000
   7 F= -.11324016E+04 E0= -.11324016E+04  d E =-.113240E+04  mag=     1.0000
   8 F= -.11324208E+04 E0= -.11324208E+04  d E =-.113242E+04  mag=     1.0000
   9 F= -.11324877E+04 E0= -.11324877E+04  d E =-.113249E+04  mag=     1.0000
  10 F= -.11325113E+04 E0= -.11325113E+04  d E =-.113251E+04  mag=     1.0000
  11 F= -.11325275E+04 E0= -.11325275E+04  d E =-.113253E+04  mag=     1.0000
  12 F= -.11325356E+04 E0= -.11325356E+04  d E =-.113254E+04  mag=     1.0000
  13 F= -.11325390E+04 E0= -.11325390E+04  d E =-.113254E+04  mag=     1.0000
  14 F= -.11325409E+04 E0= -.11325409E+04  d E =-.113254E+04  mag=     1.0000
   1 F= -.11325418E+04 E0= -.11325418E+04  d E =-.145684E-19  mag=     1.0000

       N       E                     dE             d eps       ncg     rms          rms(c)
...
DAV:   3    -0.113254655264E+04    0.49236E-01   -0.12396E-01   752   0.660E-01    0.737E-01
DAV:   4    -0.113254168387E+04    0.48688E-02   -0.63264E-02   720   0.438E-01    0.298E-01
DAV:   5    -0.113254220233E+04   -0.51846E-03   -0.95641E-03   736   0.173E-01    0.423E-01
DAV:   6    -0.113254205219E+04    0.15014E-03   -0.79511E-04   688   0.562E-02    0.249E-01
DAV:   7    -0.113254183992E+04    0.21228E-03   -0.57597E-04   640   0.528E-02    0.748E-02
DAV:   8    -0.113254182527E+04    0.14646E-04   -0.32682E-04   488   0.400E-02
   1 F= -.11325418E+04 E0= -.11325418E+04  d E =-.145684E-19  mag=     1.0000

  free  energy   TOTEN  =     -1132.54182527 eV
  energy  without entropy=    -1132.54182527  energy(sigma->0) =    -1132.54182527
```

It has 1 hole more than the nominal charges would give. It started from an earlier relaxed structure of charge −4, whose atoms had ended in other places. In 16 steps F fell by 0.35 eV, E0 ended at −1132.5418 eV, and the largest force ended at 0.021 eV/Å. The cell's moment is 1.00 μB. The relaxation and the second sampling of k took 37 min of wall time on 16 CPU cores.

Its atoms are Mg 1 to 12, Te 13 to 15 and I 16 to 55. These are the relaxed atoms nearest to the defect, and any others that moved far or hold much spin, with the moments that VASP found in their spheres.

| Atom | From the defect (Å) | Offset x, y, z (Å) | Moved (Å) | Moment (μB) |
|---|---|---|---|---|
| I47 | 2.56 | −0.79 −1.54 −1.89 | 0.46 | 0.39 |
| I38 | 2.88 | 0.70 −1.95 2.00 | 0.52 | 0.01 |
| I46 | 2.89 | 2.14 0.04 −1.94 | 0.45 | 0.20 |
| I42 | 3.14 | 1.33 2.29 1.69 | 0.12 | 0.00 |
| I45 | 3.21 | −2.62 0.38 1.80 | 0.24 | 0.00 |
| I50 | 3.23 | −1.28 2.42 −1.71 | 0.08 | 0.00 |
| Mg5 | 3.82 | 3.26 1.97 −0.29 | 0.61 | 0.00 |
| Mg11 | 4.18 | −3.51 2.28 0.09 | 0.16 | 0.00 |
| I20 | 4.25 | −1.69 −3.61 1.47 | 0.89 | 0.01 |
| Te15 | 4.60 | 0.00 4.60 0.02 | 0.14 | 0.00 |
| I49 | 4.83 | 2.48 −3.83 −1.58 | 0.17 | 0.00 |
| I25 | 4.95 | 4.67 0.25 1.61 | 0.16 | 0.00 |
| I26 | 5.17 | −4.87 0.28 −1.71 | 0.07 | 0.00 |
| I54 | 5.24 | −0.02 0.30 5.23 | 0.03 | 0.00 |

These pairs are much closer than any of their kind in the perfect crystal: I–I at 2.96 Å and I–I at 3.33 Å.

VASP's levels round the last filled one were these, in eV.

```
 spin component 1
 k-point     1 :       0.2300    0.2280   -0.2500
  band No.  band energies     occupation
    158       2.4935      1.00000
    159       2.5635      1.00000
    160       2.6000      1.00000
    161       2.7929      1.00000
    162       2.8523      1.00000
    163       2.9636      1.00000
    164       4.1371      0.00000
    165       4.1987      0.00000
    166       4.3798      0.00000
    167       4.5959      0.00000
    168       4.7191      0.00000
    169       4.7444      0.00000
 spin component 2
 k-point     1 :       0.2300    0.2280   -0.2500
  band No.  band energies     occupation
    157       2.5025      1.00000
    158       2.5899      1.00000
    159       2.6696      1.00000
    160       2.7074      1.00000
    161       2.8365      1.00000
    162       2.9693      1.00000
    163       3.6944      0.00000
    164       4.1422      0.00000
    165       4.2014      0.00000
    166       4.3820      0.00000
    167       4.5984      0.00000
    168       4.7256      0.00000
```

The mean potential at the atoms differs from the perfect cell's so that +0.206 eV is added to each, and the perfect cell's highest filled level, 2.071 eV, is taken away. The shares are from VASP's projections on the atoms.

| Spin | Band | Level (eV) | Filling | Atoms spanned | Largest shares |
|---|---|---|---|---|---|
| up | 158 | 0.63 | 1.00 | 5.5 | I47 38%, I50 14%, I45 7% |
| up | 159 | 0.70 | 1.00 | 7.3 | I38 24%, I47 17%, I46 16% |
| up | 160 | 0.73 | 1.00 | 2.8 | I38 56%, I47 21%, I37 3% |
| up | 161 | 0.93 | 1.00 | 4.2 | I45 46%, I47 12%, I38 7% |
| up | 162 | 0.99 | 1.00 | 8.5 | I45 21%, I38 17%, I47 12% |
| up | 163 | 1.10 | 1.00 | 2.9 | I45 52%, I38 27%, I22 4% |
| up | 164 | 2.27 | 0.00 | 4.7 | Te13 38%, I26 19%, I25 16% |
| down | 157 | 0.64 | 1.00 | 7 | I38 32%, I47 12%, I20 8% |
| down | 158 | 0.72 | 1.00 | 4.6 | I47 42%, I38 12%, I50 10% |
| down | 159 | 0.80 | 1.00 | 4.4 | I47 40%, I38 23%, I45 9% |
| down | 160 | 0.84 | 1.00 | 5.1 | I38 40%, Te14 12%, I47 9% |
| down | 161 | 0.97 | 1.00 | 2.9 | I45 56%, I47 9%, I20 9% |
| down | 162 | 1.10 | 1.00 | 2.9 | I45 52%, I38 26%, I22 4% |
| down | 163 | 1.83 | 0.00 | 2.4 | I47 57%, I46 30% |

VASP's potentials at the atoms were these, in eV.

```
       1 -43.1906       2 -43.1309       3 -43.2021       4 -43.1841       5 -42.1879
       6 -43.2031       7 -43.1157       8 -43.1707       9 -43.0861      10 -43.1639
      11 -41.8748      12 -43.1067      13 -98.5398      14 -97.3881      15 -98.2447
      16 -98.1733      17 -98.1776      18 -97.5921      19 -98.1140      20 -97.4876
      21 -97.2017      22 -97.6414      23 -97.0490      24 -98.1707      25 -97.6028
      26 -97.5992      27 -97.7322      28 -98.1458      29 -97.3698      30 -97.4616
      31 -98.1625      32 -98.1672      33 -98.0932      34 -98.1656      35 -98.1436
      36 -98.0539      37 -98.0744      38 -96.4135      39 -98.1245      40 -97.2048
      41 -97.5176      42 -97.1212      43 -97.4497      44 -98.0727      45 -95.7405
      46 -96.8306      47 -96.5652      48 -98.1302      49 -97.3710      50 -97.1310
      51 -98.1141      52 -98.1092      53 -98.1458      54 -98.0706      55 -98.1054
```

The point-charge model gives +1.555 eV for the images. Beyond 5.52 Å the 38 far atoms' potentials differ from the model's by +0.185 V, with a scatter of 0.275 V. So E_corr = 1.555 − (−3)(0.185) = +2.112 eV.

E_defect − E_perfect = −1132.5418 − (−1169.1306) = 36.589 eV.

With the second sampling of k the same atoms gave this.

```
   1 F= -.11326019E+04 E0= -.11326019E+04  d E =-.185945E-24  mag=     1.0000
```

There the difference is −1132.6019 − (−1169.2427) = 36.641 eV. The error bar is √(0.052² + 0.825² + 0.004²), which is rounded to 0.83 eV.

Against the pure elements, with E_F = 0, E_f = 36.589 + (2.112) + (−25.246) + (−3)(1.764) = 8.16 ± 0.83 eV. It becomes 8.16 + (−0.65) = 7.52 eV when I-rich and 8.16 + (−0.02) = 8.15 eV when I-poor.

##### Charge −3, another start

VASP printed this energy after each step of the relaxation, in eV, and then these last iterations.

```
   1 F= -.11319140E+04 E0= -.11319140E+04  d E =-.441445E-19  mag=     1.0000
   1 F= -.11323012E+04 E0= -.11323012E+04  d E =-.113230E+04  mag=     1.0000
   2 F= -.11324114E+04 E0= -.11324114E+04  d E =-.113241E+04  mag=     1.0000
   3 F= -.11324389E+04 E0= -.11324389E+04  d E =-.113244E+04  mag=     1.0000
   4 F= -.11324478E+04 E0= -.11324478E+04  d E =-.113245E+04  mag=     1.0000
   5 F= -.11324514E+04 E0= -.11324514E+04  d E =-.113245E+04  mag=     1.0000
   6 F= -.11324528E+04 E0= -.11324528E+04  d E =-.113245E+04  mag=     1.0000
   1 F= -.11324535E+04 E0= -.11324535E+04  d E =-.130729E-14  mag=     1.0000

       N       E                     dE             d eps       ncg     rms          rms(c)
DAV:   1    -0.113250579337E+04   -0.11325E+04   -0.11768E+00   792   0.195E+00    0.278E+00
DAV:   2    -0.113246929387E+04    0.36500E-01   -0.11164E-01   720   0.727E-01    0.691E-01
DAV:   3    -0.113245477717E+04    0.14517E-01   -0.38208E-02   752   0.378E-01    0.333E-01
DAV:   4    -0.113245339864E+04    0.13785E-02   -0.17468E-02   736   0.243E-01    0.162E-01
DAV:   5    -0.113245352649E+04   -0.12785E-03   -0.31482E-03   760   0.993E-02    0.230E-01
DAV:   6    -0.113245348014E+04    0.46351E-04   -0.22890E-04   424   0.336E-02
   1 F= -.11324535E+04 E0= -.11324535E+04  d E =-.130729E-14  mag=     1.0000

  free  energy   TOTEN  =     -1132.45348014 eV
  energy  without entropy=    -1132.45348014  energy(sigma->0) =    -1132.45348014
```

It has 1 hole more than the nominal charges would give. It started from the perfect crystal's positions, with the bonds round one or two ions bent to hold the extra charge, slightly shaken. In 8 steps F fell by 0.54 eV, E0 ended at −1132.4535 eV, and the largest force ended at 0.016 eV/Å. The cell's moment is 1.00 μB. The relaxation and the second sampling of k took 16 min of wall time on 16 CPU cores.

Its atoms are Mg 1 to 12, Te 13 to 15 and I 16 to 55. These are the relaxed atoms nearest to the defect, and any others that moved far or hold much spin, with the moments that VASP found in their spheres.

| Atom | From the defect (Å) | Offset x, y, z (Å) | Moved (Å) | Moment (μB) |
|---|---|---|---|---|
| I47 | 2.41 | −0.87 −1.76 −1.40 | 0.43 | 0.31 |
| I38 | 2.42 | 0.74 −1.78 1.45 | 0.49 | 0.30 |
| I50 | 3.17 | −1.27 2.36 −1.69 | 0.10 | 0.00 |
| I42 | 3.17 | 1.31 2.36 1.66 | 0.10 | 0.00 |
| I46 | 3.26 | 2.56 0.36 −2.00 | 0.33 | 0.00 |
| I45 | 3.32 | −2.65 0.36 1.97 | 0.36 | 0.00 |
| Mg5 | 4.06 | 3.41 2.19 −0.21 | 0.33 | 0.00 |
| Mg11 | 4.07 | −3.42 2.21 0.16 | 0.29 | 0.00 |
| Te15 | 4.65 | −0.02 4.65 −0.04 | 0.08 | 0.00 |
| I20 | 4.81 | −2.37 −3.83 1.70 | 0.14 | 0.00 |
| I49 | 4.83 | 2.45 −3.81 −1.67 | 0.11 | 0.00 |
| I25 | 5.01 | 4.74 0.24 1.60 | 0.11 | 0.00 |
| I26 | 5.03 | −4.75 0.21 −1.63 | 0.11 | 0.00 |
| I54 | 5.21 | −0.02 0.28 5.20 | 0.05 | 0.00 |

These pairs are much closer than any of their kind in the perfect crystal: I–I at 3.27 Å.

VASP's levels round the last filled one were these, in eV.

```
 spin component 1
 k-point     1 :       0.2300    0.2280   -0.2500
  band No.  band energies     occupation
    158       2.6942      1.00000
    159       2.8053      1.00000
    160       2.9407      1.00000
    161       3.0272      1.00000
    162       3.0923      1.00000
    163       3.3208      1.00000
    164       4.1814      0.00000
    165       4.2185      0.00000
    166       4.3224      0.00000
    167       4.4291      0.00000
    168       4.5388      0.00000
    169       4.5954      0.00000
 spin component 2
 k-point     1 :       0.2300    0.2280   -0.2500
  band No.  band energies     occupation
    157       2.6523      1.00000
    158       2.7064      1.00000
    159       2.9108      1.00000
    160       3.0548      1.00000
    161       3.1276      1.00000
    162       3.2002      1.00000
    163       4.1588      0.00000
    164       4.2097      0.00000
    165       4.3116      0.00000
    166       4.4186      0.00000
    167       4.4365      0.00000
    168       4.5396      0.00000
```

The mean potential at the atoms differs from the perfect cell's so that +0.220 eV is added to each, and the perfect cell's highest filled level, 2.071 eV, is taken away. The shares are from VASP's projections on the atoms.

| Spin | Band | Level (eV) | Filling | Atoms spanned | Largest shares |
|---|---|---|---|---|---|
| up | 158 | 0.84 | 1.00 | 2.9 | I46 57%, I45 8%, I50 6% |
| up | 159 | 0.95 | 1.00 | 5.4 | I38 28%, I47 25%, I46 18% |
| up | 160 | 1.09 | 1.00 | 4.2 | I47 40%, I38 21%, I45 18% |
| up | 161 | 1.18 | 1.00 | 4.1 | I47 34%, I46 32%, I38 14% |
| up | 162 | 1.24 | 1.00 | 4.2 | I38 39%, I45 23%, I47 15% |
| up | 163 | 1.47 | 1.00 | 2.3 | I47 47%, I38 46% |
| up | 164 | 2.33 | 0.00 | 5.5 | Te13 36%, I27 16%, Te15 8% |
| down | 157 | 0.80 | 1.00 | 2.2 | I45 66%, I46 4%, I18 4% |
| down | 158 | 0.86 | 1.00 | 2.3 | I46 65%, I50 6%, I45 4% |
| down | 159 | 1.06 | 1.00 | 4.6 | I38 35%, I47 27%, I46 12% |
| down | 160 | 1.20 | 1.00 | 4.3 | I47 34%, I38 28%, I45 18% |
| down | 161 | 1.28 | 1.00 | 3.3 | I47 47%, I46 27%, I38 9% |
| down | 162 | 1.35 | 1.00 | 3.6 | I38 46%, I47 18%, I45 16% |
| down | 163 | 2.31 | 0.00 | 6.2 | Te13 34%, I25 12%, I26 11% |

VASP's potentials at the atoms were these, in eV.

```
       1 -43.2392       2 -43.1895       3 -43.2546       4 -43.1862       5 -41.9362
       6 -43.2258       7 -43.1997       8 -43.2245       9 -43.1701      10 -43.2223
      11 -41.9313      12 -43.1769      13 -98.5480      14 -98.2282      15 -98.1835
      16 -98.2149      17 -98.2232      18 -97.7033      19 -98.1811      20 -97.6001
      21 -97.3756      22 -97.7716      23 -97.3231      24 -98.2021      25 -97.5261
      26 -97.5245      27 -97.7765      28 -98.1949      29 -97.5159      30 -97.6722
      31 -98.2133      32 -98.2152      33 -98.1568      34 -98.2115      35 -98.1875
      36 -98.1059      37 -98.1592      38 -96.0618      39 -98.1557      40 -97.1965
      41 -97.4159      42 -96.9694      43 -97.4082      44 -98.1345      45 -95.8462
      46 -95.8034      47 -96.0229      48 -98.1452      49 -97.2686      50 -97.1085
      51 -98.1287      52 -98.1462      53 -98.1774      54 -98.0863      55 -98.1508
```

The point-charge model gives +1.555 eV for the images. Beyond 5.52 Å the 38 far atoms' potentials differ from the model's by +0.271 V, with a scatter of 0.182 V. So E_corr = 1.555 − (−3)(0.271) = +2.369 eV.

E_defect − E_perfect = −1132.4535 − (−1169.1306) = 36.677 eV.

With the second sampling of k the same atoms gave this.

```
   1 F= -.11325508E+04 E0= -.11325508E+04  d E =-.165568E-21  mag=     1.0000
```

There the difference is −1132.5508 − (−1169.2427) = 36.692 eV. The error bar is √(0.015² + 0.547² + 0.000²), which is rounded to 0.55 eV.

Against the pure elements, with E_F = 0, E_f = 36.677 + (2.369) + (−25.246) + (−3)(1.764) = 8.51 ± 0.55 eV. It becomes 8.51 + (−0.65) = 7.86 eV when I-rich and 8.51 + (−0.02) = 8.49 eV when I-poor. The first start shown for this charge has a formation energy lower by 0.346 eV, and that one counts.

##### Charge −4, from the atoms of charge −3

VASP printed this energy after each step of the relaxation, in eV, and then these last iterations.

```
   1 F= -.11281263E+04 E0= -.11281263E+04  d E =-.235380E-04
   1 F= -.11284660E+04 E0= -.11284660E+04  d E =-.112847E+04
   2 F= -.11287436E+04 E0= -.11287436E+04  d E =-.112874E+04
   3 F= -.11289426E+04 E0= -.11289426E+04  d E =-.112894E+04
   4 F= -.11290611E+04 E0= -.11290611E+04  d E =-.112906E+04
   5 F= -.11291438E+04 E0= -.11291438E+04  d E =-.112914E+04
   6 F= -.11291987E+04 E0= -.11291987E+04  d E =-.112920E+04
   7 F= -.11292294E+04 E0= -.11292294E+04  d E =-.112923E+04
   8 F= -.11292478E+04 E0= -.11292478E+04  d E =-.112925E+04
   9 F= -.11292607E+04 E0= -.11292607E+04  d E =-.112926E+04
  10 F= -.11292691E+04 E0= -.11292691E+04  d E =-.112927E+04
  11 F= -.11292734E+04 E0= -.11292734E+04  d E =-.112927E+04
  12 F= -.11292780E+04 E0= -.11292780E+04  d E =-.112928E+04
  13 F= -.11292791E+04 E0= -.11292791E+04  d E =-.112928E+04
  14 F= -.11292806E+04 E0= -.11292806E+04  d E =-.112928E+04
   1 F= -.11292816E+04 E0= -.11292816E+04  d E =-.145600E-20
   1 F= -.11292405E+04 E0= -.11292405E+04  d E =-.137963E-14
   1 F= -.11292822E+04 E0= -.11292822E+04  d E =-.197520E-24

       N       E                     dE             d eps       ncg     rms          rms(c)
...
DAV:   9    -0.112928420658E+04   -0.69799E-03   -0.22468E-02   376   0.273E-01    0.135E+00
DAV:  10    -0.112928366479E+04    0.54178E-03   -0.12284E-03   384   0.773E-02    0.117E+00
DAV:  11    -0.112928293005E+04    0.73475E-03   -0.96199E-04   344   0.709E-02    0.824E-01
DAV:  12    -0.112928198338E+04    0.94667E-03   -0.22989E-03   440   0.162E-01    0.194E-01
DAV:  13    -0.112928231755E+04   -0.33417E-03   -0.45976E-03   384   0.120E-01    0.378E-01
DAV:  14    -0.112928221574E+04    0.10180E-03   -0.52433E-04   312   0.509E-02
   1 F= -.11292822E+04 E0= -.11292822E+04  d E =-.197520E-24

  free  energy   TOTEN  =     -1129.28221574 eV
  energy  without entropy=    -1129.28221574  energy(sigma->0) =    -1129.28221574
```

At this charge every ion could keep its nominal one. It started from an earlier relaxed structure of charge −3, whose atoms had ended in other places. In 18 steps F fell by 1.16 eV, E0 ended at −1129.2822 eV, and the largest force ended at 0.020 eV/Å. Its electrons are even in number, and this run had no unpaired spins. The relaxation and the second sampling of k took 25 min of wall time on 16 CPU cores.

Its atoms are Mg 1 to 12, Te 13 to 15 and I 16 to 55. These are the relaxed atoms nearest to the defect, and any others that moved far.

| Atom | From the defect (Å) | Offset x, y, z (Å) | Moved (Å) |
|---|---|---|---|
| I38 | 2.82 | 0.69 −1.92 1.94 | 0.49 |
| I47 | 2.94 | −1.63 −1.23 −2.11 | 0.87 |
| I46 | 3.02 | 2.24 0.11 −2.02 | 0.39 |
| I50 | 3.17 | −1.18 2.44 −1.64 | 0.21 |
| I42 | 3.22 | 1.33 2.41 1.68 | 0.09 |
| I45 | 3.24 | −2.51 0.46 1.99 | 0.35 |
| Mg5 | 3.81 | 3.34 1.82 −0.26 | 0.66 |
| Mg11 | 4.08 | −3.39 2.27 0.18 | 0.30 |
| I20 | 4.21 | −1.72 −3.59 1.37 | 0.91 |
| Te15 | 4.66 | 0.05 4.66 0.02 | 0.09 |
| I26 | 4.69 | −4.45 −0.15 −1.46 | 0.61 |
| I49 | 4.84 | 2.57 −3.75 −1.65 | 0.19 |
| I25 | 4.88 | 4.55 0.31 1.75 | 0.26 |
| I54 | 5.24 | −0.03 0.30 5.23 | 0.04 |
| I23 | 6.51 | −4.76 4.13 −1.66 | 0.32 |

These pairs are much closer than any of their kind in the perfect crystal: I–I at 2.99 Å and I–I at 3.09 Å.

VASP's levels round the last filled one were these, in eV.

```
 k-point     1 :       0.2300    0.2280   -0.2500
  band No.  band energies     occupation
    158       2.6516      2.00000
    159       2.6818      2.00000
    160       2.7759      2.00000
    161       2.8308      2.00000
    162       2.9877      2.00000
    163       3.0212      2.00000
    164       4.3844      0.00000
    165       4.4943      0.00000
    166       4.6257      0.00000
    167       4.6971      0.00000
    168       4.8230      0.00000
    169       4.8403      0.00000
```

The mean potential at the atoms differs from the perfect cell's so that +0.201 eV is added to each, and the perfect cell's highest filled level, 2.071 eV, is taken away. The shares are from VASP's projections on the atoms.

| Band | Level (eV) | Filling | Atoms spanned | Largest shares |
|---|---|---|---|---|
| 158 | 0.78 | 1.00 | 4.6 | I38 36%, I46 27%, I20 8% |
| 159 | 0.81 | 1.00 | 8.6 | I45 24%, I38 17%, I46 9% |
| 160 | 0.91 | 1.00 | 6.6 | I45 32%, I46 14%, I47 14% |
| 161 | 0.96 | 1.00 | 10.6 | I38 19%, I47 12%, I45 12% |
| 162 | 1.12 | 1.00 | 6 | I47 34%, I46 16%, I25 10% |
| 163 | 1.15 | 1.00 | 3.9 | I45 38%, I38 32%, I47 5% |
| 164 | 2.51 | 0.00 | 6.6 | Te15 26%, Te13 20%, I41 13% |

VASP's potentials at the atoms were these, in eV.

```
       1 -43.3374       2 -43.2848       3 -43.2687       4 -43.2987       5 -41.8409
       6 -43.3426       7 -43.2684       8 -43.3227       9 -43.2417      10 -43.3645
      11 -41.9485      12 -43.2684      13 -97.7397      14 -97.4058      15 -98.1066
      16 -98.2972      17 -98.3139      18 -97.2820      19 -98.2913      20 -97.4531
      21 -97.2624      22 -97.5710      23 -97.0604      24 -98.2516      25 -96.6025
      26 -97.7813      27 -97.5573      28 -98.3116      29 -97.3100      30 -97.2630
      31 -98.2755      32 -98.2923      33 -98.2543      34 -98.3216      35 -98.2838
      36 -98.2024      37 -98.2290      38 -96.2894      39 -98.2808      40 -97.0331
      41 -97.4287      42 -97.0774      43 -97.3796      44 -98.2526      45 -95.8252
      46 -95.9839      47 -96.2451      48 -98.2382      49 -97.1476      50 -97.1603
      51 -98.2542      52 -98.2754      53 -98.2621      54 -98.2175      55 -98.2718
```

The point-charge model gives +2.765 eV for the images. Beyond 5.52 Å the 38 far atoms' potentials differ from the model's by +0.162 V, with a scatter of 0.333 V. So E_corr = 2.765 − (−4)(0.162) = +3.415 eV.

E_defect − E_perfect = −1129.2822 − (−1169.1306) = 39.848 eV.

With the second sampling of k the same atoms gave this.

```
   1 F= -.11293680E+04 E0= -.11293680E+04  d E =-.303194E-24
```

There the difference is −1129.3680 − (−1169.2427) = 39.875 eV. The error bar is √(0.026² + 1.331² + 0.001²), which is rounded to 1.33 eV.

Against the pure elements, with E_F = 0, E_f = 39.848 + (3.415) + (−25.246) + (−4)(1.764) = 10.96 ± 1.33 eV. It becomes 10.96 + (−0.65) = 10.31 eV when I-rich and 10.96 + (−0.02) = 10.94 eV when I-poor.

Another start ended at nearly the same energy, in 28 min of wall time on 16 CPU cores.

```
1 F= -.11292822E+04 E0= -.11292822E+04  d E =-.392130E-22
```

##### Its transition levels

Its lowest states cross where E_F = (3.30 − (1.61))/1 = 1.70 eV, from 0 to −1 and E_F = (5.28 − (3.30))/1 = 1.98 eV, from −1 to −2.

#### The Te interstitial, from void 8

##### Charge +4

VASP printed this energy after each step of the relaxation, in eV, and then these last iterations.

```
   1 F= -.12028039E+04 E0= -.12027902E+04  d E =-.273308E-01
   1 F= -.12032372E+04 E0= -.12032247E+04  d E =-.120324E+04
   2 F= -.12034435E+04 E0= -.12034350E+04  d E =-.120344E+04
   3 F= -.12036576E+04 E0= -.12036539E+04  d E =-.120366E+04
   4 F= -.12038691E+04 E0= -.12038691E+04  d E =-.120387E+04
   5 F= -.12039927E+04 E0= -.12039927E+04  d E =-.120399E+04
   6 F= -.12040319E+04 E0= -.12040319E+04  d E =-.120403E+04
   7 F= -.12042481E+04 E0= -.12042481E+04  d E =-.120425E+04
   8 F= -.12045167E+04 E0= -.12045167E+04  d E =-.120452E+04
   9 F= -.12046447E+04 E0= -.12046447E+04  d E =-.120464E+04
  10 F= -.12047275E+04 E0= -.12047275E+04  d E =-.120473E+04
  11 F= -.12047600E+04 E0= -.12047600E+04  d E =-.120476E+04
  12 F= -.12047663E+04 E0= -.12047663E+04  d E =-.120477E+04
  13 F= -.12047721E+04 E0= -.12047721E+04  d E =-.120477E+04
  14 F= -.12047727E+04 E0= -.12047727E+04  d E =-.120477E+04
  15 F= -.12047580E+04 E0= -.12047580E+04  d E =-.120476E+04
  16 F= -.12047674E+04 E0= -.12047674E+04  d E =-.120477E+04
  17 F= -.12047736E+04 E0= -.12047736E+04  d E =-.120477E+04
  18 F= -.12047762E+04 E0= -.12047762E+04  d E =-.120478E+04
   1 F= -.12047753E+04 E0= -.12047753E+04  d E =-.217912E-14

       N       E                     dE             d eps       ncg     rms          rms(c)
DAV:   1    -0.120505275920E+04   -0.12051E+04   -0.60202E+00   384   0.453E+00    0.603E+00
DAV:   2    -0.120484458364E+04    0.20818E+00   -0.58182E-01   360   0.179E+00    0.188E+00
DAV:   3    -0.120477838039E+04    0.66203E-01   -0.19818E-01   360   0.875E-01    0.925E-01
DAV:   4    -0.120477486733E+04    0.35131E-02   -0.83481E-02   372   0.497E-01    0.488E-01
DAV:   5    -0.120477522500E+04   -0.35767E-03   -0.97685E-03   404   0.178E-01    0.374E-01
DAV:   6    -0.120477527458E+04   -0.49577E-04   -0.79159E-04   344   0.576E-02
   1 F= -.12047753E+04 E0= -.12047753E+04  d E =-.217912E-14

  free  energy   TOTEN  =     -1204.77527458 eV
  energy  without entropy=    -1204.77527458  energy(sigma->0) =    -1204.77527458
```

At this charge every ion could keep its nominal one. It started from PET-MAD's structure, slightly shaken. In 20 steps F fell by 1.97 eV, E0 ended at −1204.7753 eV, and the largest force ended at 0.069 eV/Å. Its electrons are even in number, and this run had no unpaired spins. The relaxation and the second sampling of k took 19 min of wall time on 16 CPU cores.

Its atoms are Mg 1 to 12, Te 13 to 17 and I 18 to 57. These are the relaxed atoms nearest to the defect, and any others that moved far.

| Atom | From the defect (Å) | Offset x, y, z (Å) | Moved (Å) |
|---|---|---|---|
| Te17 (the defect's) | 0.00 | 0.00 0.00 0.00 |  |
| I51 | 2.82 | 1.22 −2.16 1.36 | 0.26 |
| I48 | 2.83 | 1.20 2.09 1.48 | 0.16 |
| I49 | 3.00 | −2.55 −0.01 1.59 | 0.18 |
| I53 | 3.00 | 2.29 0.07 −1.94 | 0.07 |
| I54 | 3.08 | −1.30 −2.03 −1.92 | 0.06 |
| I38 | 3.13 | −1.27 2.09 −1.95 | 0.11 |
| Mg9 | 3.91 | −0.11 0.04 −3.91 | 0.33 |
| Te15 | 4.21 | −1.35 1.93 3.49 | 0.21 |
| I25 | 4.99 | −2.46 −4.07 1.51 | 0.11 |
| I40 | 5.02 | −0.07 0.06 5.02 | 0.07 |
| I29 | 5.12 | 4.88 0.00 1.56 | 0.07 |
| I52 | 5.19 | −2.56 4.22 1.62 | 0.10 |
| I57 | 5.20 | 2.36 −4.20 −1.97 | 0.11 |
| Te16 | 5.91 | 2.42 −4.00 3.61 | 0.36 |
| Mg5 | 6.42 | 2.77 4.61 3.52 | 0.59 |
| I23 | 9.15 | 3.70 6.59 5.15 | 0.34 |

VASP's levels round the last filled one were these, in eV.

```
 k-point     1 :       0.2300    0.2280   -0.2500
  band No.  band energies     occupation
    160       2.0766      2.00000
    161       2.0976      2.00000
    162       2.1393      2.00000
    163       2.1962      2.00000
    164       2.2270      2.00000
    165       2.2991      2.00000
    166       3.0017      0.00000
    167       3.4481      0.00000
    168       3.6326      0.00000
    169       4.0164      0.00000
    170       4.2375      0.00000
    171       4.4726      0.00000
```

The mean potential at the atoms differs from the perfect cell's so that −0.145 eV is added to each, and the perfect cell's highest filled level, 2.071 eV, is taken away. The shares are from VASP's projections on the atoms.

| Band | Level (eV) | Filling | Atoms spanned | Largest shares |
|---|---|---|---|---|
| 165 | 0.08 | 1.00 | 10 | I20 24%, I31 12%, I23 9% |
| 166 | 0.79 | 0.00 | 6.8 | Te16 25%, I44 20%, Te17 18% |
| 167 | 1.23 | 0.00 | 5.1 | Te15 36%, I49 20%, I44 13% |
| 168 | 1.42 | 0.00 | 4.7 | Te17 36%, I49 20%, I53 18% |
| 169 | 1.80 | 0.00 | 4.8 | Te17 36%, I48 24%, I54 12% |
| 170 | 2.02 | 0.00 | 4.9 | Te15 34%, I47 24%, I48 13% |

VASP's potentials at the atoms were these, in eV.

```
       1 -41.9452       2 -42.0965       3 -41.9793       4 -41.9986       5 -42.0036
       6 -42.0396       7 -42.1340       8 -42.0618       9 -42.3425      10 -42.1071
      11 -42.0634      12 -42.1128      13 -98.0509      14 -98.0793      15 -98.6580
      16 -98.4939      17 -98.7959      18 -96.9686      19 -97.0438      20 -97.2986
      21 -97.1457      22 -97.3761      23 -97.2050      24 -97.2747      25 -97.2811
      26 -97.1060      27 -97.2158      28 -97.2946      29 -97.2723      30 -97.0654
      31 -97.3620      32 -97.2607      33 -97.1100      34 -97.0152      35 -97.2346
      36 -97.0693      37 -96.9759      38 -97.8249      39 -97.2344      40 -97.8524
      41 -97.1963      42 -97.8470      43 -97.5503      44 -98.6243      45 -97.3078
      46 -97.2294      47 -98.1441      48 -98.2624      49 -98.6364      50 -97.0996
      51 -98.0069      52 -97.5696      53 -98.0382      54 -97.8390      55 -97.0563
      56 -97.1719      57 -97.1436
```

The point-charge model gives +2.765 eV for the images. Beyond 5.52 Å the 41 far atoms' potentials differ from the model's by +0.008 V, with a scatter of 0.374 V. So E_corr = 2.765 − (+4)(0.008) = +2.733 eV.

E_defect − E_perfect = −1204.7753 − (−1169.1306) = −35.645 eV.

With the second sampling of k the same atoms gave this.

```
   1 F= -.12048782E+04 E0= -.12048782E+04  d E =-.313039E-24
```

There the difference is −1204.8782 − (−1169.2427) = −35.635 eV. The error bar is √(0.009² + 1.496² + 0.004²), which is rounded to 1.50 eV.

Against the pure elements, with E_F = 0, E_f = −35.645 + (2.733) − (−25.246) + (+4)(1.764) = −0.61 ± 1.50 eV. It becomes −0.61 − (−0.65) = 0.04 eV when I-rich and −0.61 − (−0.02) = −0.59 eV when I-poor.

##### Charge +3

VASP printed this energy after each step of the relaxation, in eV, and then these last iterations.

```
   1 F= -.12005140E+04 E0= -.12005109E+04  d E =-.606501E-02  mag=     0.9591
   1 F= -.12010356E+04 E0= -.12010354E+04  d E =-.120104E+04  mag=     0.9989
   2 F= -.12012514E+04 E0= -.12012514E+04  d E =-.120125E+04  mag=     0.9999
   3 F= -.12013856E+04 E0= -.12013856E+04  d E =-.120139E+04  mag=     0.9991
   4 F= -.12014621E+04 E0= -.12014621E+04  d E =-.120146E+04  mag=     1.0006
   5 F= -.12015125E+04 E0= -.12015125E+04  d E =-.120151E+04  mag=     1.0001
   6 F= -.12015351E+04 E0= -.12015351E+04  d E =-.120154E+04  mag=     0.9998
   7 F= -.12015523E+04 E0= -.12015523E+04  d E =-.120155E+04  mag=     0.9998
   8 F= -.12015697E+04 E0= -.12015697E+04  d E =-.120157E+04  mag=     1.0000
   9 F= -.12015867E+04 E0= -.12015867E+04  d E =-.120159E+04  mag=     1.0002
  10 F= -.12016220E+04 E0= -.12016220E+04  d E =-.120162E+04  mag=     0.9999
  11 F= -.12016791E+04 E0= -.12016791E+04  d E =-.120168E+04  mag=     0.9999
  12 F= -.12017009E+04 E0= -.12017009E+04  d E =-.120170E+04  mag=     0.9997
  13 F= -.12017197E+04 E0= -.12017197E+04  d E =-.120172E+04  mag=     1.0000
  14 F= -.12017369E+04 E0= -.12017369E+04  d E =-.120174E+04  mag=     1.0001
  15 F= -.12017440E+04 E0= -.12017440E+04  d E =-.120174E+04  mag=     1.0000
  16 F= -.12017474E+04 E0= -.12017474E+04  d E =-.120175E+04  mag=     1.0000
  17 F= -.12017491E+04 E0= -.12017491E+04  d E =-.120175E+04  mag=     1.0000
   1 F= -.12017499E+04 E0= -.12017499E+04  d E =-.359615E-13  mag=     1.0000

       N       E                     dE             d eps       ncg     rms          rms(c)
DAV:   1    -0.120183696286E+04   -0.12018E+04   -0.17614E+00   792   0.247E+00    0.320E+00
DAV:   2    -0.120177308426E+04    0.63879E-01   -0.19057E-01   720   0.979E-01    0.922E-01
DAV:   3    -0.120175157725E+04    0.21507E-01   -0.63838E-02   720   0.491E-01    0.488E-01
DAV:   4    -0.120174975714E+04    0.18201E-02   -0.27445E-02   760   0.299E-01    0.211E-01
DAV:   5    -0.120174990134E+04   -0.14419E-03   -0.41185E-03   800   0.114E-01    0.266E-01
DAV:   6    -0.120174985347E+04    0.47865E-04   -0.25200E-04   384   0.354E-02
   1 F= -.12017499E+04 E0= -.12017499E+04  d E =-.359615E-13  mag=     1.0000

  free  energy   TOTEN  =     -1201.74985347 eV
  energy  without entropy=    -1201.74985347  energy(sigma->0) =    -1201.74985347
```

It has 1 electron more than the nominal charges would give. It started from PET-MAD's structure, with the bonds round one or two ions bent to hold the extra charge, slightly shaken. In 19 steps F fell by 1.24 eV, E0 ended at −1201.7498 eV, and the largest force ended at 0.025 eV/Å. The cell's moment is 1.00 μB. The relaxation and the second sampling of k took 34 min of wall time on 16 CPU cores.

Its atoms are Mg 1 to 12, Te 13 to 17 and I 18 to 57. These are the relaxed atoms nearest to the defect, and any others that moved far or hold much spin, with the moments that VASP found in their spheres.

| Atom | From the defect (Å) | Offset x, y, z (Å) | Moved (Å) | Moment (μB) |
|---|---|---|---|---|
| Te17 (the defect's) | 0.00 | 0.00 0.00 0.00 |  | 0.34 |
| I51 | 2.79 | 1.52 −2.05 1.13 | 0.43 | 0.01 |
| I48 | 2.80 | 1.09 2.15 1.41 | 0.18 | −0.01 |
| I54 | 3.09 | −1.18 −2.00 −2.05 | 0.09 | 0.00 |
| I38 | 3.17 | −1.17 2.13 −2.04 | 0.15 | 0.00 |
| I53 | 3.36 | 2.50 0.15 −2.25 | 0.25 | 0.09 |
| I49 | 3.39 | −2.91 0.19 1.73 | 0.65 | 0.13 |
| Mg9 | 3.96 | 0.06 0.12 −3.96 | 0.29 | 0.00 |
| Te15 | 4.18 | −1.50 1.94 3.38 | 0.35 | 0.00 |
| I25 | 4.82 | −2.42 −3.89 1.50 | 0.13 | 0.00 |
| I40 | 4.89 | −0.14 0.09 4.88 | 0.12 | 0.00 |
| I29 | 5.08 | 4.87 0.15 1.44 | 0.03 | 0.00 |
| I33 | 5.24 | −4.83 0.12 −2.01 | 0.06 | 0.00 |
| I57 | 5.25 | 2.48 −4.11 −2.12 | 0.14 | 0.00 |
| Te16 | 5.80 | 2.42 −3.93 3.52 | 0.37 | 0.01 |
| Mg5 | 6.40 | 2.69 4.67 3.45 | 0.50 | 0.00 |
| I23 | 9.14 | 3.68 6.65 5.06 | 0.30 | 0.00 |

VASP's levels round the last filled one were these, in eV.

```
 spin component 1
 k-point     1 :       0.2300    0.2280   -0.2500
  band No.  band energies     occupation
    161       2.0644      1.00000
    162       2.1030      1.00000
    163       2.1414      1.00000
    164       2.1712      1.00000
    165       2.2360      1.00000
    166       2.6687      1.00000
    167       3.2335      0.00000
    168       3.9544      0.00000
    169       4.1076      0.00000
    170       4.2564      0.00000
    171       4.4321      0.00000
    172       4.4693      0.00000
 spin component 2
 k-point     1 :       0.2300    0.2280   -0.2500
  band No.  band energies     occupation
    160       2.0501      1.00000
    161       2.0726      1.00000
    162       2.1106      1.00000
    163       2.1541      1.00000
    164       2.1774      1.00000
    165       2.2397      1.00000
    166       3.2093      0.00000
    167       3.4045      0.00000
    168       4.0236      0.00000
    169       4.1812      0.00000
    170       4.3660      0.00000
    171       4.4466      0.00000
```

The mean potential at the atoms differs from the perfect cell's so that −0.161 eV is added to each, and the perfect cell's highest filled level, 2.071 eV, is taken away. The shares are from VASP's projections on the atoms.

| Spin | Band | Level (eV) | Filling | Atoms spanned | Largest shares |
|---|---|---|---|---|---|
| up | 166 | 0.44 | 1.00 | 5.9 | Te17 33%, I49 19%, I53 14% |
| up | 167 | 1.00 | 0.00 | 6.1 | Te16 27%, I44 20%, Te17 18% |
| up | 168 | 1.72 | 0.00 | 6 | Te15 30%, I49 22%, Te17 12% |
| up | 169 | 1.88 | 0.00 | 4.1 | Te15 39%, I47 27%, I48 12% |
| up | 170 | 2.02 | 0.00 | 6.9 | Te17 28%, I48 19%, Te15 11% |
| down | 165 | 0.01 | 1.00 | 12.7 | I20 20%, I31 11%, I29 7% |
| down | 166 | 0.98 | 0.00 | 7.5 | Te17 24%, Te16 18%, I44 15% |
| down | 167 | 1.17 | 0.00 | 6.2 | Te17 35%, Te16 12%, I51 9% |
| down | 168 | 1.79 | 0.00 | 5.2 | Te15 33%, I49 26%, I44 7% |
| down | 169 | 1.95 | 0.00 | 4.7 | Te15 36%, I47 25%, I48 12% |

VASP's potentials at the atoms were these, in eV.

```
       1 -41.9831       2 -42.1235       3 -42.0195       4 -42.0200       5 -42.0823
       6 -42.0738       7 -42.1361       8 -42.0239       9 -42.2761      10 -42.1287
      11 -42.1212      12 -42.0587      13 -98.1139      14 -98.1692      15 -98.4918
      16 -98.4544      17 -97.9535      18 -96.9914      19 -97.0677      20 -97.3387
      21 -97.1395      22 -97.4499      23 -97.3048      24 -97.3847      25 -97.3288
      26 -97.1052      27 -97.2501      28 -97.3670      29 -97.3572      30 -97.0879
      31 -97.4625      32 -97.3429      33 -97.1283      34 -97.0296      35 -97.2401
      36 -97.0949      37 -97.0138      38 -97.6816      39 -97.2120      40 -97.7498
      41 -97.0817      42 -97.7769      43 -97.5984      44 -98.3701      45 -97.3443
      46 -97.2004      47 -97.9774      48 -98.1844      49 -98.2219      50 -97.0893
      51 -98.0965      52 -97.5512      53 -97.4784      54 -97.7388      55 -97.0585
      56 -97.1620      57 -97.1337
```

The point-charge model gives +1.555 eV for the images. Beyond 5.52 Å the 41 far atoms' potentials differ from the model's by −0.040 V, with a scatter of 0.299 V. So E_corr = 1.555 − (+3)(−0.040) = +1.676 eV.

E_defect − E_perfect = −1201.7498 − (−1169.1306) = −32.619 eV.

With the second sampling of k the same atoms gave this.

```
   1 F= -.12018463E+04 E0= -.12018463E+04  d E =-.607182E-13  mag=     1.0000
```

There the difference is −1201.8463 − (−1169.2427) = −32.604 eV. The error bar is √(0.016² + 0.896² + 0.001²), which is rounded to 0.90 eV.

Against the pure elements, with E_F = 0, E_f = −32.619 + (1.676) − (−25.246) + (+3)(1.764) = −0.41 ± 0.90 eV. It becomes −0.41 − (−0.65) = 0.24 eV when I-rich and −0.41 − (−0.02) = −0.39 eV when I-poor.

Another start, from the atoms of charge +2, ended at nearly the same energy, in 10 min of wall time on 60 CPU cores.

```
1 F= -.12017491E+04 E0= -.12017491E+04  d E =-.829707E-13  mag=     1.0000
```

##### Charge +2, from the atoms of charge +3

VASP printed this energy after each step of the relaxation, in eV, and then these last iterations.

```
   1 F= -.11984500E+04 E0= -.11984500E+04  d E =-.422634E-14
   1 F= -.11986496E+04 E0= -.11986496E+04  d E =-.119865E+04
   2 F= -.11987094E+04 E0= -.11987094E+04  d E =-.119871E+04
   3 F= -.11987339E+04 E0= -.11987339E+04  d E =-.119873E+04
   4 F= -.11987481E+04 E0= -.11987481E+04  d E =-.119875E+04
   5 F= -.11987582E+04 E0= -.11987582E+04  d E =-.119876E+04
   6 F= -.11987680E+04 E0= -.11987680E+04  d E =-.119877E+04
   7 F= -.11987819E+04 E0= -.11987819E+04  d E =-.119878E+04
   8 F= -.11987951E+04 E0= -.11987951E+04  d E =-.119880E+04
   9 F= -.11988161E+04 E0= -.11988161E+04  d E =-.119882E+04
  10 F= -.11988461E+04 E0= -.11988461E+04  d E =-.119885E+04
  11 F= -.11988935E+04 E0= -.11988935E+04  d E =-.119889E+04
  12 F= -.11989309E+04 E0= -.11989309E+04  d E =-.119893E+04
  13 F= -.11990150E+04 E0= -.11990150E+04  d E =-.119902E+04
  14 F= -.11990694E+04 E0= -.11990694E+04  d E =-.119907E+04
  15 F= -.11991063E+04 E0= -.11991063E+04  d E =-.119911E+04
  16 F= -.11991444E+04 E0= -.11991444E+04  d E =-.119914E+04
  17 F= -.11991696E+04 E0= -.11991696E+04  d E =-.119917E+04
  18 F= -.11991851E+04 E0= -.11991851E+04  d E =-.119919E+04
  19 F= -.11991984E+04 E0= -.11991984E+04  d E =-.119920E+04
  20 F= -.11992069E+04 E0= -.11992069E+04  d E =-.119921E+04
  21 F= -.11992108E+04 E0= -.11992108E+04  d E =-.119921E+04
  22 F= -.11992129E+04 E0= -.11992129E+04  d E =-.119921E+04
   1 F= -.11992141E+04 E0= -.11992141E+04  d E =-.406831E-11

       N       E                     dE             d eps       ncg     rms          rms(c)
DAV:   1    -0.119921412611E+04   -0.11992E+04   -0.70289E-05   180   0.213E-02    0.119E-02
DAV:   2    -0.119921412461E+04    0.15054E-05   -0.11338E-05   180   0.102E-02    0.151E-02
DAV:   3    -0.119921412484E+04   -0.23431E-06   -0.33038E-06   180   0.495E-03    0.195E-02
DAV:   4    -0.119921412456E+04    0.27667E-06   -0.78371E-07   180   0.263E-03
   1 F= -.11992141E+04 E0= -.11992141E+04  d E =-.406831E-11

  free  energy   TOTEN  =     -1199.21412456 eV
  energy  without entropy=    -1199.21412456  energy(sigma->0) =    -1199.21412456
```

It has 2 electrons more than the nominal charges would give. It started from an earlier relaxed structure of charge +3, whose atoms had ended in other places. In 24 steps F fell by 0.76 eV, E0 ended at −1199.2141 eV, and the largest force ended at 0.040 eV/Å. Its electrons are even in number, and this run had no unpaired spins. The relaxation and the second sampling of k took 61 min of wall time on 16 CPU cores.

Its atoms are Mg 1 to 12, Te 13 to 17 and I 18 to 57. These are the relaxed atoms nearest to the defect, and any others that moved far.

| Atom | From the defect (Å) | Offset x, y, z (Å) | Moved (Å) |
|---|---|---|---|
| Te17 (the defect's) | 0.00 | 0.00 0.00 0.00 |  |
| I51 | 2.86 | 2.56 −1.20 −0.41 | 0.93 |
| I48 | 2.91 | 1.32 2.59 −0.02 | 0.72 |
| I49 | 2.94 | −2.53 1.46 0.27 | 0.83 |
| I25 | 3.20 | −1.77 −2.67 −0.06 | 0.45 |
| I54 | 3.84 | −0.75 −1.10 −3.61 | 0.20 |
| Te15 | 3.89 | −0.94 3.14 2.10 | 0.46 |
| I40 | 3.94 | 0.16 1.24 3.74 | 0.38 |
| I43 | 4.36 | 0.58 −2.72 3.36 | 0.39 |
| I53 | 4.61 | 2.83 1.04 −3.49 | 0.10 |
| Te16 | 4.66 | 3.12 −2.87 1.92 | 0.29 |
| I38 | 4.76 | −0.78 3.12 −3.51 | 0.12 |
| I22 | 4.81 | −3.16 −0.81 3.53 | 0.16 |
| Mg11 | 5.15 | −0.72 −4.79 1.75 | 0.37 |
| I47 | 6.08 | −3.20 3.60 3.70 | 0.47 |
| I45 | 6.45 | 5.41 −3.52 0.09 | 0.44 |
| I28 | 6.61 | −5.54 3.61 0.03 | 0.41 |
| Mg5 | 6.63 | 3.21 5.44 2.01 | 0.43 |

VASP's levels round the last filled one were these, in eV.

```
 k-point     1 :       0.2300    0.2280   -0.2500
  band No.  band energies     occupation
    161       2.0396      2.00000
    162       2.0598      2.00000
    163       2.1406      2.00000
    164       2.1879      2.00000
    165       2.2165      2.00000
    166       2.5924      2.00000
    167       3.7218      0.00000
    168       3.8746      0.00000
    169       3.9747      0.00000
    170       4.2163      0.00000
    171       4.2832      0.00000
    172       4.3043      0.00000
```

The mean potential at the atoms differs from the perfect cell's so that −0.181 eV is added to each, and the perfect cell's highest filled level, 2.071 eV, is taken away. The shares are from VASP's projections on the atoms.

| Band | Level (eV) | Filling | Atoms spanned | Largest shares |
|---|---|---|---|---|
| 166 | 0.34 | 1.00 | 4.2 | Te17 46%, I54 11%, I40 6% |
| 167 | 1.47 | 0.00 | 6 | Te15 32%, I49 18%, I44 14% |
| 168 | 1.62 | 0.00 | 10.7 | Te16 19%, Te14 12%, I44 10% |
| 169 | 1.72 | 0.00 | 10.4 | Te14 17%, Te16 14%, I23 12% |
| 170 | 1.96 | 0.00 | 6.7 | Te15 28%, I47 19%, Te14 12% |
| 171 | 2.03 | 0.00 | 6.6 | Te16 31%, I43 15%, I45 14% |
| 172 | 2.05 | 0.00 | 12.3 | Te13 19%, I28 9%, I27 9% |

VASP's potentials at the atoms were these, in eV.

```
       1 -41.9280       2 -41.9288       3 -41.9694       4 -41.9799       5 -42.3130
       6 -41.9086       7 -41.9464       8 -41.9899       9 -41.9549      10 -41.9122
      11 -42.3634      12 -41.9441      13 -98.2754      14 -98.4312      15 -98.5249
      16 -98.3933      17 -96.9264      18 -96.9560      19 -96.9930      20 -97.5095
      21 -96.9468      22 -97.7278      23 -97.8820      24 -97.5210      25 -97.8403
      26 -97.0398      27 -97.4531      28 -97.5577      29 -97.5659      30 -96.9683
      31 -97.6577      32 -97.5352      33 -96.9889      34 -97.0000      35 -97.0001
      36 -96.9212      37 -96.9580      38 -96.9716      39 -97.0748      40 -97.8247
      41 -96.9934      42 -97.7402      43 -97.6646      44 -98.1625      45 -97.6344
      46 -97.0220      47 -97.9791      48 -97.9970      49 -98.2707      50 -97.0037
      51 -98.4342      52 -97.6981      53 -97.1224      54 -97.0055      55 -96.9857
      56 -96.9901      57 -96.9871
```

The point-charge model gives +0.691 eV for the images. Beyond 5.52 Å the 40 far atoms' potentials differ from the model's by −0.149 V, with a scatter of 0.266 V. So E_corr = 0.691 − (+2)(−0.149) = +0.990 eV.

E_defect − E_perfect = −1199.2141 − (−1169.1306) = −30.084 eV.

With the second sampling of k the same atoms gave this.

```
   1 F= -.11992762E+04 E0= -.11992762E+04  d E =-.316189E-23
```

There the difference is −1199.2762 − (−1169.2427) = −30.033 eV. The error bar is √(0.050² + 0.532² + 0.001²), which is rounded to 0.54 eV.

Against the pure elements, with E_F = 0, E_f = −30.084 + (0.990) − (−25.246) + (+2)(1.764) = −0.32 ± 0.54 eV. It becomes −0.32 − (−0.65) = 0.33 eV when I-rich and −0.32 − (−0.02) = −0.30 eV when I-poor.

##### Charge +2, another start

VASP printed this energy after each step of the relaxation, in eV, and then these last iterations.

```
   1 F= -.11984031E+04 E0= -.11984031E+04  d E =-.575121E-17
   1 F= -.11988035E+04 E0= -.11988035E+04  d E =-.119880E+04
   2 F= -.11989376E+04 E0= -.11989376E+04  d E =-.119894E+04
   3 F= -.11989985E+04 E0= -.11989985E+04  d E =-.119900E+04
   4 F= -.11990269E+04 E0= -.11990269E+04  d E =-.119903E+04
   5 F= -.11990392E+04 E0= -.11990392E+04  d E =-.119904E+04
   6 F= -.11990479E+04 E0= -.11990479E+04  d E =-.119905E+04
   7 F= -.11990524E+04 E0= -.11990524E+04  d E =-.119905E+04
   8 F= -.11990556E+04 E0= -.11990556E+04  d E =-.119906E+04
   9 F= -.11990576E+04 E0= -.11990576E+04  d E =-.119906E+04
   1 F= -.11990591E+04 E0= -.11990591E+04  d E =-.795098E-14

       N       E                     dE             d eps       ncg     rms          rms(c)
DAV:   1    -0.119916842776E+04   -0.11992E+04   -0.26755E+00   384   0.299E+00    0.393E+00
DAV:   2    -0.119908941563E+04    0.79012E-01   -0.23243E-01   360   0.107E+00    0.117E+00
DAV:   3    -0.119905955933E+04    0.29856E-01   -0.86283E-02   360   0.561E-01    0.451E-01
DAV:   4    -0.119905881622E+04    0.74310E-03   -0.33782E-02   372   0.309E-01    0.270E-01
DAV:   5    -0.119905907575E+04   -0.25953E-03   -0.29706E-03   372   0.977E-02    0.289E-01
DAV:   6    -0.119905910430E+04   -0.28552E-04   -0.26159E-04   216   0.344E-02
   1 F= -.11990591E+04 E0= -.11990591E+04  d E =-.795098E-14

  free  energy   TOTEN  =     -1199.05910430 eV
  energy  without entropy=    -1199.05910430  energy(sigma->0) =    -1199.05910430
```

It has 2 electrons more than the nominal charges would give. It started from PET-MAD's structure, slightly shaken. In 11 steps F fell by 0.66 eV, E0 ended at −1199.0591 eV, and the largest force ended at 0.025 eV/Å. Its electrons are even in number, and this run had no unpaired spins. The relaxation and the second sampling of k took 21 min of wall time on 16 CPU cores.

Its atoms are Mg 1 to 12, Te 13 to 17 and I 18 to 57. These are the relaxed atoms nearest to the defect, and any others that moved far.

| Atom | From the defect (Å) | Offset x, y, z (Å) | Moved (Å) |
|---|---|---|---|
| Te17 (the defect's) | 0.00 | 0.00 0.00 0.00 |  |
| I48 | 2.71 | 1.94 1.87 0.29 | 0.97 |
| I51 | 2.79 | 1.17 −2.46 0.62 | 0.12 |
| Te15 | 3.08 | −1.56 1.09 2.41 | 0.42 |
| I49 | 3.39 | −3.20 −0.58 0.94 | 0.83 |
| I38 | 3.48 | −1.27 1.72 −2.75 | 0.03 |
| I53 | 3.74 | 2.35 −0.40 −2.88 | 0.14 |
| I54 | 3.91 | −1.27 −2.47 −2.75 | 0.02 |
| I40 | 4.21 | −0.27 −0.57 4.16 | 0.20 |
| Mg9 | 4.51 | −0.08 −0.42 −4.49 | 0.09 |
| I52 | 4.63 | −2.60 3.76 0.76 | 0.05 |
| I29 | 5.04 | 4.95 −0.56 0.73 | 0.19 |
| I25 | 5.25 | −2.48 −4.55 0.83 | 0.06 |
| I50 | 5.36 | 2.35 3.85 −2.90 | 0.15 |
| Mg5 | 5.40 | 2.54 3.97 2.63 | 0.34 |
| Te16 | 5.80 | 2.40 −4.51 2.76 | 0.35 |

These pairs are much closer than any of their kind in the perfect crystal: Te–Te at 3.08 Å and I–I at 3.41 Å.

VASP's levels round the last filled one were these, in eV.

```
 k-point     1 :       0.2300    0.2280   -0.2500
  band No.  band energies     occupation
    161       2.0716      2.00000
    162       2.0824      2.00000
    163       2.1397      2.00000
    164       2.1719      2.00000
    165       2.2015      2.00000
    166       2.2880      2.00000
    167       3.1387      0.00000
    168       3.9191      0.00000
    169       4.1342      0.00000
    170       4.1991      0.00000
    171       4.3787      0.00000
    172       4.4055      0.00000
```

The mean potential at the atoms differs from the perfect cell's so that −0.186 eV is added to each, and the perfect cell's highest filled level, 2.071 eV, is taken away. The shares are from VASP's projections on the atoms.

| Band | Level (eV) | Filling | Atoms spanned | Largest shares |
|---|---|---|---|---|
| 166 | 0.03 | 1.00 | 15.5 | I49 14%, Te17 13%, I48 9% |
| 167 | 0.88 | 0.00 | 6.9 | Te16 22%, Te17 21%, I44 19% |
| 168 | 1.66 | 0.00 | 6.6 | Te15 31%, I49 18%, I40 9% |
| 169 | 1.88 | 0.00 | 10.2 | Te15 22%, I49 13%, Te17 12% |
| 170 | 1.94 | 0.00 | 8.3 | Te17 26%, I48 14%, Te14 11% |

VASP's potentials at the atoms were these, in eV.

```
       1 -41.9782       2 -42.0826       3 -42.0083       4 -41.9711       5 -42.2738
       6 -41.9944       7 -42.0795       8 -42.0263       9 -42.0750      10 -42.0245
      11 -42.1616      12 -41.9908      13 -98.2542      14 -98.2547      15 -98.3345
      16 -98.5180      17 -97.7225      18 -97.0048      19 -97.0611      20 -97.5279
      21 -97.0527      22 -97.5885      23 -97.3680      24 -97.5027      25 -97.3810
      26 -97.0674      27 -97.2984      28 -97.4316      29 -97.5136      30 -97.0372
      31 -97.5277      32 -97.6215      33 -97.0832      34 -97.0237      35 -97.1228
      36 -96.9830      37 -96.9901      38 -97.3728      39 -97.1123      40 -97.8775
      41 -97.0332      42 -97.8072      43 -97.5970      44 -98.3102      45 -97.4166
      46 -97.0590      47 -97.5866      48 -98.2313      49 -98.1564      50 -97.0842
      51 -98.2578      52 -97.5273      53 -97.1772      54 -97.1100      55 -97.0302
      56 -97.0656      57 -97.0501
```

The point-charge model gives +0.691 eV for the images. Beyond 5.52 Å the 42 far atoms' potentials differ from the model's by −0.125 V, with a scatter of 0.236 V. So E_corr = 0.691 − (+2)(−0.125) = +0.941 eV.

E_defect − E_perfect = −1199.0591 − (−1169.1306) = −29.929 eV.

With the second sampling of k the same atoms gave this.

```
   1 F= -.11991178E+04 E0= -.11991178E+04  d E =-.189426E-15
```

There the difference is −1199.1179 − (−1169.2427) = −29.875 eV. The error bar is √(0.053² + 0.471² + 0.001²), which is rounded to 0.48 eV.

Against the pure elements, with E_F = 0, E_f = −29.929 + (0.941) − (−25.246) + (+2)(1.764) = −0.21 ± 0.48 eV. It becomes −0.21 − (−0.65) = 0.43 eV when I-rich and −0.21 − (−0.02) = −0.20 eV when I-poor. The first start shown for this charge has a formation energy lower by 0.106 eV, and that one counts.

##### Its transition levels

Its lowest states cross where E_F = (−0.32 − (−0.61))/2 = 0.14 eV, from +4 to +2.

#### The Te-on-Mg antisite, on site Mg4

##### Charge +2

VASP printed this energy after each step of the relaxation, in eV, and then these last iterations.

```
   1 F= -.11924980E+04 E0= -.11924980E+04  d E =-.870050E-11
   1 F= -.11928002E+04 E0= -.11928002E+04  d E =-.119280E+04
   2 F= -.11928672E+04 E0= -.11928672E+04  d E =-.119287E+04
   3 F= -.11928717E+04 E0= -.11928717E+04  d E =-.119287E+04
   4 F= -.11928730E+04 E0= -.11928730E+04  d E =-.119287E+04
   1 F= -.11928735E+04 E0= -.11928735E+04  d E =-.253843E-18

       N       E                     dE             d eps       ncg     rms          rms(c)
DAV:   1    -0.119294687903E+04   -0.11929E+04   -0.11563E+00   400   0.208E+00    0.265E+00
DAV:   2    -0.119289159493E+04    0.55284E-01   -0.15510E-01   360   0.937E-01    0.813E-01
DAV:   3    -0.119287508526E+04    0.16510E-01   -0.53494E-02   376   0.479E-01    0.504E-01
DAV:   4    -0.119287388368E+04    0.12016E-02   -0.21160E-02   372   0.271E-01    0.216E-01
DAV:   5    -0.119287356565E+04    0.31803E-03   -0.34635E-03   420   0.119E-01    0.139E-01
DAV:   6    -0.119287352440E+04    0.41252E-04   -0.42758E-04   236   0.426E-02
   1 F= -.11928735E+04 E0= -.11928735E+04  d E =-.253843E-18

  free  energy   TOTEN  =     -1192.87352440 eV
  energy  without entropy=    -1192.87352440  energy(sigma->0) =    -1192.87352440
```

At this charge every ion could keep its nominal one. It started from the perfect crystal's positions, slightly shaken. In 6 steps F fell by 0.38 eV, E0 ended at −1192.8735 eV, and the largest force ended at 0.021 eV/Å. Its electrons are even in number, and this run had no unpaired spins. The relaxation and the second sampling of k took 9 min of wall time on 16 CPU cores.

Its atoms are Mg 1 to 11, Te 12 to 16 and I 17 to 56. These are the relaxed atoms nearest to the defect, and any others that moved far.

| Atom | From the defect (Å) | Offset x, y, z (Å) | Moved (Å) |
|---|---|---|---|
| Te14 (the defect's) | 0.00 | 0.00 0.00 0.00 | 0.00 |
| I24 | 2.97 | −1.18 2.08 −1.76 | 0.07 |
| I51 | 2.98 | 2.32 −0.01 −1.87 | 0.11 |
| I46 | 2.98 | 1.18 −2.09 1.76 | 0.06 |
| I27 | 2.98 | −1.19 −2.10 −1.74 | 0.06 |
| I23 | 2.98 | −2.31 0.01 1.88 | 0.10 |
| I42 | 2.98 | 1.20 2.10 1.75 | 0.05 |
| Te15 | 4.44 | 3.71 −2.44 −0.05 | 0.13 |
| Te12 | 4.44 | −3.72 −2.43 0.07 | 0.13 |
| Te13 | 4.44 | −3.71 2.44 0.06 | 0.13 |
| Te16 | 4.44 | 3.71 2.43 −0.06 | 0.13 |
| I50 | 5.22 | 2.51 4.22 −1.75 | 0.05 |
| I19 | 5.22 | −2.51 −4.22 1.77 | 0.05 |
| I48 | 5.24 | 2.53 −4.24 −1.76 | 0.06 |

VASP's levels round the last filled one were these, in eV.

```
 k-point     1 :       0.2300    0.2280   -0.2500
  band No.  band energies     occupation
    160       1.8867      2.00000
    161       1.9439      2.00000
    162       1.9544      2.00000
    163       2.0685      2.00000
    164       2.0767      2.00000
    165       2.1419      2.00000
    166       3.7761      0.00000
    167       3.9796      0.00000
    168       3.9988      0.00000
    169       4.0584      0.00000
    170       4.0921      0.00000
    171       4.1217      0.00000
```

The mean potential at the atoms differs from the perfect cell's so that −0.098 eV is added to each, and the perfect cell's highest filled level, 2.071 eV, is taken away. The shares are from VASP's projections on the atoms.

| Band | Level (eV) | Filling | Atoms spanned | Largest shares |
|---|---|---|---|---|
| 165 | −0.03 | 1.00 | 23.3 | I36 5%, I35 5%, I55 5% |
| 166 | 1.61 | 0.00 | 8.6 | Te14 25%, I51 14%, I23 13% |
| 167 | 1.81 | 0.00 | 11.8 | Te14 18%, Te13 12%, Te15 12% |
| 168 | 1.83 | 0.00 | 13.4 | Te14 17%, Te12 10%, Te16 10% |
| 169 | 1.89 | 0.00 | 11.8 | Te16 15%, Te12 15%, Te14 12% |
| 170 | 1.92 | 0.00 | 12.5 | Te14 16%, Te13 12%, Te15 11% |
| 171 | 1.95 | 0.00 | 14.9 | Te15 12%, Te13 11%, Te16 8% |

VASP's potentials at the atoms were these, in eV.

```
       1 -42.0194       2 -42.0598       3 -42.0417       4 -42.0543       5 -42.3789
       6 -42.0222       7 -42.0227       8 -42.0407       9 -42.0596      10 -42.0318
      11 -42.0192      12 -98.5291      13 -98.5329      14 -98.6909      15 -98.5316
      16 -98.5263      17 -97.0437      18 -97.0939      19 -97.7606      20 -97.0726
      21 -97.7452      22 -97.8701      23 -98.1925      24 -97.9686      25 -97.0767
      26 -97.8552      27 -97.9815      28 -97.8987      29 -97.0708      30 -97.8889
      31 -97.6158      32 -97.0973      33 -97.0899      34 -97.0751      35 -97.0440
      36 -97.0472      37 -97.0733      38 -97.0979      39 -97.8880      40 -97.0438
      41 -97.8986      42 -97.9754      43 -97.6167      44 -97.8438      45 -97.0695
      46 -97.9658      47 -97.8623      48 -97.7437      49 -97.0757      50 -97.7585
      51 -98.1965      52 -97.0949      53 -97.0731      54 -97.0907      55 -97.0467
      56 -97.0435
```

The point-charge model gives +0.691 eV for the images. Beyond 5.52 Å the 37 far atoms' potentials differ from the model's by −0.068 V, with a scatter of 0.213 V. So E_corr = 0.691 − (+2)(−0.068) = +0.827 eV.

E_defect − E_perfect = −1192.8735 − (−1169.1306) = −23.743 eV.

With the second sampling of k the same atoms gave this.

```
   1 F= -.11929974E+04 E0= -.11929974E+04  d E =-.558384E-22
```

There the difference is −1192.9975 − (−1169.2427) = −23.755 eV. The error bar is √(0.012² + 0.426² + 0.000²), which is rounded to 0.43 eV.

Against the pure elements, with E_F = 0, E_f = −23.743 + (0.827) + (−4.028) − (−25.246) + (+2)(1.764) = 1.83 ± 0.43 eV. It becomes 1.83 + (−3.65) − (−0.65) = −1.17 eV when I-rich and 1.83 + (−3.34) − (−0.02) = −1.49 eV when I-poor.

##### Charge +1

VASP printed this energy after each step of the relaxation, in eV, and then these last iterations.

```
   1 F= -.11890122E+04 E0= -.11890122E+04  d E =-.554326E-16  mag=     1.0000
   1 F= -.11891386E+04 E0= -.11891386E+04  d E =-.118914E+04  mag=     0.9999
   2 F= -.11892657E+04 E0= -.11892657E+04  d E =-.118927E+04  mag=     0.9997
   3 F= -.11891822E+04 E0= -.11891822E+04  d E =-.118918E+04  mag=     1.0002
   4 F= -.11893825E+04 E0= -.11893825E+04  d E =-.118938E+04  mag=     1.0000
   5 F= -.11894122E+04 E0= -.11894122E+04  d E =-.118941E+04  mag=     1.0000
   6 F= -.11894320E+04 E0= -.11894320E+04  d E =-.118943E+04  mag=     1.0001
   7 F= -.11894355E+04 E0= -.11894355E+04  d E =-.118944E+04  mag=     1.0001
   8 F= -.11894391E+04 E0= -.11894391E+04  d E =-.118944E+04  mag=     1.0000
   9 F= -.11894421E+04 E0= -.11894421E+04  d E =-.118944E+04  mag=     1.0000
  10 F= -.11894462E+04 E0= -.11894462E+04  d E =-.118945E+04  mag=     1.0000
   1 F= -.11894482E+04 E0= -.11894482E+04  d E =-.148495E-21  mag=     1.0000

       N       E                     dE             d eps       ncg     rms          rms(c)
...
DAV:   4    -0.118944962121E+04    0.82117E-02   -0.79296E-02   744   0.541E-01    0.406E-01
DAV:   5    -0.118944951578E+04    0.10543E-03   -0.18179E-02   752   0.247E-01    0.465E-01
DAV:   6    -0.118944913701E+04    0.37877E-03   -0.15550E-03   752   0.880E-02    0.297E-01
DAV:   7    -0.118944869236E+04    0.44465E-03   -0.24703E-04   408   0.511E-02    0.179E-01
DAV:   8    -0.118944813376E+04    0.55860E-03   -0.11538E-03   724   0.117E-01    0.143E-01
DAV:   9    -0.118944818484E+04   -0.51082E-04   -0.92435E-04   648   0.481E-02
   1 F= -.11894482E+04 E0= -.11894482E+04  d E =-.148495E-21  mag=     1.0000

  free  energy   TOTEN  =     -1189.44818484 eV
  energy  without entropy=    -1189.44818484  energy(sigma->0) =    -1189.44818484
```

It has 1 electron more than the nominal charges would give. It started from the perfect crystal's positions, with the bonds round one or two ions bent to hold the extra charge, slightly shaken. In 12 steps F fell by 0.44 eV, E0 ended at −1189.4482 eV, and the largest force ended at 0.027 eV/Å. The cell's moment is 1.00 μB. The relaxation and the second sampling of k took 21 min of wall time on 16 CPU cores.

Its atoms are Mg 1 to 11, Te 12 to 16 and I 17 to 56. These are the relaxed atoms nearest to the defect, and any others that moved far or hold much spin, with the moments that VASP found in their spheres.

| Atom | From the defect (Å) | Offset x, y, z (Å) | Moved (Å) | Moment (μB) |
|---|---|---|---|---|
| Te14 (the defect's) | 0.00 | 0.00 0.00 0.00 | 0.00 | 0.34 |
| I51 | 2.95 | 2.31 0.04 −1.83 | 0.08 | 0.00 |
| I23 | 2.95 | −2.31 −0.04 1.83 | 0.08 | 0.00 |
| I24 | 2.96 | −1.18 2.08 −1.74 | 0.04 | 0.01 |
| I46 | 2.96 | 1.18 −2.09 1.74 | 0.04 | 0.01 |
| I42 | 3.40 | 1.38 2.43 1.93 | 0.46 | 0.14 |
| I27 | 3.40 | −1.37 −2.44 −1.93 | 0.46 | 0.14 |
| Te13 | 4.39 | −3.69 2.38 0.06 | 0.10 | 0.00 |
| Te15 | 4.40 | 3.69 −2.38 −0.06 | 0.10 | 0.00 |
| Te12 | 4.41 | −3.65 −2.46 −0.09 | 0.15 | 0.00 |
| Te16 | 4.41 | 3.66 2.46 0.09 | 0.15 | 0.00 |
| I21 | 5.18 | −2.49 4.19 1.76 | 0.02 | 0.00 |
| I48 | 5.18 | 2.48 −4.20 −1.75 | 0.01 | 0.00 |
| I50 | 5.19 | 2.50 4.21 −1.72 | 0.05 | 0.00 |

VASP's levels round the last filled one were these, in eV.

```
 spin component 1
 k-point     1 :       0.2300    0.2280   -0.2500
  band No.  band energies     occupation
    161       1.9638      1.00000
    162       2.0332      1.00000
    163       2.0485      1.00000
    164       2.0738      1.00000
    165       2.1039      1.00000
    166       3.0149      1.00000
    167       4.0782      0.00000
    168       4.1565      0.00000
    169       4.2210      0.00000
    170       4.3264      0.00000
    171       4.3501      0.00000
    172       4.4202      0.00000
 spin component 2
 k-point     1 :       0.2300    0.2280   -0.2500
  band No.  band energies     occupation
    160       1.9680      1.00000
    161       1.9830      1.00000
    162       2.0557      1.00000
    163       2.0679      1.00000
    164       2.1012      1.00000
    165       2.1125      1.00000
    166       3.6966      0.00000
    167       4.1090      0.00000
    168       4.1734      0.00000
    169       4.2501      0.00000
    170       4.3592      0.00000
    171       4.3768      0.00000
```

The mean potential at the atoms differs from the perfect cell's so that −0.095 eV is added to each, and the perfect cell's highest filled level, 2.071 eV, is taken away. The shares are from VASP's projections on the atoms.

| Spin | Band | Level (eV) | Filling | Atoms spanned | Largest shares |
|---|---|---|---|---|---|
| up | 166 | 0.85 | 1.00 | 4.6 | Te14 37%, I42 20%, I27 20% |
| up | 167 | 1.91 | 0.00 | 10.5 | Te13 16%, Te15 15%, Te14 12% |
| up | 168 | 1.99 | 0.00 | 8.4 | Te15 21%, Te13 20%, I47 10% |
| up | 169 | 2.05 | 0.00 | 16.1 | Te16 10%, Te12 10%, Te15 9% |
| down | 165 | −0.05 | 1.00 | 25.4 | I26 8%, I44 7%, I41 7% |
| down | 166 | 1.53 | 0.00 | 4.2 | Te14 42%, I27 17%, I42 17% |
| down | 167 | 1.94 | 0.00 | 9.2 | Te13 19%, Te15 18%, I22 11% |
| down | 168 | 2.01 | 0.00 | 8.3 | Te15 21%, Te13 21%, I47 10% |

VASP's potentials at the atoms were these, in eV.

```
       1 -42.2032       2 -42.2297       3 -42.1953       4 -42.2203       5 -42.2216
       6 -42.1979       7 -42.1978       8 -42.1954       9 -42.2318      10 -42.2164
      11 -42.2021      12 -98.3292      13 -98.4555      14 -97.6858      15 -98.4551
      16 -98.3297      17 -97.1900      18 -97.2538      19 -97.5914      20 -97.2341
      21 -97.6557      22 -97.7667      23 -98.0338      24 -97.8783      25 -97.2260
      26 -97.3011      27 -97.4618      28 -97.7282      29 -97.2300      30 -97.7789
      31 -97.5640      32 -97.2699      33 -97.2146      34 -97.2468      35 -97.2108
      36 -97.2129      37 -97.2300      38 -97.2725      39 -97.7804      40 -97.1917
      41 -97.7326      42 -97.4612      43 -97.5620      44 -97.3041      45 -97.2332
      46 -97.8743      47 -97.7641      48 -97.6551      49 -97.2217      50 -97.5942
      51 -98.0353      52 -97.2500      53 -97.2463      54 -97.2211      55 -97.2127
      56 -97.2090
```

The point-charge model gives +0.173 eV for the images. Beyond 5.52 Å the 37 far atoms' potentials differ from the model's by −0.084 V, with a scatter of 0.123 V. So E_corr = 0.173 − (+1)(−0.084) = +0.256 eV.

E_defect − E_perfect = −1189.4482 − (−1169.1306) = −20.318 eV.

With the second sampling of k the same atoms gave this.

```
   1 F= -.11895207E+04 E0= -.11895207E+04  d E =-.112801E-16  mag=     0.9998
```

There the difference is −1189.5207 − (−1169.2427) = −20.278 eV. The error bar is √(0.040² + 0.123² + 0.002²), which is rounded to 0.13 eV.

Against the pure elements, with E_F = 0, E_f = −20.318 + (0.256) + (−4.028) − (−25.246) + (+1)(1.764) = 2.92 ± 0.13 eV. It becomes 2.92 + (−3.65) − (−0.65) = −0.08 eV when I-rich and 2.92 + (−3.34) − (−0.02) = −0.40 eV when I-poor.

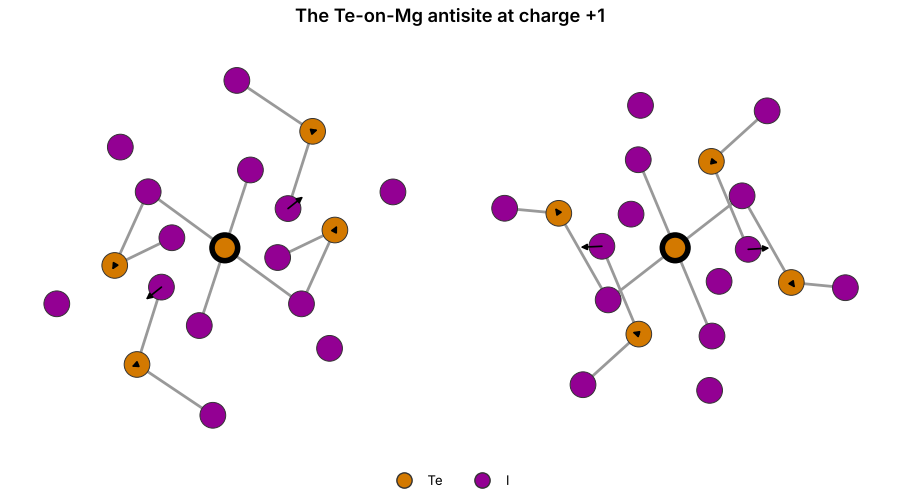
The relaxed atoms within 5.3 Å of the Te-on-Mg antisite at charge +1, in two views. The defect's own atom has a thick black ring. An arrow starts at an atom's new place and shows the move that brought it there, 2 times enlarged, where that is over 0.1 Å.

##### Charge 0

VASP printed this energy after each step of the relaxation, in eV, and then these last iterations.

```
   1 F= -.11857970E+04 E0= -.11857970E+04  d E =-.552055E-14
   1 F= -.11860513E+04 E0= -.11860513E+04  d E =-.118605E+04
   2 F= -.11860993E+04 E0= -.11860993E+04  d E =-.118610E+04
   3 F= -.11861081E+04 E0= -.11861081E+04  d E =-.118611E+04
   4 F= -.11861129E+04 E0= -.11861129E+04  d E =-.118611E+04
   5 F= -.11861151E+04 E0= -.11861151E+04  d E =-.118612E+04
   1 F= -.11861159E+04 E0= -.11861159E+04  d E =-.218294E-23

       N       E                     dE             d eps       ncg     rms          rms(c)
...
DAV:   3    -0.118611967176E+04    0.54703E-01   -0.15021E-01   360   0.821E-01    0.831E-01
DAV:   4    -0.118611572924E+04    0.39425E-02   -0.73521E-02   372   0.509E-01    0.429E-01
DAV:   5    -0.118611630004E+04   -0.57079E-03   -0.13247E-02   372   0.204E-01    0.428E-01
DAV:   6    -0.118611613142E+04    0.16862E-03   -0.10700E-03   376   0.758E-02    0.263E-01
DAV:   7    -0.118611594064E+04    0.19077E-03   -0.44045E-04   308   0.532E-02    0.724E-02
DAV:   8    -0.118611592631E+04    0.14334E-04   -0.21264E-04   180   0.349E-02
   1 F= -.11861159E+04 E0= -.11861159E+04  d E =-.218294E-23

  free  energy   TOTEN  =     -1186.11592631 eV
  energy  without entropy=    -1186.11592631  energy(sigma->0) =    -1186.11592631
```

It has 2 electrons more than the nominal charges would give. It started from PET-MAD's structure, slightly shaken. In 7 steps F fell by 0.32 eV, E0 ended at −1186.1159 eV, and the largest force ended at 0.020 eV/Å. Its electrons are even in number, and this run had no unpaired spins. The relaxation and the second sampling of k took 10 min of wall time on 16 CPU cores.

Its atoms are Mg 1 to 11, Te 12 to 16 and I 17 to 56. These are the relaxed atoms nearest to the defect, and any others that moved far.

| Atom | From the defect (Å) | Offset x, y, z (Å) | Moved (Å) |
|---|---|---|---|
| Te14 (the defect's) | 0.00 | 0.00 0.00 0.00 | 0.01 |
| I42 | 2.93 | 1.27 2.08 1.63 | 0.10 |
| I27 | 2.93 | −1.27 −2.08 −1.63 | 0.09 |
| I46 | 2.93 | 1.27 −2.09 1.62 | 0.11 |
| I24 | 2.93 | −1.27 2.08 −1.63 | 0.11 |
| I23 | 3.63 | −2.95 0.02 2.12 | 0.75 |
| I51 | 3.63 | 2.96 −0.02 −2.11 | 0.75 |
| Te12 | 4.40 | −3.74 −2.32 0.19 | 0.22 |
| Te16 | 4.41 | 3.75 2.32 −0.18 | 0.22 |
| Te13 | 4.42 | −3.75 2.34 0.19 | 0.23 |
| Te15 | 4.43 | 3.75 −2.34 −0.18 | 0.23 |
| I19 | 5.17 | −2.50 −4.13 1.86 | 0.12 |
| I50 | 5.17 | 2.51 4.13 −1.85 | 0.12 |
| I29 | 5.19 | 0.03 0.01 −5.19 | 0.05 |

VASP's levels round the last filled one were these, in eV.

```
 k-point     1 :       0.2300    0.2280   -0.2500
  band No.  band energies     occupation
    161       2.0818      2.00000
    162       2.1370      2.00000
    163       2.1987      2.00000
    164       2.2439      2.00000
    165       2.2804      2.00000
    166       3.2746      2.00000
    167       4.2269      0.00000
    168       4.2874      0.00000
    169       4.3106      0.00000
    170       4.4140      0.00000
    171       4.5835      0.00000
    172       4.6628      0.00000
```

The mean potential at the atoms differs from the perfect cell's so that −0.088 eV is added to each, and the perfect cell's highest filled level, 2.071 eV, is taken away. The shares are from VASP's projections on the atoms.

| Band | Level (eV) | Filling | Atoms spanned | Largest shares |
|---|---|---|---|---|
| 165 | 0.12 | 1.00 | 14 | I23 12%, I51 11%, I44 9% |
| 166 | 1.12 | 1.00 | 5 | Te14 38%, I23 16%, I51 16% |
| 167 | 2.07 | 0.00 | 14 | Te12 12%, Te16 12%, Te13 11% |

E_defect − E_perfect = −1186.1159 − (−1169.1306) = −16.985 eV.

With the second sampling of k the same atoms gave this.

```
   1 F= -.11861717E+04 E0= -.11861717E+04  d E =-.878490E-14
```

There the difference is −1186.1717 − (−1169.2427) = −16.929 eV. The error bar is √(0.056² + 0.002²), which is rounded to 0.06 eV.

Against the pure elements, with E_F = 0, E_f = −16.985 + (−4.028) − (−25.246) = 4.23 ± 0.06 eV. It becomes 4.23 + (−3.65) − (−0.65) = 1.23 eV when I-rich and 4.23 + (−3.34) − (−0.02) = 0.91 eV when I-poor.

##### Its transition levels

Its lowest states cross where E_F = (2.92 − (1.83))/1 = 1.09 eV, from +2 to +1 and E_F = (4.23 − (2.92))/1 = 1.31 eV, from +1 to 0.

#### The Te-on-I antisite, on site I6

##### Charge +1

VASP printed this energy after each step of the relaxation, in eV, and then these last iterations.

```
   1 F= -.11704945E+04 E0= -.11704840E+04  d E =-.211305E-01
   1 F= -.11705989E+04 E0= -.11705903E+04  d E =-.117060E+04
   2 F= -.11706322E+04 E0= -.11706273E+04  d E =-.117063E+04
   3 F= -.11706461E+04 E0= -.11706408E+04  d E =-.117065E+04
   4 F= -.11706537E+04 E0= -.11706490E+04  d E =-.117065E+04
   5 F= -.11706693E+04 E0= -.11706665E+04  d E =-.117067E+04
   6 F= -.11707406E+04 E0= -.11707406E+04  d E =-.117074E+04
   7 F= -.11709053E+04 E0= -.11709053E+04  d E =-.117091E+04
   8 F= -.11707752E+04 E0= -.11707752E+04  d E =-.117078E+04
   9 F= -.11711030E+04 E0= -.11711030E+04  d E =-.117110E+04
  10 F= -.11712144E+04 E0= -.11712144E+04  d E =-.117121E+04
  11 F= -.11713892E+04 E0= -.11713892E+04  d E =-.117139E+04
  12 F= -.11714554E+04 E0= -.11714554E+04  d E =-.117146E+04
  13 F= -.11714942E+04 E0= -.11714942E+04  d E =-.117149E+04
  14 F= -.11715052E+04 E0= -.11715052E+04  d E =-.117151E+04
  15 F= -.11715097E+04 E0= -.11715097E+04  d E =-.117151E+04
  16 F= -.11715127E+04 E0= -.11715127E+04  d E =-.117151E+04
  17 F= -.11715138E+04 E0= -.11715138E+04  d E =-.117151E+04
   1 F= -.11715144E+04 E0= -.11715144E+04  d E =-.197457E-24

       N       E                     dE             d eps       ncg     rms          rms(c)
DAV:   1    -0.117167049052E+04   -0.11717E+04   -0.34105E+00   392   0.341E+00    0.428E+00
DAV:   2    -0.117155934452E+04    0.11115E+00   -0.32326E-01   352   0.130E+00    0.126E+00
DAV:   3    -0.117151692543E+04    0.42419E-01   -0.11689E-01   352   0.684E-01    0.621E-01
DAV:   4    -0.117151403125E+04    0.28942E-02   -0.56993E-02   352   0.424E-01    0.306E-01
DAV:   5    -0.117151449953E+04   -0.46828E-03   -0.75804E-03   368   0.154E-01    0.382E-01
DAV:   6    -0.117151439508E+04    0.10445E-03   -0.61880E-04   328   0.541E-02
   1 F= -.11715144E+04 E0= -.11715144E+04  d E =-.197457E-24

  free  energy   TOTEN  =     -1171.51439508 eV
  energy  without entropy=    -1171.51439508  energy(sigma->0) =    -1171.51439508
```

It started from the perfect crystal's positions, slightly shaken. In 19 steps F fell by 1.02 eV, E0 ended at −1171.5144 eV, and the largest force ended at 0.022 eV/Å. Its electrons are even in number, and this run had no unpaired spins. The relaxation and the second sampling of k took 22 min of wall time on 16 CPU cores.

Its atoms are Mg 1 to 12, Te 13 to 17 and I 18 to 56. These are the relaxed atoms nearest to the defect, and any others that moved far.

| Atom | From the defect (Å) | Offset x, y, z (Å) | Moved (Å) |
|---|---|---|---|
| Te17 (the defect's) | 0.00 | 0.00 0.00 0.00 | 0.11 |
| Te16 | 2.84 | −1.20 2.06 −1.54 | 0.32 |
| Te15 | 2.87 | −1.07 −2.15 −1.56 | 0.43 |
| Mg5 | 3.07 | 2.48 0.02 −1.82 | 0.20 |
| I40 | 3.96 | 0.08 −3.96 0.19 | 0.46 |
| I42 | 4.03 | −0.14 4.02 0.07 | 0.13 |
| I26 | 4.10 | 2.27 −0.10 3.41 | 0.08 |
| I23 | 4.11 | 3.57 2.04 −0.09 | 0.08 |
| I27 | 4.15 | 3.57 −2.10 −0.09 | 0.10 |
| I47 | 4.16 | 1.19 −1.99 −3.45 | 0.20 |
| I44 | 4.17 | 1.11 2.08 −3.44 | 0.12 |
| I43 | 4.19 | −3.72 1.94 −0.04 | 0.05 |
| I41 | 4.22 | −1.32 1.98 3.48 | 0.04 |
| I46 | 4.27 | −3.64 −2.23 −0.07 | 0.08 |
| I48 | 6.22 | −1.79 −4.89 −3.39 | 0.86 |
| I50 | 6.47 | −2.92 4.52 −3.60 | 0.68 |

These pairs are much closer than any of their kind in the perfect crystal: I–I at 2.69 Å, Te–Te at 2.84 Å, Te–Te at 2.87 Å and Mg–Te at 3.07 Å.

VASP's levels round the last filled one were these, in eV.

```
 k-point     1 :       0.2300    0.2280   -0.2500
  band No.  band energies     occupation
    158       1.8902      2.00000
    159       1.9089      2.00000
    160       1.9572      2.00000
    161       1.9816      2.00000
    162       2.0227      2.00000
    163       2.0629      2.00000
    164       3.2155      0.00000
    165       3.8330      0.00000
    166       3.9763      0.00000
    167       4.2142      0.00000
    168       4.2523      0.00000
    169       4.2948      0.00000
```

The mean potential at the atoms differs from the perfect cell's so that −0.023 eV is added to each, and the perfect cell's highest filled level, 2.071 eV, is taken away. The shares are from VASP's projections on the atoms.

| Band | Level (eV) | Filling | Atoms spanned | Largest shares |
|---|---|---|---|---|
| 163 | −0.03 | 1.00 | 19.3 | I31 9%, I28 9%, I44 8% |
| 164 | 1.12 | 0.00 | 3.7 | I48 37%, I50 34%, Te17 10% |
| 165 | 1.74 | 0.00 | 6.8 | Te15 25%, Te17 21%, Te16 12% |
| 166 | 1.88 | 0.00 | 9.1 | Te16 18%, Te17 15%, Te15 12% |

VASP's potentials at the atoms were these, in eV.

```
       1 -42.2627       2 -42.2896       3 -42.3032       4 -42.2979       5 -42.2963
       6 -42.2716       7 -42.3198       8 -42.2937       9 -42.3009      10 -42.2591
      11 -42.2960      12 -42.2633      13 -98.4170      14 -98.4132      15 -98.4681
      16 -98.4820      17 -96.9760      18 -97.2694      19 -97.3198      20 -97.6652
      21 -97.2685      22 -97.6159      23 -97.4876      24 -97.6584      25 -97.5476
      26 -97.3799      27 -97.4970      28 -97.4616      29 -97.6248      30 -97.3027
      31 -97.6742      32 -97.6433      33 -97.3224      34 -97.3030      35 -97.3238
      36 -97.2505      37 -97.2833      38 -97.3080      39 -97.3233      40 -97.8881
      41 -97.3035      42 -97.9249      43 -97.6127      44 -97.4843      45 -97.2749
      46 -97.5960      47 -97.5893      48 -98.8063      49 -97.3219      50 -98.5945
      51 -97.8558      52 -97.3259      53 -97.2890      54 -97.3351      55 -97.3169
      56 -97.3033
```

The point-charge model gives +0.173 eV for the images. Beyond 5.52 Å the 39 far atoms' potentials differ from the model's by +0.012 V, with a scatter of 0.266 V. So E_corr = 0.173 − (+1)(0.012) = +0.161 eV.

E_defect − E_perfect = −1171.5144 − (−1169.1306) = −2.384 eV.

With the second sampling of k the same atoms gave this.

```
   1 F= -.11715970E+04 E0= -.11715970E+04  d E =-.552747E-22
```

There the difference is −1171.5970 − (−1169.2427) = −2.354 eV. The error bar is √(0.030² + 0.266² + 0.001²), which is rounded to 0.27 eV.

Against the pure elements, with E_F = 0, E_f = −2.384 + (0.161) − (−25.246) + (−24.341) + (+1)(1.764) = 0.45 ± 0.27 eV. It becomes 0.45 − (−0.65) + (0.00) = 1.10 eV when I-rich and 0.45 − (−0.02) + (−0.15) = 0.31 eV when I-poor.

##### Charge 0

VASP printed this energy after each step of the relaxation, in eV, and then these last iterations.

```
   1 F= -.11684979E+04 E0= -.11684979E+04  d E =-.188191E-06  mag=     1.0000
   1 F= -.11685404E+04 E0= -.11685404E+04  d E =-.116854E+04  mag=     1.0000
   2 F= -.11685598E+04 E0= -.11685598E+04  d E =-.116856E+04  mag=     1.0000
   3 F= -.11685844E+04 E0= -.11685844E+04  d E =-.116858E+04  mag=     1.0000
   4 F= -.11686532E+04 E0= -.11686532E+04  d E =-.116865E+04  mag=     1.0000
   5 F= -.11686161E+04 E0= -.11686161E+04  d E =-.116862E+04  mag=     1.0000
   6 F= -.11686993E+04 E0= -.11686993E+04  d E =-.116870E+04  mag=     1.0000
   7 F= -.11687127E+04 E0= -.11687127E+04  d E =-.116871E+04  mag=     1.0000
   8 F= -.11687527E+04 E0= -.11687527E+04  d E =-.116875E+04  mag=     1.0000
   9 F= -.11687612E+04 E0= -.11687612E+04  d E =-.116876E+04  mag=     1.0000
  10 F= -.11687658E+04 E0= -.11687658E+04  d E =-.116877E+04  mag=     1.0000
  11 F= -.11687669E+04 E0= -.11687669E+04  d E =-.116877E+04  mag=     1.0000
   1 F= -.11687673E+04 E0= -.11687673E+04  d E =-.882063E-16  mag=     1.0000

       N       E                     dE             d eps       ncg     rms          rms(c)
DAV:   1    -0.116880291925E+04   -0.11688E+04   -0.75126E-01   752   0.161E+00    0.216E+00
DAV:   2    -0.116877752987E+04    0.25389E-01   -0.77421E-02   704   0.622E-01    0.584E-01
DAV:   3    -0.116876802708E+04    0.95028E-02   -0.27315E-02   720   0.325E-01    0.306E-01
DAV:   4    -0.116876727818E+04    0.74889E-03   -0.11928E-02   720   0.202E-01    0.143E-01
DAV:   5    -0.116876736645E+04   -0.88272E-04   -0.19665E-03   720   0.795E-02    0.183E-01
DAV:   6    -0.116876733635E+04    0.30107E-04   -0.14855E-04   352   0.271E-02
   1 F= -.11687673E+04 E0= -.11687673E+04  d E =-.882063E-16  mag=     1.0000

  free  energy   TOTEN  =     -1168.76733635 eV
  energy  without entropy=    -1168.76733635  energy(sigma->0) =    -1168.76733635
```

It started from PET-MAD's structure, slightly shaken. In 13 steps F fell by 0.27 eV, E0 ended at −1168.7673 eV, and the largest force ended at 0.014 eV/Å. The cell's moment is 1.00 μB. The relaxation and the second sampling of k took 27 min of wall time on 16 CPU cores.

Its atoms are Mg 1 to 12, Te 13 to 17 and I 18 to 56. These are the relaxed atoms nearest to the defect, and any others that moved far or hold much spin, with the moments that VASP found in their spheres.

| Atom | From the defect (Å) | Offset x, y, z (Å) | Moved (Å) | Moment (μB) |
|---|---|---|---|---|
| Te17 (the defect's) | 0.00 | 0.00 0.00 0.00 | 0.13 | 0.06 |
| Te15 | 2.92 | −1.08 −2.21 −1.56 | 0.31 | 0.00 |
| Te16 | 2.93 | −1.23 2.13 −1.60 | 0.19 | 0.00 |
| Mg5 | 2.96 | 2.38 0.02 −1.75 | 0.11 | 0.00 |
| I42 | 4.04 | −0.13 4.04 0.07 | 0.09 | 0.00 |
| I40 | 4.05 | 0.03 −4.05 0.19 | 0.30 | 0.01 |
| I23 | 4.11 | 3.56 2.04 −0.03 | 0.05 | 0.00 |
| I27 | 4.15 | 3.57 −2.11 −0.03 | 0.06 | 0.00 |
| I47 | 4.15 | 1.22 −2.06 −3.40 | 0.12 | 0.00 |
| I44 | 4.17 | 1.13 2.08 −3.43 | 0.11 | 0.00 |
| I43 | 4.19 | −3.69 1.98 0.00 | 0.04 | 0.01 |
| I26 | 4.22 | 2.34 −0.07 3.51 | 0.04 | 0.00 |
| I46 | 4.23 | −3.63 −2.18 −0.01 | 0.04 | 0.00 |
| I41 | 4.27 | −1.26 2.00 3.56 | 0.02 | 0.00 |
| I48 | 6.05 | −1.89 −4.61 −3.43 | 0.58 | 0.30 |
| I50 | 6.09 | −2.69 4.27 −3.41 | 0.36 | 0.25 |

These pairs are much closer than any of their kind in the perfect crystal: Te–Te at 2.92 Å, Te–Te at 2.93 Å, Mg–Te at 2.96 Å and I–I at 3.21 Å.

VASP's levels round the last filled one were these, in eV.

```
 spin component 1
 k-point     1 :       0.2300    0.2280   -0.2500
  band No.  band energies     occupation
    159       1.9707      1.00000
    160       2.0071      1.00000
    161       2.0401      1.00000
    162       2.0817      1.00000
    163       2.1565      1.00000
    164       2.3781      1.00000
    165       4.1670      0.00000
    166       4.2225      0.00000
    167       4.2898      0.00000
    168       4.3306      0.00000
    169       4.4115      0.00000
    170       4.4737      0.00000
 spin component 2
 k-point     1 :       0.2300    0.2280   -0.2500
  band No.  band energies     occupation
    158       1.9675      1.00000
    159       2.0174      1.00000
    160       2.0434      1.00000
    161       2.0975      1.00000
    162       2.1250      1.00000
    163       2.2134      1.00000
    164       3.1613      0.00000
    165       4.1834      0.00000
    166       4.2565      0.00000
    167       4.2954      0.00000
    168       4.3363      0.00000
    169       4.4417      0.00000
```

The mean potential at the atoms differs from the perfect cell's so that −0.011 eV is added to each, and the perfect cell's highest filled level, 2.071 eV, is taken away. The shares are from VASP's projections on the atoms.

| Spin | Band | Level (eV) | Filling | Atoms spanned | Largest shares |
|---|---|---|---|---|---|
| up | 164 | 0.30 | 1.00 | 4.3 | I48 34%, I50 32%, Te17 10% |
| up | 165 | 2.09 | 0.00 | 10.5 | Te13 17%, Te16 16%, I42 11% |
| down | 163 | 0.13 | 1.00 | 10.5 | I50 22%, I48 15%, Te17 10% |
| down | 164 | 1.08 | 0.00 | 3.5 | I48 39%, I50 34%, Te17 10% |

E_defect − E_perfect = −1168.7673 − (−1169.1306) = 0.363 eV.

With the second sampling of k the same atoms gave this.

```
   1 F= -.11688565E+04 E0= -.11688565E+04  d E =-.609150E-16  mag=     1.0000
```

There the difference is −1168.8565 − (−1169.2427) = 0.386 eV. The error bar is √(0.023² + 0.000²), which is rounded to 0.03 eV.

Against the pure elements, with E_F = 0, E_f = 0.363 − (−25.246) + (−24.341) = 1.27 ± 0.03 eV. It becomes 1.27 − (−0.65) + (0.00) = 1.92 eV when I-rich and 1.27 − (−0.02) + (−0.15) = 1.13 eV when I-poor.

##### Charge −1

VASP printed this energy after each step of the relaxation, in eV, and then these last iterations.

```
   1 F= -.11656756E+04 E0= -.11656756E+04  d E =-.484976E-12
   1 F= -.11659509E+04 E0= -.11659509E+04  d E =-.116595E+04
   2 F= -.11659841E+04 E0= -.11659841E+04  d E =-.116598E+04
   3 F= -.11659905E+04 E0= -.11659905E+04  d E =-.116599E+04
   4 F= -.11659915E+04 E0= -.11659915E+04  d E =-.116599E+04
   1 F= -.11659919E+04 E0= -.11659919E+04  d E =-.261074E-13

       N       E                     dE             d eps       ncg     rms          rms(c)
DAV:   1    -0.116604644901E+04   -0.11660E+04   -0.11331E+00   384   0.200E+00    0.260E+00
DAV:   2    -0.116600606658E+04    0.40382E-01   -0.11482E-01   352   0.826E-01    0.762E-01
DAV:   3    -0.116599265790E+04    0.13409E-01   -0.42781E-02   360   0.412E-01    0.382E-01
DAV:   4    -0.116599190445E+04    0.75346E-03   -0.16765E-02   360   0.234E-01    0.186E-01
DAV:   5    -0.116599193358E+04   -0.29130E-04   -0.22749E-03   352   0.877E-02    0.171E-01
DAV:   6    -0.116599192315E+04    0.10429E-04   -0.17609E-04   216   0.270E-02
   1 F= -.11659919E+04 E0= -.11659919E+04  d E =-.261074E-13

  free  energy   TOTEN  =     -1165.99192315 eV
  energy  without entropy=    -1165.99192315  energy(sigma->0) =    -1165.99192315
```

It started from the perfect crystal's positions, slightly shaken. In 6 steps F fell by 0.32 eV, E0 ended at −1165.9919 eV, and the largest force ended at 0.019 eV/Å. Its electrons are even in number, and this run had no unpaired spins. The relaxation and the second sampling of k took 18 min of wall time on 16 CPU cores.

Its atoms are Mg 1 to 12, Te 13 to 17 and I 18 to 56. These are the relaxed atoms nearest to the defect, and any others that moved far.

| Atom | From the defect (Å) | Offset x, y, z (Å) | Moved (Å) |
|---|---|---|---|
| Te17 (the defect's) | 0.00 | 0.00 0.00 0.00 | 0.08 |
| Mg5 | 2.85 | 2.28 0.00 −1.72 | 0.07 |
| Te16 | 3.00 | −1.20 2.21 −1.64 | 0.18 |
| Te15 | 3.01 | −1.20 −2.22 −1.65 | 0.17 |
| I27 | 4.09 | 3.53 −2.08 −0.02 | 0.01 |
| I23 | 4.11 | 3.54 2.08 −0.03 | 0.01 |
| I42 | 4.13 | −0.10 4.13 0.06 | 0.09 |
| I40 | 4.14 | −0.09 −4.14 0.04 | 0.06 |
| I47 | 4.17 | 1.15 −2.08 −3.44 | 0.03 |
| I44 | 4.18 | 1.16 2.07 −3.44 | 0.03 |
| I46 | 4.22 | −3.69 −2.05 0.01 | 0.03 |
| I43 | 4.23 | −3.68 2.08 0.00 | 0.00 |
| I26 | 4.23 | 2.35 0.00 3.52 | 0.01 |
| I41 | 4.29 | −1.27 2.07 3.54 | 0.01 |

These pairs are much closer than any of their kind in the perfect crystal: Mg–Te at 2.85 Å, Te–Te at 3.00 Å and Te–Te at 3.01 Å.

VASP's levels round the last filled one were these, in eV.

```
 k-point     1 :       0.2300    0.2280   -0.2500
  band No.  band energies     occupation
    159       2.2858      2.00000
    160       2.3492      2.00000
    161       2.4123      2.00000
    162       2.4810      2.00000
    163       2.5735      2.00000
    164       2.6736      2.00000
    165       4.3238      0.00000
    166       4.3343      0.00000
    167       4.3669      0.00000
    168       4.3987      0.00000
    169       4.5132      0.00000
    170       4.5291      0.00000
```

The mean potential at the atoms differs from the perfect cell's so that +0.005 eV is added to each, and the perfect cell's highest filled level, 2.071 eV, is taken away. The shares are from VASP's projections on the atoms.

| Band | Level (eV) | Filling | Atoms spanned | Largest shares |
|---|---|---|---|---|
| 159 | 0.22 | 1.00 | 6.7 | I48 30%, Te17 20%, I50 10% |
| 160 | 0.28 | 1.00 | 8.6 | Te17 20%, I50 19%, I48 17% |
| 161 | 0.35 | 1.00 | 5.5 | I48 30%, I50 27%, Te17 9% |
| 162 | 0.42 | 1.00 | 5.6 | I50 37%, I48 12%, Te17 10% |
| 163 | 0.51 | 1.00 | 6.5 | I48 29%, Te17 18%, I50 17% |
| 164 | 0.61 | 1.00 | 5.5 | I48 28%, I50 26%, Te17 16% |
| 165 | 2.26 | 0.00 | 10 | Te13 19%, Te14 18%, I20 9% |

VASP's potentials at the atoms were these, in eV.

```
       1 -42.6558       2 -42.6627       3 -42.6598       4 -42.6622       5 -41.9720
       6 -42.6434       7 -42.6179       8 -42.6473       9 -42.6511      10 -42.6379
      11 -42.2259      12 -42.6302      13 -98.3851      14 -98.3908      15 -97.9507
      16 -97.9543      17 -95.2424      18 -97.6413      19 -97.6690      20 -97.6266
      21 -97.6326      22 -97.6399      23 -97.4014      24 -97.6480      25 -97.4035
      26 -97.6517      27 -97.4066      28 -97.4272      29 -97.6642      30 -97.6633
      31 -97.6295      32 -97.6439      33 -97.6516      34 -97.6663      35 -97.6468
      36 -97.6301      37 -97.6392      38 -97.6057      39 -97.6474      40 -97.3917
      41 -97.6126      42 -97.3851      43 -97.3018      44 -97.3368      45 -97.6348
      46 -97.2800      47 -97.3169      48 -96.4731      49 -97.6528      50 -96.4876
      51 -97.5994      52 -97.6338      53 -97.5989      54 -97.6520      55 -97.6093
      56 -97.5942
```

The point-charge model gives +0.173 eV for the images. Beyond 5.52 Å the 39 far atoms' potentials differ from the model's by −0.020 V, with a scatter of 0.277 V. So E_corr = 0.173 − (−1)(−0.020) = +0.153 eV.

E_defect − E_perfect = −1165.9919 − (−1169.1306) = 3.139 eV.

With the second sampling of k the same atoms gave this.

```
   1 F= -.11661041E+04 E0= -.11661041E+04  d E =-.116802E-23
```

There the difference is −1166.1041 − (−1169.2427) = 3.139 eV. The error bar is √(0.000² + 0.277² + 0.000²), which is rounded to 0.28 eV.

Against the pure elements, with E_F = 0, E_f = 3.139 + (0.153) − (−25.246) + (−24.341) + (−1)(1.764) = 2.43 ± 0.28 eV. It becomes 2.43 − (−0.65) + (0.00) = 3.08 eV when I-rich and 2.43 − (−0.02) + (−0.15) = 2.29 eV when I-poor.

##### Charge −2

VASP printed this energy after each step of the relaxation, in eV, and then these last iterations.

```
   1 F= -.11612889E+04 E0= -.11612867E+04  d E =-.438349E-02  mag=     1.0000
   1 F= -.11616804E+04 E0= -.11616804E+04  d E =-.116168E+04  mag=     0.9999
   2 F= -.11617751E+04 E0= -.11617751E+04  d E =-.116178E+04  mag=     1.0002
   3 F= -.11617996E+04 E0= -.11617996E+04  d E =-.116180E+04  mag=     1.0000
   4 F= -.11618187E+04 E0= -.11618187E+04  d E =-.116182E+04  mag=     0.9999
   5 F= -.11618491E+04 E0= -.11618491E+04  d E =-.116185E+04  mag=     1.0000
   6 F= -.11618038E+04 E0= -.11618038E+04  d E =-.116180E+04  mag=     1.0000
   7 F= -.11618880E+04 E0= -.11618880E+04  d E =-.116189E+04  mag=     1.0000
   8 F= -.11619047E+04 E0= -.11619047E+04  d E =-.116190E+04  mag=     1.0000
   9 F= -.11619167E+04 E0= -.11619167E+04  d E =-.116192E+04  mag=     1.0000
  10 F= -.11619288E+04 E0= -.11619288E+04  d E =-.116193E+04  mag=     1.0000
  11 F= -.11619306E+04 E0= -.11619306E+04  d E =-.116193E+04  mag=     1.0000
  12 F= -.11619451E+04 E0= -.11619451E+04  d E =-.116195E+04  mag=     1.0000
  13 F= -.11619556E+04 E0= -.11619556E+04  d E =-.116196E+04  mag=     1.0001
  14 F= -.11619250E+04 E0= -.11619250E+04  d E =-.116192E+04  mag=     0.9999
  15 F= -.11619753E+04 E0= -.11619753E+04  d E =-.116198E+04  mag=     1.0000
  16 F= -.11619683E+04 E0= -.11619683E+04  d E =-.116197E+04  mag=     1.0000
  17 F= -.11619940E+04 E0= -.11619940E+04  d E =-.116199E+04  mag=     1.0000
  18 F= -.11620082E+04 E0= -.11620082E+04  d E =-.116201E+04  mag=     1.0001
  19 F= -.11620183E+04 E0= -.11620183E+04  d E =-.116202E+04  mag=     1.0000
  20 F= -.11620340E+04 E0= -.11620340E+04  d E =-.116203E+04  mag=     1.0000
  21 F= -.11620381E+04 E0= -.11620381E+04  d E =-.116204E+04  mag=     1.0000
   1 F= -.11620397E+04 E0= -.11620397E+04  d E =-.388680E-19  mag=     1.0000

       N       E                     dE             d eps       ncg     rms          rms(c)
...
DAV:   3    -0.116204834362E+04    0.13764E+00   -0.33979E-01   760   0.108E+00    0.145E+00
DAV:   4    -0.116203841373E+04    0.99299E-02   -0.17582E-01   748   0.709E-01    0.591E-01
DAV:   5    -0.116204033097E+04   -0.19172E-02   -0.23623E-02   768   0.269E-01    0.708E-01
DAV:   6    -0.116204037002E+04   -0.39043E-04   -0.15496E-03   744   0.814E-02    0.427E-01
DAV:   7    -0.116203970404E+04    0.66597E-03   -0.21415E-03   736   0.955E-02    0.123E-01
DAV:   8    -0.116203972341E+04   -0.19363E-04   -0.59626E-04   656   0.490E-02
   1 F= -.11620397E+04 E0= -.11620397E+04  d E =-.388680E-19  mag=     1.0000

  free  energy   TOTEN  =     -1162.03972341 eV
  energy  without entropy=    -1162.03972341  energy(sigma->0) =    -1162.03972341
```

It started from the perfect crystal's positions, slightly shaken. In 23 steps F fell by 0.75 eV, E0 ended at −1162.0397 eV, and the largest force ended at 0.053 eV/Å. The cell's moment is 1.00 μB. The relaxation and the second sampling of k took 40 min of wall time on 16 CPU cores.

Its atoms are Mg 1 to 12, Te 13 to 17 and I 18 to 56. These are the relaxed atoms nearest to the defect, and any others that moved far or hold much spin, with the moments that VASP found in their spheres.

| Atom | From the defect (Å) | Offset x, y, z (Å) | Moved (Å) | Moment (μB) |
|---|---|---|---|---|
| Te17 (the defect's) | 0.00 | 0.00 0.00 0.00 | 0.13 | 0.00 |
| Mg5 | 2.86 | 2.37 −0.09 −1.60 | 0.16 | 0.00 |
| Te16 | 2.96 | −1.16 2.18 −1.65 | 0.19 | 0.01 |
| Te15 | 3.03 | −1.14 −2.26 −1.66 | 0.16 | 0.00 |
| I27 | 3.90 | 3.33 −2.01 0.22 | 0.38 | 0.13 |
| I44 | 4.13 | 1.24 2.02 −3.38 | 0.06 | 0.00 |
| I42 | 4.15 | −0.11 4.14 0.07 | 0.07 | 0.01 |
| I23 | 4.17 | 3.60 2.10 −0.02 | 0.05 | 0.00 |
| I43 | 4.19 | −3.67 2.01 −0.08 | 0.09 | 0.00 |
| I47 | 4.19 | 1.24 −2.13 −3.39 | 0.05 | 0.00 |
| I40 | 4.21 | −0.12 −4.21 0.04 | 0.05 | 0.00 |
| I46 | 4.23 | −3.67 −2.10 −0.05 | 0.04 | 0.00 |
| I41 | 4.27 | −1.21 2.05 3.54 | 0.02 | 0.00 |
| I55 | 4.27 | −1.20 −2.10 3.52 | 0.01 | 0.00 |
| Te13 | 6.74 | 6.00 −2.53 −1.73 | 0.14 | 0.34 |
| I28 | 7.14 | −5.79 −2.01 −3.65 | 0.34 | 0.14 |

These pairs are much closer than any of their kind in the perfect crystal: Mg–Te at 2.86 Å, Te–Te at 2.96 Å and Te–Te at 3.03 Å.

VASP's levels round the last filled one were these, in eV.

```
 spin component 1
 k-point     1 :       0.2300    0.2280   -0.2500
  band No.  band energies     occupation
    160       2.4405      1.00000
    161       2.5111      1.00000
    162       2.5695      1.00000
    163       2.6444      1.00000
    164       2.8301      1.00000
    165       3.6590      1.00000
    166       4.3940      0.00000
    167       4.4325      0.00000
    168       4.5566      0.00000
    169       4.5875      0.00000
    170       4.7017      0.00000
    171       4.7780      0.00000
 spin component 2
 k-point     1 :       0.2300    0.2280   -0.2500
  band No.  band energies     occupation
    159       2.4282      1.00000
    160       2.4627      1.00000
    161       2.5343      1.00000
    162       2.5878      1.00000
    163       2.6661      1.00000
    164       2.8579      1.00000
    165       4.3303      0.00000
    166       4.4076      0.00000
    167       4.4377      0.00000
    168       4.5684      0.00000
    169       4.6225      0.00000
    170       4.7156      0.00000
```

The mean potential at the atoms differs from the perfect cell's so that −0.006 eV is added to each, and the perfect cell's highest filled level, 2.071 eV, is taken away. The shares are from VASP's projections on the atoms.

| Spin | Band | Level (eV) | Filling | Atoms spanned | Largest shares |
|---|---|---|---|---|---|
| up | 160 | 0.36 | 1.00 | 7.1 | Te17 32%, I48 13%, I27 7% |
| up | 161 | 0.43 | 1.00 | 5.6 | I50 39%, I48 8%, Te17 7% |
| up | 162 | 0.49 | 1.00 | 9.1 | I50 24%, Te17 15%, I48 12% |
| up | 163 | 0.57 | 1.00 | 8.2 | I50 26%, Te17 15%, I48 13% |
| up | 164 | 0.75 | 1.00 | 5.4 | I48 31%, I50 25%, Te17 11% |
| up | 165 | 1.58 | 1.00 | 4.2 | Te13 38%, I27 21%, I28 21% |
| up | 166 | 2.32 | 0.00 | 6.6 | Te14 29%, Te15 16%, I22 14% |
| down | 159 | 0.35 | 1.00 | 7.6 | I27 28%, I48 13%, Te17 13% |
| down | 160 | 0.39 | 1.00 | 8.8 | Te17 22%, I27 20%, I48 8% |
| down | 161 | 0.46 | 1.00 | 5.3 | I50 41%, I48 8%, I51 5% |
| down | 162 | 0.51 | 1.00 | 9.9 | I50 19%, Te17 17%, I48 13% |
| down | 163 | 0.59 | 1.00 | 8.6 | I50 25%, Te17 14%, I48 12% |
| down | 164 | 0.78 | 1.00 | 5.9 | I48 29%, I50 23%, I28 12% |
| down | 165 | 2.25 | 0.00 | 5.7 | Te13 35%, I28 15%, I27 15% |

VASP's potentials at the atoms were these, in eV.

```
       1 -42.8287       2 -42.8370       3 -42.7946       4 -42.8368       5 -41.7747
       6 -42.7862       7 -42.8029       8 -42.8032       9 -42.8343      10 -42.7888
      11 -42.0412      12 -42.8169      13 -97.2528      14 -98.3219      15 -97.9383
      16 -97.8204      17 -95.2181      18 -97.7830      19 -97.8304      20 -97.4299
      21 -97.7957      22 -97.5170      23 -97.3315      24 -97.4820      25 -97.3458
      26 -97.7808      27 -96.4355      28 -96.4709      29 -97.4217      30 -97.7997
      31 -97.5237      32 -97.4626      33 -97.7701      34 -97.8028      35 -97.8145
      36 -97.7649      37 -97.7939      38 -97.7893      39 -97.8283      40 -97.3499
      41 -97.7874      42 -97.2503      43 -97.2323      44 -97.2196      45 -97.8153
      46 -97.2407      47 -97.2785      48 -96.4723      49 -97.8112      50 -96.3176
      51 -97.5796      52 -97.8019      53 -97.7577      54 -97.8072      55 -97.7904
      56 -97.7569
```

The point-charge model gives +0.691 eV for the images. Beyond 5.52 Å the 39 far atoms' potentials differ from the model's by −0.073 V, with a scatter of 0.414 V. So E_corr = 0.691 − (−2)(−0.073) = +0.546 eV.

E_defect − E_perfect = −1162.0397 − (−1169.1306) = 7.091 eV.

With the second sampling of k the same atoms gave this.

```
   1 F= -.11621451E+04 E0= -.11621451E+04  d E =-.222720E-14  mag=     1.0000
```

There the difference is −1162.1451 − (−1169.2427) = 7.098 eV. The error bar is √(0.007² + 0.827² + 0.004²), which is rounded to 0.83 eV.

Against the pure elements, with E_F = 0, E_f = 7.091 + (0.546) − (−25.246) + (−24.341) + (−2)(1.764) = 5.01 ± 0.83 eV. It becomes 5.01 − (−0.65) + (0.00) = 5.66 eV when I-rich and 5.01 − (−0.02) + (−0.15) = 4.88 eV when I-poor.

##### Charge −3

VASP printed this energy after each step of the relaxation, in eV, and then these last iterations.

```
   1 F= -.11565668E+04 E0= -.11565546E+04  d E =-.243388E-01
   1 F= -.11571265E+04 E0= -.11571174E+04  d E =-.115713E+04
   2 F= -.11573215E+04 E0= -.11573188E+04  d E =-.115732E+04
   3 F= -.11573889E+04 E0= -.11573889E+04  d E =-.115739E+04
   4 F= -.11574818E+04 E0= -.11574818E+04  d E =-.115748E+04
   5 F= -.11574293E+04 E0= -.11574290E+04  d E =-.115743E+04
   6 F= -.11575531E+04 E0= -.11575529E+04  d E =-.115755E+04
   7 F= -.11575672E+04 E0= -.11575671E+04  d E =-.115757E+04
   8 F= -.11575921E+04 E0= -.11575919E+04  d E =-.115759E+04
   9 F= -.11576371E+04 E0= -.11576370E+04  d E =-.115764E+04
  10 F= -.11576714E+04 E0= -.11576714E+04  d E =-.115767E+04
  11 F= -.11577395E+04 E0= -.11577395E+04  d E =-.115774E+04
  12 F= -.11578131E+04 E0= -.11578131E+04  d E =-.115781E+04
  13 F= -.11578336E+04 E0= -.11578336E+04  d E =-.115783E+04
  14 F= -.11579186E+04 E0= -.11579186E+04  d E =-.115792E+04
  15 F= -.11579374E+04 E0= -.11579374E+04  d E =-.115794E+04
  16 F= -.11579445E+04 E0= -.11579445E+04  d E =-.115794E+04
  17 F= -.11579479E+04 E0= -.11579479E+04  d E =-.115795E+04
  18 F= -.11579500E+04 E0= -.11579500E+04  d E =-.115795E+04
   1 F= -.11579479E+04 E0= -.11579479E+04  d E =-.338650E-20

       N       E                     dE             d eps       ncg     rms          rms(c)
...
DAV:   3    -0.115795430367E+04    0.90656E-01   -0.22792E-01   368   0.975E-01    0.110E+00
DAV:   4    -0.115794711823E+04    0.71854E-02   -0.12586E-01   384   0.641E-01    0.502E-01
DAV:   5    -0.115794845558E+04   -0.13373E-02   -0.19422E-02   376   0.249E-01    0.605E-01
DAV:   6    -0.115794828565E+04    0.16993E-03   -0.15144E-03   392   0.801E-02    0.382E-01
DAV:   7    -0.115794794504E+04    0.34061E-03   -0.91745E-04   376   0.671E-02    0.922E-02
DAV:   8    -0.115794794174E+04    0.33003E-05   -0.41113E-04   256   0.434E-02
   1 F= -.11579479E+04 E0= -.11579479E+04  d E =-.338650E-20

  free  energy   TOTEN  =     -1157.94794174 eV
  energy  without entropy=    -1157.94794174  energy(sigma->0) =    -1157.94794174
```

It started from the perfect crystal's positions, slightly shaken. In 20 steps F fell by 1.38 eV, E0 ended at −1157.9479 eV, and the largest force ended at 0.084 eV/Å. Its electrons are even in number, and this run had no unpaired spins. The relaxation and the second sampling of k took 21 min of wall time on 16 CPU cores.

Its atoms are Mg 1 to 12, Te 13 to 17 and I 18 to 56. These are the relaxed atoms nearest to the defect, and any others that moved far.

| Atom | From the defect (Å) | Offset x, y, z (Å) | Moved (Å) |
|---|---|---|---|
| Te17 (the defect's) | 0.00 | 0.00 0.00 0.00 | 0.14 |
| Mg5 | 2.88 | 2.43 −0.16 −1.53 | 0.26 |
| Te16 | 2.94 | −1.13 2.16 −1.64 | 0.22 |
| Te15 | 3.04 | −1.14 −2.27 −1.67 | 0.13 |
| I27 | 3.68 | 3.05 −2.00 0.43 | 0.74 |
| I44 | 4.09 | 1.29 1.98 −3.33 | 0.15 |
| I42 | 4.17 | −0.08 4.17 0.08 | 0.08 |
| I23 | 4.18 | 3.64 2.05 0.03 | 0.08 |
| I43 | 4.18 | −3.68 1.99 −0.11 | 0.13 |
| I47 | 4.20 | 1.30 −2.18 −3.34 | 0.15 |
| I51 | 4.25 | −2.39 0.03 −3.51 | 0.13 |
| I55 | 4.25 | −1.18 −2.09 3.51 | 0.01 |
| I46 | 4.27 | −3.71 −2.12 −0.13 | 0.14 |
| I40 | 4.29 | −0.21 −4.28 0.04 | 0.17 |
| I20 | 6.97 | 3.41 6.07 0.20 | 0.30 |
| I28 | 7.08 | −5.61 −1.89 −3.89 | 0.64 |

These pairs are much closer than any of their kind in the perfect crystal: Mg–Te at 2.88 Å, Te–Te at 2.94 Å and Te–Te at 3.04 Å.

VASP's levels round the last filled one were these, in eV.

```
 k-point     1 :       0.2300    0.2280   -0.2500
  band No.  band energies     occupation
    160       2.6492      2.00000
    161       2.6765      2.00000
    162       2.7690      2.00000
    163       2.8924      2.00000
    164       3.0704      2.00000
    165       3.9513      2.00000
    166       4.4085      0.00000
    167       4.4872      0.00000
    168       4.6214      0.00000
    169       4.6977      0.00000
    170       4.7584      0.00000
    171       4.8782      0.00000
```

The mean potential at the atoms differs from the perfect cell's so that −0.013 eV is added to each, and the perfect cell's highest filled level, 2.071 eV, is taken away. The shares are from VASP's projections on the atoms.

| Band | Level (eV) | Filling | Atoms spanned | Largest shares |
|---|---|---|---|---|
| 160 | 0.57 | 1.00 | 6.7 | I50 32%, I28 16%, I48 7% |
| 161 | 0.59 | 1.00 | 5 | I50 42%, I28 10%, I51 5% |
| 162 | 0.69 | 1.00 | 3.1 | I27 56%, I40 8%, I48 5% |
| 163 | 0.81 | 1.00 | 7.8 | I28 25%, I50 15%, I27 13% |
| 164 | 0.99 | 1.00 | 7.1 | I50 20%, I48 19%, I28 16% |
| 165 | 1.87 | 1.00 | 3.9 | Te13 45%, I28 15%, I27 14% |
| 166 | 2.32 | 0.00 | 6.9 | Te14 24%, Te15 22%, I22 12% |

VASP's potentials at the atoms were these, in eV.

```
       1 -42.9864       2 -43.0002       3 -42.9098       4 -42.9912       5 -41.6716
       6 -42.9022       7 -42.9615       8 -42.9348       9 -43.0017      10 -42.9027
      11 -41.9181      12 -42.9849      13 -96.0791      14 -98.2202      15 -97.9329
      16 -97.6109      17 -95.2327      18 -97.9213      19 -97.9660      20 -97.1662
      21 -97.9395      22 -97.3646      23 -97.2880      24 -97.3422      25 -97.3204
      26 -97.8921      27 -95.8894      28 -95.8694      29 -97.1041      30 -97.9240
      31 -97.4369      32 -97.3107      33 -97.8865      34 -97.9595      35 -97.9481
      36 -97.8878      37 -97.9517      38 -97.9552      39 -97.9818      40 -97.3009
      41 -97.9227      42 -97.0676      43 -97.1722      44 -97.1384      45 -97.9862
      46 -97.2282      47 -97.2679      48 -96.4725      49 -97.9642      50 -96.0965
      51 -97.5432      52 -97.9608      53 -97.9097      54 -97.9350      55 -97.9464
      56 -97.9103
```

Te13, 6.8 Å away, lies 2.4 V from the far atoms' median. So the alignment leaves out Te13, I20, I24, I29 and I32. I28, 7.1 Å away, lies 1.9 V from the far atoms' median. So the alignment leaves out I28. I50, 6.0 Å away, lies 1.7 V from the far atoms' median. So the alignment leaves out I50.

The point-charge model gives +1.555 eV for the images. Beyond 5.52 Å the 32 remaining far atoms' potentials differ from the model's by +0.071 V, with a scatter of 0.304 V. So E_corr = 1.555 − (−3)(0.071) = +1.770 eV.

E_defect − E_perfect = −1157.9479 − (−1169.1306) = 11.183 eV.

With the second sampling of k the same atoms gave this.

```
   1 F= -.11580535E+04 E0= -.11580535E+04  d E =-.713889E-11
```

There the difference is −1158.0535 − (−1169.2427) = 11.189 eV. The error bar is √(0.007² + 0.911² + 0.004²), which is rounded to 0.91 eV.

Against the pure elements, with E_F = 0, E_f = 11.183 + (1.770) − (−25.246) + (−24.341) + (−3)(1.764) = 8.56 ± 0.91 eV. It becomes 8.56 − (−0.65) + (0.00) = 9.22 eV when I-rich and 8.56 − (−0.02) + (−0.15) = 8.43 eV when I-poor.

##### Its transition levels

Its lowest states cross where E_F = (1.27 − (0.45))/1 = 0.82 eV, from +1 to 0, E_F = (2.43 − (1.27))/1 = 1.16 eV, from 0 to −1 and E_F = (5.01 − (2.43))/1 = 2.58 eV, from −1 to −2.

#### The I vacancy, on site I3

##### Charge +1

VASP printed this energy after each step of the relaxation, in eV, and then these last iterations.

```
   1 F= -.11461767E+04 E0= -.11461767E+04  d E =-.667301E-20
   1 F= -.11463646E+04 E0= -.11463646E+04  d E =-.114636E+04
   2 F= -.11464400E+04 E0= -.11464400E+04  d E =-.114644E+04
   3 F= -.11464623E+04 E0= -.11464623E+04  d E =-.114646E+04
   4 F= -.11464716E+04 E0= -.11464716E+04  d E =-.114647E+04
   5 F= -.11464756E+04 E0= -.11464756E+04  d E =-.114648E+04
   6 F= -.11464772E+04 E0= -.11464772E+04  d E =-.114648E+04
   7 F= -.11464776E+04 E0= -.11464776E+04  d E =-.114648E+04
   1 F= -.11464782E+04 E0= -.11464782E+04  d E =-.151507E-13

       N       E                     dE             d eps       ncg     rms          rms(c)
DAV:   1    -0.114651409579E+04   -0.11465E+04   -0.65078E-01   376   0.153E+00    0.202E+00
DAV:   2    -0.114648687169E+04    0.27224E-01   -0.73986E-02   344   0.640E-01    0.531E-01
DAV:   3    -0.114647856474E+04    0.83069E-02   -0.28761E-02   344   0.332E-01    0.296E-01
DAV:   4    -0.114647817979E+04    0.38495E-03   -0.10356E-02   348   0.183E-01    0.141E-01
DAV:   5    -0.114647819258E+04   -0.12790E-04   -0.12279E-03   344   0.634E-02    0.157E-01
DAV:   6    -0.114647816583E+04    0.26753E-04   -0.82795E-05   172   0.212E-02
   1 F= -.11464782E+04 E0= -.11464782E+04  d E =-.151507E-13

  free  energy   TOTEN  =     -1146.47816583 eV
  energy  without entropy=    -1146.47816583  energy(sigma->0) =    -1146.47816583
```

At this charge every ion could keep its nominal one. It started from the perfect crystal's positions, slightly shaken. In 9 steps F fell by 0.30 eV, E0 ended at −1146.4782 eV, and the largest force ended at 0.013 eV/Å. Its electrons are even in number, and this run had no unpaired spins. The relaxation and the second sampling of k took 20 min of wall time on 16 CPU cores.

Its atoms are Mg 1 to 12, Te 13 to 16 and I 17 to 55. These are the relaxed atoms nearest to the defect, and any others that moved far.

| Atom | From the defect (Å) | Offset x, y, z (Å) | Moved (Å) |
|---|---|---|---|
| Te15 | 3.14 | −1.24 2.04 −2.04 | 0.39 |
| I47 | 4.09 | −2.20 −0.10 −3.44 | 0.10 |
| I45 | 4.11 | −3.52 2.12 −0.14 | 0.11 |
| I40 | 4.12 | 3.60 −2.00 0.02 | 0.05 |
| I42 | 4.14 | 0.17 4.13 −0.03 | 0.08 |
| I41 | 4.18 | 0.07 −4.18 −0.05 | 0.02 |
| I21 | 4.18 | −3.64 −2.06 0.06 | 0.05 |
| I26 | 4.20 | 3.63 2.11 −0.06 | 0.04 |
| I54 | 4.20 | −1.12 2.08 3.48 | 0.03 |
| I38 | 4.21 | −1.13 −2.09 3.47 | 0.01 |
| I53 | 4.25 | 2.48 0.00 3.46 | 0.02 |
| I46 | 4.29 | 1.28 2.10 −3.51 | 0.06 |
| I49 | 4.31 | 1.35 −2.12 −3.50 | 0.05 |
| Te16 | 4.89 | 2.53 −3.83 −1.68 | 0.10 |

VASP's levels round the last filled one were these, in eV.

```
 k-point     1 :       0.2300    0.2280   -0.2500
  band No.  band energies     occupation
    155       1.6722      2.00000
    156       1.6906      2.00000
    157       1.7127      2.00000
    158       1.7824      2.00000
    159       1.7998      2.00000
    160       1.8345      2.00000
    161       2.8476      0.00000
    162       3.8779      0.00000
    163       3.9892      0.00000
    164       4.0102      0.00000
    165       4.0307      0.00000
    166       4.1212      0.00000
```

The mean potential at the atoms differs from the perfect cell's so that +0.166 eV is added to each, and the perfect cell's highest filled level, 2.071 eV, is taken away. The shares are from VASP's projections on the atoms.

| Band | Level (eV) | Filling | Atoms spanned | Largest shares |
|---|---|---|---|---|
| 160 | −0.07 | 1.00 | 21.9 | I19 11%, I30 8%, I24 7% |
| 161 | 0.94 | 0.00 | 3.2 | Te15 43%, I50 34%, I47 7% |
| 162 | 1.97 | 0.00 | 6.3 | Te16 29%, I40 23%, Te15 9% |

VASP's potentials at the atoms were these, in eV.

```
       1 -42.4530       2 -42.4805       3 -42.4592       4 -42.4566       5 -42.5187
       6 -42.4429       7 -42.4546       8 -42.4596       9 -42.4687      10 -42.4650
      11 -42.6268      12 -42.4717      13 -98.5993      14 -98.6202      15 -99.0092
      16 -98.7751      17 -97.4407      18 -97.5016      19 -97.8383      20 -97.4508
      21 -97.8253      22 -97.7633      23 -97.8304      24 -97.6736      25 -97.4683
      26 -97.6865      27 -97.6739      28 -97.8508      29 -97.5301      30 -97.8530
      31 -97.8159      32 -97.4902      33 -97.4743      34 -97.4899      35 -97.4464
      36 -97.4406      37 -97.5039      38 -97.4755      39 -97.4496      40 -98.2539
      41 -97.7014      42 -97.9888      43 -97.7332      44 -97.4825      45 -97.7951
      46 -97.9975      47 -98.3330      48 -97.4696      49 -98.0544      50 -99.0421
      51 -97.4956      52 -97.4903      53 -97.4689      54 -97.4568      55 -97.4871
```

The point-charge model gives +0.173 eV for the images. Beyond 5.52 Å the 40 far atoms' potentials differ from the model's by +0.179 V, with a scatter of 0.219 V. So E_corr = 0.173 − (+1)(0.179) = −0.006 eV.

E_defect − E_perfect = −1146.4782 − (−1169.1306) = 22.652 eV.

With the second sampling of k the same atoms gave this.

```
   1 F= -.11465818E+04 E0= -.11465818E+04  d E =-.494158E-20
```

There the difference is −1146.5818 − (−1169.2427) = 22.661 eV. The error bar is √(0.009² + 0.219² + 0.000²), which is rounded to 0.22 eV.

Against the pure elements, with E_F = 0, E_f = 22.652 + (−0.006) + (−24.341) + (+1)(1.764) = 0.07 ± 0.22 eV. It becomes 0.07 + (0.00) = 0.07 eV when I-rich and 0.07 + (−0.15) = −0.08 eV when I-poor.

##### Charge 0

VASP printed this energy after each step of the relaxation, in eV, and then these last iterations.

```
   1 F= -.11439304E+04 E0= -.11439304E+04  d E =-.574057E-20  mag=     1.0000
   1 F= -.11439786E+04 E0= -.11439786E+04  d E =-.114398E+04  mag=     1.0000
   2 F= -.11439955E+04 E0= -.11439955E+04  d E =-.114400E+04  mag=     1.0000
   3 F= -.11439980E+04 E0= -.11439980E+04  d E =-.114400E+04  mag=     1.0000
   4 F= -.11439987E+04 E0= -.11439987E+04  d E =-.114400E+04  mag=     1.0000
   1 F= -.11439989E+04 E0= -.11439989E+04  d E =-.645867E-16  mag=     1.0000

       N       E                     dE             d eps       ncg     rms          rms(c)
DAV:   1    -0.114404381889E+04   -0.11440E+04   -0.90156E-01   744   0.176E+00    0.233E+00
DAV:   2    -0.114401081994E+04    0.32999E-01   -0.92432E-02   704   0.684E-01    0.650E-01
DAV:   3    -0.114399952588E+04    0.11294E-01   -0.32640E-02   736   0.352E-01    0.317E-01
DAV:   4    -0.114399890253E+04    0.62336E-03   -0.13389E-02   744   0.201E-01    0.165E-01
DAV:   5    -0.114399892188E+04   -0.19355E-04   -0.14782E-03   768   0.703E-02    0.175E-01
DAV:   6    -0.114399888985E+04    0.32034E-04   -0.14469E-04   416   0.270E-02
   1 F= -.11439989E+04 E0= -.11439989E+04  d E =-.645867E-16  mag=     1.0000

  free  energy   TOTEN  =     -1143.99888985 eV
  energy  without entropy=    -1143.99888985  energy(sigma->0) =    -1143.99888985
```

It has 1 electron more than the nominal charges would give. It started from PET-MAD's structure, slightly shaken. In 6 steps F fell by 0.07 eV, E0 ended at −1143.9989 eV, and the largest force ended at 0.030 eV/Å. The cell's moment is 1.00 μB. The relaxation and the second sampling of k took 12 min of wall time on 16 CPU cores.

Its atoms are Mg 1 to 12, Te 13 to 16 and I 17 to 55. These are the relaxed atoms nearest to the defect, and any others that moved far or hold much spin, with the moments that VASP found in their spheres.

| Atom | From the defect (Å) | Offset x, y, z (Å) | Moved (Å) | Moment (μB) |
|---|---|---|---|---|
| Te15 | 2.74 | −1.10 1.78 −1.77 | 0.06 | 0.35 |
| I45 | 4.08 | −3.50 2.10 −0.08 | 0.07 | 0.01 |
| I47 | 4.12 | −2.24 −0.05 −3.45 | 0.05 | 0.06 |
| I41 | 4.14 | 0.05 −4.14 −0.04 | 0.04 | 0.00 |
| I40 | 4.15 | 3.60 −2.06 0.01 | 0.03 | 0.00 |
| I42 | 4.15 | 0.17 4.15 0.00 | 0.05 | 0.00 |
| I49 | 4.19 | 1.35 −2.00 −3.42 | 0.10 | 0.01 |
| I21 | 4.19 | −3.65 −2.05 0.03 | 0.04 | 0.00 |
| I54 | 4.21 | −1.13 2.08 3.48 | 0.03 | 0.00 |
| I38 | 4.21 | −1.14 −2.09 3.48 | 0.00 | 0.00 |
| I26 | 4.22 | 3.66 2.11 −0.07 | 0.01 | 0.00 |
| I46 | 4.24 | 1.29 2.10 −3.45 | 0.02 | 0.03 |
| I53 | 4.25 | 2.47 0.00 3.45 | 0.01 | 0.00 |
| Te16 | 4.92 | 2.47 −3.89 −1.72 | 0.03 | 0.00 |
| I50 | 6.13 | −2.52 4.31 −3.56 | 0.15 | 0.14 |

VASP's levels round the last filled one were these, in eV.

```
 spin component 1
 k-point     1 :       0.2300    0.2280   -0.2500
  band No.  band energies     occupation
    156       1.7521      1.00000
    157       1.7770      1.00000
    158       1.8105      1.00000
    159       1.8635      1.00000
    160       1.8818      1.00000
    161       2.3161      1.00000
    162       4.0792      0.00000
    163       4.1065      0.00000
    164       4.1964      0.00000
    165       4.2068      0.00000
    166       4.3167      0.00000
    167       4.3369      0.00000
 spin component 2
 k-point     1 :       0.2300    0.2280   -0.2500
  band No.  band energies     occupation
    155       1.7043      1.00000
    156       1.7771      1.00000
    157       1.7919      1.00000
    158       1.8230      1.00000
    159       1.8727      1.00000
    160       1.9046      1.00000
    161       3.0473      0.00000
    162       4.0881      0.00000
    163       4.1093      0.00000
    164       4.2112      0.00000
    165       4.2241      0.00000
    166       4.3412      0.00000
```

The mean potential at the atoms differs from the perfect cell's so that +0.157 eV is added to each, and the perfect cell's highest filled level, 2.071 eV, is taken away. The shares are from VASP's projections on the atoms.

| Spin | Band | Level (eV) | Filling | Atoms spanned | Largest shares |
|---|---|---|---|---|---|
| up | 161 | 0.40 | 1.00 | 5.3 | Te15 35%, I50 19%, I47 14% |
| up | 162 | 2.16 | 0.00 | 7.2 | Te13 28%, Te16 15%, I27 12% |
| down | 160 | −0.01 | 1.00 | 18.4 | I46 9%, I49 8%, I26 7% |
| down | 161 | 1.13 | 0.00 | 3.3 | Te15 49%, I50 21%, I47 10% |

E_defect − E_perfect = −1143.9989 − (−1169.1306) = 25.132 eV.

With the second sampling of k the same atoms gave this.

```
   1 F= -.11441036E+04 E0= -.11441036E+04  d E =-.913892E-16  mag=     1.0000
```

There the difference is −1144.1036 − (−1169.2427) = 25.139 eV. The error bar is √(0.007² + 0.000²), which is rounded to 0.01 eV.

Against the pure elements, with E_F = 0, E_f = 25.132 + (−24.341) = 0.79 ± 0.01 eV. It becomes 0.79 + (0.00) = 0.80 eV when I-rich and 0.79 + (−0.15) = 0.64 eV when I-poor.

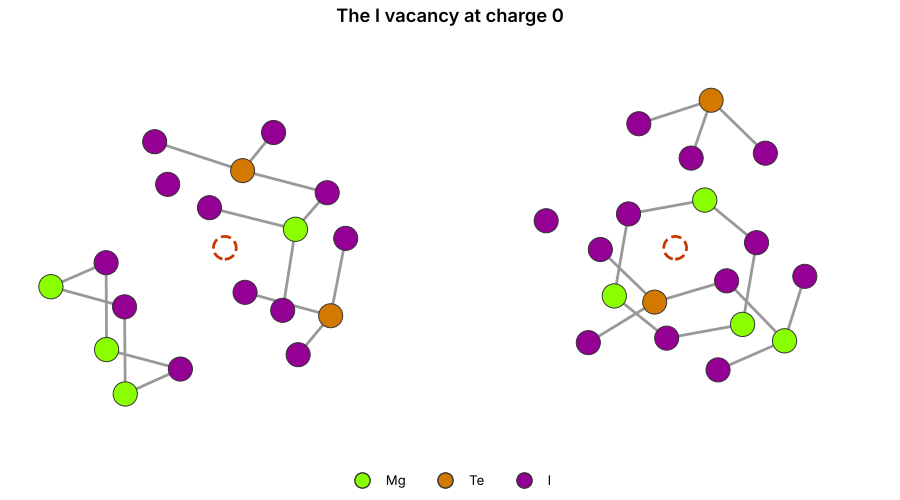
The relaxed atoms within 5.7 Å of the I vacancy at charge 0, in two views. The dashed ring is the site that was emptied. No atom here has moved over 0.1 Å.

##### Charge −1

VASP printed this energy after each step of the relaxation, in eV, and then these last iterations.

```
   1 F= -.11405151E+04 E0= -.11405151E+04  d E =-.234169E-19
   1 F= -.11409133E+04 E0= -.11409133E+04  d E =-.114091E+04
   2 F= -.11409475E+04 E0= -.11409475E+04  d E =-.114095E+04
   3 F= -.11409571E+04 E0= -.11409571E+04  d E =-.114096E+04
   4 F= -.11409605E+04 E0= -.11409605E+04  d E =-.114096E+04
   5 F= -.11409618E+04 E0= -.11409618E+04  d E =-.114096E+04
   1 F= -.11409624E+04 E0= -.11409624E+04  d E =-.186569E-16

       N       E                     dE             d eps       ncg     rms          rms(c)
DAV:   1    -0.114107201077E+04   -0.11411E+04   -0.24086E+00   376   0.272E+00    0.368E+00
DAV:   2    -0.114099253052E+04    0.79480E-01   -0.22679E-01   352   0.103E+00    0.111E+00
DAV:   3    -0.114096330968E+04    0.29221E-01   -0.88209E-02   352   0.559E-01    0.499E-01
DAV:   4    -0.114096221579E+04    0.10939E-02   -0.34218E-02   376   0.311E-01    0.258E-01
DAV:   5    -0.114096240818E+04   -0.19239E-03   -0.33297E-03   376   0.103E-01    0.289E-01
DAV:   6    -0.114096238956E+04    0.18618E-04   -0.27369E-04   240   0.347E-02
   1 F= -.11409624E+04 E0= -.11409624E+04  d E =-.186569E-16

  free  energy   TOTEN  =     -1140.96238956 eV
  energy  without entropy=    -1140.96238956  energy(sigma->0) =    -1140.96238956
```

It has 2 electrons more than the nominal charges would give. It started from the perfect crystal's positions, slightly shaken. In 7 steps F fell by 0.45 eV, E0 ended at −1140.9624 eV, and the largest force ended at 0.030 eV/Å. Its electrons are even in number, and this run had no unpaired spins. The relaxation and the second sampling of k took 11 min of wall time on 16 CPU cores.

Its atoms are Mg 1 to 12, Te 13 to 16 and I 17 to 55. These are the relaxed atoms nearest to the defect, and any others that moved far.

| Atom | From the defect (Å) | Offset x, y, z (Å) | Moved (Å) |
|---|---|---|---|
| Te15 | 2.59 | −1.04 1.68 −1.68 | 0.19 |
| I45 | 4.07 | −3.50 2.08 −0.04 | 0.07 |
| I49 | 4.08 | 1.34 −1.90 −3.35 | 0.22 |
| I41 | 4.14 | 0.04 −4.14 −0.03 | 0.05 |
| I47 | 4.14 | −2.22 −0.05 −3.49 | 0.05 |
| I40 | 4.16 | 3.60 −2.09 0.02 | 0.05 |
| I21 | 4.16 | −3.63 −2.03 0.00 | 0.02 |
| I42 | 4.18 | 0.18 4.18 0.01 | 0.03 |
| I54 | 4.20 | −1.12 2.08 3.47 | 0.03 |
| I38 | 4.21 | −1.13 −2.08 3.47 | 0.00 |
| I46 | 4.22 | 1.35 2.07 −3.43 | 0.09 |
| I26 | 4.23 | 3.68 2.10 −0.06 | 0.02 |
| I53 | 4.25 | 2.47 0.00 3.46 | 0.01 |
| Te16 | 4.94 | 2.43 −3.92 −1.77 | 0.06 |
| I50 | 6.35 | −2.61 4.49 −3.65 | 0.37 |

VASP's levels round the last filled one were these, in eV.

```
 k-point     1 :       0.2300    0.2280   -0.2500
  band No.  band energies     occupation
    156       1.9210      2.00000
    157       1.9493      2.00000
    158       1.9919      2.00000
    159       2.0633      2.00000
    160       2.1198      2.00000
    161       3.1868      2.00000
    162       4.1352      0.00000
    163       4.1475      0.00000
    164       4.2552      0.00000
    165       4.3241      0.00000
    166       4.3759      0.00000
    167       4.4374      0.00000
```

The mean potential at the atoms differs from the perfect cell's so that +0.159 eV is added to each, and the perfect cell's highest filled level, 2.071 eV, is taken away. The shares are from VASP's projections on the atoms.

| Band | Level (eV) | Filling | Atoms spanned | Largest shares |
|---|---|---|---|---|
| 159 | 0.15 | 1.00 | 7.7 | I47 30%, I49 14%, I50 6% |
| 160 | 0.21 | 1.00 | 10.9 | I46 17%, I50 15%, I49 14% |
| 161 | 1.27 | 1.00 | 3.1 | Te15 54%, I47 15%, I50 8% |
| 162 | 2.22 | 0.00 | 5.8 | Te13 34%, I27 15%, I26 15% |

VASP's potentials at the atoms were these, in eV.

```
       1 -42.8250       2 -42.8423       3 -42.8511       4 -42.8394       5 -42.3015
       6 -42.8313       7 -42.8304       8 -42.8509       9 -42.8557      10 -42.8376
      11 -42.2873      12 -42.8304      13 -98.5765      14 -98.5023      15 -96.3737
      16 -98.3712      17 -97.8286      18 -97.8452      19 -97.8125      20 -97.8240
      21 -97.7602      22 -97.4272      23 -97.7886      24 -97.5775      25 -97.8314
      26 -97.5512      27 -97.5973      28 -97.8142      29 -97.8217      30 -97.7891
      31 -97.8124      32 -97.8424      33 -97.8551      34 -97.8373      35 -97.8184
      36 -97.8208      37 -97.7802      38 -97.8411      39 -97.8075      40 -97.3899
      41 -97.5273      42 -97.4965      43 -97.5322      44 -97.8209      45 -97.2472
      46 -97.1695      47 -97.1682      48 -97.8320      49 -97.5682      50 -97.2401
      51 -97.8343      52 -97.8154      53 -97.8365      54 -97.8026      55 -97.8085
```

The point-charge model gives +0.173 eV for the images. Beyond 5.52 Å the 40 far atoms' potentials differ from the model's by +0.196 V, with a scatter of 0.130 V. So E_corr = 0.173 − (−1)(0.196) = +0.369 eV.

E_defect − E_perfect = −1140.9624 − (−1169.1306) = 28.168 eV.

With the second sampling of k the same atoms gave this.

```
   1 F= -.11410922E+04 E0= -.11410922E+04  d E =-.271922E-16
```

There the difference is −1141.0922 − (−1169.2427) = 28.150 eV. The error bar is √(0.018² + 0.130² + 0.001²), which is rounded to 0.13 eV.

Against the pure elements, with E_F = 0, E_f = 28.168 + (0.369) + (−24.341) + (−1)(1.764) = 2.43 ± 0.13 eV. It becomes 2.43 + (0.00) = 2.44 eV when I-rich and 2.43 + (−0.15) = 2.28 eV when I-poor.

##### Its transition levels

Its lowest states cross where E_F = (0.79 − (0.07))/1 = 0.72 eV, from +1 to 0 and E_F = (2.43 − (0.79))/1 = 1.64 eV, from 0 to −1.

#### The I interstitial, from void 7

##### Charge +1

VASP printed this energy after each step of the relaxation, in eV, and then these last iterations.

```
   1 F= -.11949036E+04 E0= -.11949036E+04  d E =-.211875E-17  mag=    -0.0005
   1 F= -.11954596E+04 E0= -.11954596E+04  d E =-.119546E+04  mag=     0.0000
   2 F= -.11954733E+04 E0= -.11954733E+04  d E =-.119547E+04  mag=    -0.0000
   3 F= -.11955163E+04 E0= -.11955163E+04  d E =-.119552E+04  mag=    -0.0000
   4 F= -.11955262E+04 E0= -.11955262E+04  d E =-.119553E+04  mag=    -0.0000
   5 F= -.11955297E+04 E0= -.11955297E+04  d E =-.119553E+04  mag=     0.0000
   6 F= -.11955315E+04 E0= -.11955315E+04  d E =-.119553E+04  mag=     0.0000
   7 F= -.11955338E+04 E0= -.11955338E+04  d E =-.119553E+04  mag=     0.0000
   8 F= -.11955353E+04 E0= -.11955353E+04  d E =-.119554E+04  mag=    -0.0000
   9 F= -.11955367E+04 E0= -.11955367E+04  d E =-.119554E+04  mag=     0.0000
   1 F= -.11955375E+04 E0= -.11955375E+04  d E =-.474360E-22  mag=     0.0000

       N       E                     dE             d eps       ncg     rms          rms(c)
DAV:   1    -0.119564520059E+04   -0.11956E+04   -0.24266E+00   750   0.288E+00    0.380E+00
DAV:   2    -0.119556841412E+04    0.76786E-01   -0.23523E-01   720   0.108E+00    0.104E+00
DAV:   3    -0.119553921030E+04    0.29204E-01   -0.83804E-02   720   0.565E-01    0.487E-01
DAV:   4    -0.119553729948E+04    0.19108E-02   -0.35877E-02   750   0.336E-01    0.245E-01
DAV:   5    -0.119553754661E+04   -0.24712E-03   -0.46860E-03   810   0.122E-01    0.296E-01
DAV:   6    -0.119553748752E+04    0.59086E-04   -0.32724E-04   360   0.396E-02
   1 F= -.11955375E+04 E0= -.11955375E+04  d E =-.474360E-22  mag=     0.0000

  free  energy   TOTEN  =     -1195.53748752 eV
  energy  without entropy=    -1195.53748752  energy(sigma->0) =    -1195.53748752
```

It has 2 holes more than the nominal charges would give. It started from PET-MAD's structure, with the bonds round one or two ions bent to hold the extra charge, slightly shaken. In 11 steps F fell by 0.63 eV, E0 ended at −1195.5375 eV, and the largest force ended at 0.012 eV/Å. The cell's moment is 0.00 μB. The relaxation and the second sampling of k took 5 min of wall time on 60 CPU cores.

Its atoms are Mg 1 to 12, Te 13 to 16 and I 17 to 57. These are the relaxed atoms nearest to the defect, and any others that moved far or hold much spin, with the moments that VASP found in their spheres.

| Atom | From the defect (Å) | Offset x, y, z (Å) | Moved (Å) | Moment (μB) |
|---|---|---|---|---|
| I57 (the defect's) | 0.00 | 0.00 0.00 0.00 |  | 0.00 |
| I47 | 2.87 | 0.07 −2.85 0.25 | 0.93 | 0.00 |
| Mg5 | 2.87 | 1.59 0.19 2.39 | 0.39 | 0.00 |
| I44 | 2.95 | 0.12 2.93 0.31 | 0.72 | 0.00 |
| I49 | 3.72 | 1.55 0.15 −3.38 | 0.23 | 0.00 |
| I51 | 3.75 | −3.74 0.10 0.34 | 0.22 | 0.00 |
| I31 | 3.76 | 3.73 0.18 0.39 | 0.14 | 0.00 |
| I43 | 3.94 | −0.91 0.16 3.83 | 0.04 | 0.00 |
| Te15 | 3.98 | −2.40 −2.38 2.11 | 0.26 | 0.00 |
| Te16 | 4.04 | −2.35 2.50 2.12 | 0.17 | 0.00 |
| I37 | 4.29 | −2.12 −1.91 −3.20 | 0.08 | 0.00 |
| I56 | 4.44 | −2.12 2.22 −3.21 | 0.08 | 0.00 |
| I26 | 4.96 | 2.52 −2.04 3.75 | 0.12 | 0.00 |
| Mg7 | 5.01 | −0.94 0.16 −4.91 | 0.08 | 0.00 |
| I48 | 5.56 | −3.70 −4.12 0.44 | 0.40 | 0.00 |
| I50 | 5.58 | −3.68 4.18 0.32 | 0.37 | 0.00 |

These pairs are much closer than any of their kind in the perfect crystal: I–I at 2.87 Å, I–I at 2.95 Å and I–I at 3.41 Å.

VASP's levels round the last filled one were these, in eV. The second spin's were the same.

```
 spin component 1
 k-point     1 :       0.2300    0.2280   -0.2500
  band No.  band energies     occupation
    162       2.0643      1.00000
    163       2.0926      1.00000
    164       2.1157      1.00000
    165       2.1866      1.00000
    166       2.2238      1.00000
    167       2.3366      1.00000
    168       4.0707      0.00000
    169       4.1842      0.00000
    170       4.2975      0.00000
    171       4.3589      0.00000
    172       4.3834      0.00000
    173       4.4977      0.00000
```

The mean potential at the atoms differs from the perfect cell's so that −0.183 eV is added to each, and the perfect cell's highest filled level, 2.071 eV, is taken away. The shares are from VASP's projections on the atoms.

| Band | Level (eV) | Filling | Atoms spanned | Largest shares |
|---|---|---|---|---|
| 167 | 0.08 | 1.00 | 15.5 | I57 15%, I51 9%, I44 9% |
| 168 | 1.82 | 0.00 | 11.1 | I57 15%, Te16 13%, I47 12% |
| 169 | 1.93 | 0.00 | 8.7 | Te15 26%, I46 12%, Te16 9% |
| 170 | 2.04 | 0.00 | 10.8 | Te16 24%, I42 8%, I41 7% |

VASP's potentials at the atoms were these, in eV.

```
       1 -42.0757       2 -42.1418       3 -42.1119       4 -42.0842       5 -42.1829
       6 -42.0982       7 -42.1334       8 -42.0907       9 -42.1464      10 -42.1371
      11 -42.1429      12 -42.0990      13 -98.2774      14 -98.2621      15 -98.3863
      16 -98.3706      17 -97.0911      18 -97.1495      19 -97.4983      20 -97.1239
      21 -97.4912      22 -97.3845      23 -97.5920      24 -97.4407      25 -97.1510
      26 -97.3991      27 -97.4877      28 -97.5875      29 -97.1413      30 -97.5784
      31 -97.5025      32 -97.1586      33 -97.1488      34 -97.1618      35 -97.1023
      36 -97.0923      37 -97.1466      38 -97.1645      39 -97.6871      40 -97.1254
      41 -97.6538      42 -97.6901      43 -97.3997      44 -97.8474      45 -97.1722
      46 -97.7399      47 -97.9778      48 -97.6757      49 -97.1544      50 -97.6474
      51 -97.4147      52 -97.1714      53 -97.1625      54 -97.1323      55 -97.1138
      56 -97.1378      57 -98.3136
```

The point-charge model gives +0.173 eV for the images. Beyond 5.52 Å the 41 far atoms' potentials differ from the model's by −0.153 V, with a scatter of 0.157 V. So E_corr = 0.173 − (+1)(−0.153) = +0.325 eV.

E_defect − E_perfect = −1195.5375 − (−1169.1306) = −26.407 eV.

With the second sampling of k the same atoms gave this.

```
   1 F= -.11955966E+04 E0= -.11955966E+04  d E =-.792824E-14  mag=    -0.0000
```

There the difference is −1195.5966 − (−1169.2427) = −26.354 eV. The error bar is √(0.053² + 0.157² + 0.001²), which is rounded to 0.17 eV.

Against the pure elements, with E_F = 0, E_f = −26.407 + (0.325) − (−24.341) + (+1)(1.764) = 0.02 ± 0.17 eV. It becomes 0.02 − (0.00) = 0.02 eV when I-rich and 0.02 − (−0.15) = 0.18 eV when I-poor.

##### Charge +1, another start, started with one Te oxidised by two

VASP printed this energy after each step of the relaxation, in eV, and then these last iterations.

```
   1 F= -.11918998E+04 E0= -.11918998E+04  d E =-.664293E-13
   1 F= -.11941626E+04 E0= -.11941626E+04  d E =-.119416E+04
   2 F= -.11947522E+04 E0= -.11947522E+04  d E =-.119475E+04
   3 F= -.11949163E+04 E0= -.11949163E+04  d E =-.119492E+04
   4 F= -.11949970E+04 E0= -.11949970E+04  d E =-.119500E+04
   5 F= -.11950529E+04 E0= -.11950529E+04  d E =-.119505E+04
   6 F= -.11950771E+04 E0= -.11950771E+04  d E =-.119508E+04
   7 F= -.11950918E+04 E0= -.11950918E+04  d E =-.119509E+04
   8 F= -.11951042E+04 E0= -.11951042E+04  d E =-.119510E+04
   9 F= -.11951106E+04 E0= -.11951106E+04  d E =-.119511E+04
  10 F= -.11951136E+04 E0= -.11951136E+04  d E =-.119511E+04
  11 F= -.11951153E+04 E0= -.11951153E+04  d E =-.119512E+04
  12 F= -.11951161E+04 E0= -.11951161E+04  d E =-.119512E+04
   1 F= -.11951171E+04 E0= -.11951171E+04  d E =-.244288E-11
   1 F= -.11950494E+04 E0= -.11950494E+04  d E =-.290254E-20
   1 F= -.11951178E+04 E0= -.11951178E+04  d E =-.536845E-11

       N       E                     dE             d eps       ncg     rms          rms(c)
...
DAV:   9    -0.119511980100E+04   -0.18000E-03   -0.28847E-02   392   0.311E-01    0.121E+00
DAV:  10    -0.119511909005E+04    0.71095E-03   -0.22629E-03   404   0.993E-02    0.989E-01
DAV:  11    -0.119511820019E+04    0.88987E-03   -0.14289E-03   352   0.901E-02    0.580E-01
DAV:  12    -0.119511739466E+04    0.80553E-03   -0.22751E-03   412   0.172E-01    0.108E-01
DAV:  13    -0.119511782156E+04   -0.42691E-03   -0.52804E-03   392   0.129E-01    0.377E-01
DAV:  14    -0.119511776936E+04    0.52200E-04   -0.60181E-04   276   0.503E-02
   1 F= -.11951178E+04 E0= -.11951178E+04  d E =-.536845E-11

  free  energy   TOTEN  =     -1195.11776936 eV
  energy  without entropy=    -1195.11776936  energy(sigma->0) =    -1195.11776936
```

It has 2 holes more than the nominal charges would give. It started from the atoms of charge 0, with that cation's neighbours drawn in. In 16 steps F fell by 3.22 eV, E0 ended at −1195.1178 eV, and the largest force ended at 0.033 eV/Å. Its electrons are even in number, and this run had no unpaired spins. The relaxation and the second sampling of k took 20 min of wall time on 16 CPU cores.

Its atoms are Mg 1 to 12, Te 13 to 16 and I 17 to 57. These are the relaxed atoms nearest to the defect, and any others that moved far.

| Atom | From the defect (Å) | Offset x, y, z (Å) | Moved (Å) |
|---|---|---|---|
| I57 (the defect's) | 0.00 | 0.00 0.00 0.00 |  |
| Te15 | 2.83 | −2.30 −0.41 1.59 | 0.55 |
| Mg5 | 3.02 | 1.04 2.11 1.89 | 0.13 |
| I31 | 3.88 | 3.25 2.11 0.05 | 0.13 |
| I47 | 4.06 | −3.33 −2.32 −0.24 | 3.86 |
| I44 | 4.08 | −0.20 4.07 0.13 | 0.17 |
| I49 | 4.09 | 0.99 2.02 −3.41 | 0.15 |
| I28 | 4.11 | 3.48 −2.18 0.05 | 0.17 |
| I52 | 4.13 | 0.97 −2.13 −3.40 | 0.14 |
| I26 | 4.13 | 2.15 −0.02 3.53 | 0.12 |
| I50 | 4.25 | −0.04 −4.25 0.04 | 0.25 |
| I43 | 4.25 | −1.34 1.93 3.55 | 0.24 |
| I39 | 4.26 | −1.27 −2.18 3.43 | 0.40 |
| I37 | 4.28 | −2.64 0.02 −3.36 | 0.08 |
| I48 | 5.73 | −5.05 −1.31 2.36 | 2.61 |
| I46 | 7.01 | −5.44 0.49 4.38 | 0.93 |
| I21 | 7.89 | −5.08 −4.58 3.94 | 0.50 |

These pairs are much closer than any of their kind in the perfect crystal: I–I at 2.74 Å and I–I at 3.28 Å.

VASP's levels round the last filled one were these, in eV.

```
 k-point     1 :       0.2300    0.2280   -0.2500
  band No.  band energies     occupation
    162       2.1278      2.00000
    163       2.1533      2.00000
    164       2.1982      2.00000
    165       2.2114      2.00000
    166       2.2710      2.00000
    167       2.4592      2.00000
    168       4.0819      0.00000
    169       4.2709      0.00000
    170       4.3471      0.00000
    171       4.3931      0.00000
    172       4.4627      0.00000
    173       4.5130      0.00000
```

The mean potential at the atoms differs from the perfect cell's so that −0.166 eV is added to each, and the perfect cell's highest filled level, 2.071 eV, is taken away. The shares are from VASP's projections on the atoms.

| Band | Level (eV) | Filling | Atoms spanned | Largest shares |
|---|---|---|---|---|
| 167 | 0.22 | 1.00 | 8 | I48 23%, I21 20%, I27 11% |
| 168 | 1.84 | 0.00 | 6.9 | Te15 21%, I46 19%, I48 19% |
| 169 | 2.03 | 0.00 | 8 | Te15 23%, I48 17%, I57 14% |

VASP's potentials at the atoms were these, in eV.

```
       1 -42.1443       2 -42.1609       3 -42.1636       4 -42.1441       5 -42.1158
       6 -42.1384       7 -42.1452       8 -42.1736       9 -42.2356      10 -42.2012
      11 -42.3167      12 -42.2006      13 -98.1973      14 -98.2037      15 -98.3971
      16 -98.2055      17 -97.1583      18 -97.1809      19 -97.4760      20 -97.1644
      21 -97.4442      22 -97.3487      23 -97.5522      24 -97.3078      25 -97.1676
      26 -97.2641      27 -97.2724      28 -97.4395      29 -97.2140      30 -97.3831
      31 -97.4959      32 -97.1873      33 -97.2059      34 -97.2345      35 -97.1480
      36 -97.1876      37 -97.2238      38 -97.2636      39 -97.6128      40 -97.1668
      41 -97.4552      42 -97.2722      43 -97.5862      44 -97.3121      45 -97.5386
      46 -98.0953      47 -97.8351      48 -98.5451      49 -97.2099      50 -97.5122
      51 -97.4295      52 -97.2555      53 -97.2821      54 -97.1811      55 -97.2232
      56 -97.1959      57 -97.7923
```

The point-charge model gives +0.173 eV for the images. Beyond 5.52 Å the 40 far atoms' potentials differ from the model's by −0.110 V, with a scatter of 0.231 V. So E_corr = 0.173 − (+1)(−0.110) = +0.283 eV.

E_defect − E_perfect = −1195.1178 − (−1169.1306) = −25.987 eV.

With the second sampling of k the same atoms gave this.

```
   1 F= -.11951683E+04 E0= -.11951683E+04  d E =-.842144E-19
```

There the difference is −1195.1683 − (−1169.2427) = −25.926 eV. The error bar is √(0.062² + 0.231² + 0.001²), which is rounded to 0.24 eV.

Against the pure elements, with E_F = 0, E_f = −25.987 + (0.283) − (−24.341) + (+1)(1.764) = 0.40 ± 0.24 eV. It becomes 0.40 − (0.00) = 0.40 eV when I-rich and 0.40 − (−0.15) = 0.55 eV when I-poor. The first start shown for this charge has a formation energy lower by 0.377 eV, and that one counts.

##### Charge 0, from the atoms of charge −1

VASP printed this energy after each step of the relaxation, in eV, and then these last iterations.

```
   1 F= -.11912920E+04 E0= -.11912920E+04  d E =-.730205E-13  mag=     1.0000
   1 F= -.11914235E+04 E0= -.11914235E+04  d E =-.119142E+04  mag=     1.0000
   2 F= -.11914734E+04 E0= -.11914734E+04  d E =-.119147E+04  mag=     1.0000
   3 F= -.11915150E+04 E0= -.11915150E+04  d E =-.119151E+04  mag=     1.0000
   4 F= -.11915422E+04 E0= -.11915422E+04  d E =-.119154E+04  mag=     1.0000
   5 F= -.11915681E+04 E0= -.11915681E+04  d E =-.119157E+04  mag=     1.0000
   6 F= -.11915934E+04 E0= -.11915934E+04  d E =-.119159E+04  mag=     1.0000
   7 F= -.11916146E+04 E0= -.11916146E+04  d E =-.119161E+04  mag=     1.0000
   8 F= -.11916392E+04 E0= -.11916392E+04  d E =-.119164E+04  mag=     1.0000
   9 F= -.11916482E+04 E0= -.11916482E+04  d E =-.119165E+04  mag=     1.0000
  10 F= -.11916529E+04 E0= -.11916529E+04  d E =-.119165E+04  mag=     1.0000
  11 F= -.11916547E+04 E0= -.11916547E+04  d E =-.119165E+04  mag=     1.0000
  12 F= -.11916558E+04 E0= -.11916558E+04  d E =-.119166E+04  mag=     1.0000
   1 F= -.11916561E+04 E0= -.11916561E+04  d E =-.122716E-22  mag=     1.0000

       N       E                     dE             d eps       ncg     rms          rms(c)
...
DAV:   3    -0.119166259214E+04    0.13408E+00   -0.32416E-01   735   0.117E+00    0.133E+00
DAV:   4    -0.119165525256E+04    0.73396E-02   -0.16850E-01   720   0.748E-01    0.613E-01
DAV:   5    -0.119165692231E+04   -0.16697E-02   -0.25279E-02   735   0.285E-01    0.656E-01
DAV:   6    -0.119165680778E+04    0.11452E-03   -0.18698E-03   720   0.964E-02    0.360E-01
DAV:   7    -0.119165617992E+04    0.62787E-03   -0.13985E-03   630   0.929E-02    0.122E-01
DAV:   8    -0.119165614452E+04    0.35397E-04   -0.66090E-04   765   0.560E-02
   1 F= -.11916561E+04 E0= -.11916561E+04  d E =-.122716E-22  mag=     1.0000

  free  energy   TOTEN  =     -1191.65614452 eV
  energy  without entropy=    -1191.65614452  energy(sigma->0) =    -1191.65614452
```

It has 1 hole more than the nominal charges would give. It started from an earlier relaxed structure of charge −1, whose atoms had ended in other places. In 14 steps F fell by 0.36 eV, E0 ended at −1191.6561 eV, and the largest force ended at 0.087 eV/Å. The cell's moment is 1.00 μB. The relaxation and the second sampling of k took 8 min of wall time on 60 CPU cores.

Its atoms are Mg 1 to 12, Te 13 to 16 and I 17 to 57. These are the relaxed atoms nearest to the defect, and any others that moved far or hold much spin, with the moments that VASP found in their spheres.

| Atom | From the defect (Å) | Offset x, y, z (Å) | Moved (Å) | Moment (μB) |
|---|---|---|---|---|
| I57 (the defect's) | 0.00 | 0.00 0.00 0.00 |  | 0.00 |
| Mg5 | 2.87 | 1.00 1.99 1.81 | 0.08 | 0.00 |
| Te15 | 2.95 | −2.53 −0.67 1.37 | 0.54 | 0.01 |
| I47 | 3.71 | −2.73 −2.38 −0.83 | 3.50 | 0.04 |
| I31 | 3.86 | 3.27 2.04 −0.01 | 0.06 | 0.00 |
| I44 | 4.04 | −0.15 4.04 0.04 | 0.11 | 0.00 |
| I26 | 4.08 | 2.19 −0.14 3.44 | 0.10 | 0.00 |
| I43 | 4.14 | −1.27 1.85 3.47 | 0.20 | 0.00 |
| I28 | 4.14 | 3.49 −2.21 −0.06 | 0.10 | 0.00 |
| I49 | 4.19 | 0.97 1.99 −3.56 | 0.09 | 0.00 |
| I52 | 4.24 | 0.95 −2.17 −3.52 | 0.07 | 0.00 |
| I39 | 4.30 | −1.47 −2.34 3.29 | 0.30 | 0.00 |
| I50 | 4.35 | 0.00 −4.35 0.03 | 0.23 | 0.00 |
| I51 | 4.43 | −3.97 1.96 −0.04 | 0.07 | 0.00 |
| I48 | 5.70 | −5.19 −1.84 1.51 | 2.05 | 0.30 |
| I46 | 6.32 | −5.08 0.34 3.73 | 0.48 | 0.28 |
| I27 | 6.81 | 6.80 0.31 −0.16 | 0.46 | 0.00 |
| I21 | 7.90 | −5.12 −4.59 3.88 | 0.51 | 0.00 |

These pairs are much closer than any of their kind in the perfect crystal: I–I at 3.12 Å, I–I at 3.37 Å and I–I at 3.44 Å.

VASP's levels round the last filled one were these, in eV.

```
 spin component 1
 k-point     1 :       0.2300    0.2280   -0.2500
  band No.  band energies     occupation
    163       2.2117      1.00000
    164       2.2856      1.00000
    165       2.3287      1.00000
    166       2.3471      1.00000
    167       2.5943      1.00000
    168       3.0410      1.00000
    169       4.3189      0.00000
    170       4.4402      0.00000
    171       4.4556      0.00000
    172       4.5255      0.00000
    173       4.6308      0.00000
    174       4.6859      0.00000
 spin component 2
 k-point     1 :       0.2300    0.2280   -0.2500
  band No.  band energies     occupation
    162       2.2008      1.00000
    163       2.2224      1.00000
    164       2.3194      1.00000
    165       2.3530      1.00000
    166       2.3900      1.00000
    167       2.6597      1.00000
    168       3.8095      0.00000
    169       4.3313      0.00000
    170       4.4499      0.00000
    171       4.4777      0.00000
    172       4.5364      0.00000
    173       4.6472      0.00000
```

The mean potential at the atoms differs from the perfect cell's so that −0.171 eV is added to each, and the perfect cell's highest filled level, 2.071 eV, is taken away. The shares are from VASP's projections on the atoms.

| Spin | Band | Level (eV) | Filling | Atoms spanned | Largest shares |
|---|---|---|---|---|---|
| up | 166 | 0.10 | 1.00 | 18.4 | I42 9%, I50 8%, I41 8% |
| up | 167 | 0.35 | 1.00 | 5.6 | I48 31%, I21 20%, I27 20% |
| up | 168 | 0.80 | 1.00 | 4.2 | I48 35%, I46 32%, I47 9% |
| up | 169 | 2.08 | 0.00 | 7.3 | Te14 28%, I21 15%, Te15 15% |
| down | 165 | 0.11 | 1.00 | 15.4 | I50 12%, I47 10%, I41 10% |
| down | 166 | 0.15 | 1.00 | 15.2 | I46 14%, I48 11%, I30 9% |
| down | 167 | 0.42 | 1.00 | 5.2 | I48 34%, I21 20%, I27 19% |
| down | 168 | 1.57 | 0.00 | 3.5 | I48 39%, I46 36%, I47 7% |

The extra carrier sits on I48, 5.7 Å away, so this state is a polaron at a distance from the defect, and a nearer ion might bind it more strongly.

E_defect − E_perfect = −1191.6561 − (−1169.1306) = −22.526 eV.

With the second sampling of k the same atoms gave this.

```
   1 F= -.11917527E+04 E0= -.11917527E+04  d E =-.104180E-16  mag=     1.0000
```

There the difference is −1191.7527 − (−1169.2427) = −22.510 eV. The error bar is √(0.016² + 0.003²), which is rounded to 0.02 eV.

Against the pure elements, with E_F = 0, E_f = −22.526 − (−24.341) = 1.82 ± 0.02 eV. It becomes 1.82 − (0.00) = 1.81 eV when I-rich and 1.82 − (−0.15) = 1.97 eV when I-poor.

Another start ended at nearly the same energy, in 13 min of wall time on 16 CPU cores.

```
1 F= -.11916533E+04 E0= -.11916533E+04  d E =-.117906E-13  mag=     1.0000
```

##### Charge −1

VASP printed this energy after each step of the relaxation, in eV, and then these last iterations.

```
   1 F= -.11869434E+04 E0= -.11869430E+04  d E =-.804258E-03
   1 F= -.11872343E+04 E0= -.11872343E+04  d E =-.118723E+04
   2 F= -.11874435E+04 E0= -.11874435E+04  d E =-.118744E+04
   3 F= -.11875793E+04 E0= -.11875793E+04  d E =-.118758E+04
   4 F= -.11877783E+04 E0= -.11877783E+04  d E =-.118778E+04
   5 F= -.11878845E+04 E0= -.11878845E+04  d E =-.118788E+04
   6 F= -.11879150E+04 E0= -.11879150E+04  d E =-.118791E+04
   7 F= -.11879322E+04 E0= -.11879322E+04  d E =-.118793E+04
   8 F= -.11879389E+04 E0= -.11879389E+04  d E =-.118794E+04
   9 F= -.11879432E+04 E0= -.11879432E+04  d E =-.118794E+04
  10 F= -.11879465E+04 E0= -.11879465E+04  d E =-.118795E+04
  11 F= -.11879495E+04 E0= -.11879495E+04  d E =-.118795E+04
  12 F= -.11879528E+04 E0= -.11879528E+04  d E =-.118795E+04
  13 F= -.11879560E+04 E0= -.11879560E+04  d E =-.118796E+04
  14 F= -.11879588E+04 E0= -.11879588E+04  d E =-.118796E+04
  15 F= -.11879620E+04 E0= -.11879620E+04  d E =-.118796E+04
  16 F= -.11879652E+04 E0= -.11879652E+04  d E =-.118797E+04
  17 F= -.11879709E+04 E0= -.11879709E+04  d E =-.118797E+04
  18 F= -.11879758E+04 E0= -.11879758E+04  d E =-.118798E+04
  19 F= -.11879763E+04 E0= -.11879763E+04  d E =-.118798E+04
  20 F= -.11879623E+04 E0= -.11879623E+04  d E =-.118796E+04
  21 F= -.11879857E+04 E0= -.11879857E+04  d E =-.118799E+04
  22 F= -.11879902E+04 E0= -.11879902E+04  d E =-.118799E+04
  23 F= -.11879947E+04 E0= -.11879947E+04  d E =-.118799E+04
  24 F= -.11880000E+04 E0= -.11880000E+04  d E =-.118800E+04
  25 F= -.11880081E+04 E0= -.11880081E+04  d E =-.118801E+04
  26 F= -.11880267E+04 E0= -.11880267E+04  d E =-.118803E+04
  27 F= -.11880410E+04 E0= -.11880410E+04  d E =-.118804E+04
  28 F= -.11880504E+04 E0= -.11880504E+04  d E =-.118805E+04
  29 F= -.11880664E+04 E0= -.11880664E+04  d E =-.118807E+04
  30 F= -.11880817E+04 E0= -.11880817E+04  d E =-.118808E+04
  31 F= -.11880997E+04 E0= -.11880997E+04  d E =-.118810E+04
  32 F= -.11881385E+04 E0= -.11881385E+04  d E =-.118814E+04
  33 F= -.11881599E+04 E0= -.11881599E+04  d E =-.118816E+04
  34 F= -.11882033E+04 E0= -.11882033E+04  d E =-.118820E+04
  35 F= -.11882826E+04 E0= -.11882826E+04  d E =-.118828E+04
  36 F= -.11883286E+04 E0= -.11883286E+04  d E =-.118833E+04
  37 F= -.11883350E+04 E0= -.11883350E+04  d E =-.118834E+04
  38 F= -.11883350E+04 E0= -.11883350E+04  d E =-.118833E+04
  39 F= -.11883608E+04 E0= -.11883608E+04  d E =-.118836E+04
  40 F= -.11883656E+04 E0= -.11883656E+04  d E =-.118837E+04
  41 F= -.11883676E+04 E0= -.11883676E+04  d E =-.118837E+04
   1 F= -.11883688E+04 E0= -.11883688E+04  d E =-.541089E-21

       N       E                     dE             d eps       ncg     rms          rms(c)
DAV:   1    -0.118854385507E+04   -0.11885E+04   -0.37749E+00   400   0.357E+00    0.461E+00
DAV:   2    -0.118841696803E+04    0.12689E+00   -0.38210E-01   360   0.140E+00    0.133E+00
DAV:   3    -0.118837177059E+04    0.45197E-01   -0.13132E-01   360   0.715E-01    0.668E-01
DAV:   4    -0.118836856071E+04    0.32099E-02   -0.57361E-02   372   0.427E-01    0.333E-01
DAV:   5    -0.118836893070E+04   -0.36999E-03   -0.80713E-03   408   0.158E-01    0.376E-01
DAV:   6    -0.118836883176E+04    0.98939E-04   -0.60152E-04   344   0.522E-02
   1 F= -.11883688E+04 E0= -.11883688E+04  d E =-.541089E-21

  free  energy   TOTEN  =     -1188.36883176 eV
  energy  without entropy=    -1188.36883176  energy(sigma->0) =    -1188.36883176
```

At this charge every ion could keep its nominal one. It started from PET-MAD's structure, slightly shaken. In 43 steps F fell by 1.43 eV, E0 ended at −1188.3688 eV, and the largest force ended at 0.027 eV/Å. Its electrons are even in number, and this run had no unpaired spins. The relaxation and the second sampling of k took 43 min of wall time on 16 CPU cores.

Its atoms are Mg 1 to 12, Te 13 to 16 and I 17 to 57. These are the relaxed atoms nearest to the defect, and any others that moved far.

| Atom | From the defect (Å) | Offset x, y, z (Å) | Moved (Å) |
|---|---|---|---|
| I57 (the defect's) | 0.00 | 0.00 0.00 0.00 |  |
| Mg5 | 2.73 | 0.98 1.81 1.79 | 0.11 |
| Te15 | 3.34 | −2.91 −0.94 1.33 | 0.66 |
| I47 | 3.56 | −2.34 −2.50 −0.99 | 3.28 |
| I31 | 3.85 | 3.34 1.93 0.00 | 0.11 |
| I44 | 3.98 | −0.13 3.98 0.06 | 0.09 |
| I26 | 4.11 | 2.24 −0.31 3.43 | 0.13 |
| I43 | 4.13 | −1.19 1.73 3.55 | 0.20 |
| I49 | 4.17 | 1.03 1.86 −3.58 | 0.06 |
| I28 | 4.21 | 3.53 −2.30 −0.07 | 0.05 |
| I52 | 4.37 | 1.00 −2.31 −3.57 | 0.06 |
| I51 | 4.39 | −3.95 1.90 −0.10 | 0.06 |
| I39 | 4.41 | −1.65 −2.49 3.24 | 0.32 |
| I50 | 4.47 | 0.03 −4.47 0.11 | 0.24 |
| I48 | 5.82 | −5.26 −2.35 0.83 | 1.75 |
| I46 | 6.04 | −4.89 0.12 3.55 | 0.39 |
| I30 | 6.68 | 3.22 5.86 0.00 | 0.33 |
| I27 | 6.85 | 6.84 0.26 −0.17 | 0.52 |
| I24 | 7.26 | −3.76 −6.21 0.21 | 0.34 |
| I21 | 7.87 | −5.19 −4.56 3.78 | 0.37 |

These pairs are much closer than any of their kind in the perfect crystal: I–I at 3.26 Å, I–I at 3.35 Å and I–I at 3.38 Å.

VASP's levels round the last filled one were these, in eV.

```
 k-point     1 :       0.2300    0.2280   -0.2500
  band No.  band energies     occupation
    163       2.4754      2.00000
    164       2.5603      2.00000
    165       2.5893      2.00000
    166       2.6858      2.00000
    167       2.8010      2.00000
    168       3.0989      2.00000
    169       4.3334      0.00000
    170       4.4873      0.00000
    171       4.5741      0.00000
    172       4.6358      0.00000
    173       4.7194      0.00000
    174       4.7633      0.00000
```

The mean potential at the atoms differs from the perfect cell's so that −0.164 eV is added to each, and the perfect cell's highest filled level, 2.071 eV, is taken away. The shares are from VASP's projections on the atoms.

| Band | Level (eV) | Filling | Atoms spanned | Largest shares |
|---|---|---|---|---|
| 163 | 0.24 | 1.00 | 8.4 | I57 30%, I46 8%, I26 7% |
| 164 | 0.33 | 1.00 | 12.8 | I47 16%, I50 13%, I27 10% |
| 165 | 0.35 | 1.00 | 8.5 | I57 28%, I48 11%, I30 8% |
| 166 | 0.45 | 1.00 | 7.1 | I57 33%, I46 9%, I44 8% |
| 167 | 0.57 | 1.00 | 10.9 | I48 18%, I47 15%, I27 9% |
| 168 | 0.86 | 1.00 | 5.3 | I48 32%, I47 24%, I46 13% |
| 169 | 2.10 | 0.00 | 4.9 | Te14 37%, I30 19%, I23 10% |

VASP's potentials at the atoms were these, in eV.

```
       1 -42.4836       2 -42.4944       3 -42.5101       4 -42.4756       5 -41.5887
       6 -42.4458       7 -42.4251       8 -42.4832       9 -42.5398      10 -42.4287
      11 -41.9665      12 -42.4755      13 -98.1992      14 -98.1803      15 -97.7018
      16 -97.8496      17 -97.4994      18 -97.5263      19 -97.4156      20 -97.4798
      21 -97.3656      22 -97.2542      23 -97.6079      24 -97.2097      25 -97.5121
      26 -97.2111      27 -97.1677      28 -97.4973      29 -97.4924      30 -97.4733
      31 -97.5168      32 -97.4552      33 -97.5124      34 -97.4919      35 -97.4367
      36 -97.4881      37 -97.4671      38 -97.5147      39 -97.2399      40 -97.4417
      41 -97.2564      42 -97.0056      43 -96.7026      44 -97.2051      45 -97.4754
      46 -96.6088      47 -97.1282      48 -97.0862      49 -97.4516      50 -97.2146
      51 -97.1664      52 -97.4903      53 -97.6047      54 -97.4899      55 -97.4703
      56 -97.4449      57 -96.1871
```

The point-charge model gives +0.173 eV for the images. Beyond 5.52 Å the 40 far atoms' potentials differ from the model's by −0.168 V, with a scatter of 0.163 V. So E_corr = 0.173 − (−1)(−0.168) = +0.005 eV.

E_defect − E_perfect = −1188.3688 − (−1169.1306) = −19.238 eV.

With the second sampling of k the same atoms gave this.

```
   1 F= -.11884224E+04 E0= -.11884224E+04  d E =-.598529E-14
```

There the difference is −1188.4224 − (−1169.2427) = −19.180 eV. The error bar is √(0.059² + 0.163² + 0.001²), which is rounded to 0.18 eV.

Against the pure elements, with E_F = 0, E_f = −19.238 + (0.005) − (−24.341) + (−1)(1.764) = 3.34 ± 0.18 eV. It becomes 3.34 − (0.00) = 3.34 eV when I-rich and 3.34 − (−0.15) = 3.50 eV when I-poor.

Another start, from the atoms of charge 0, ended at nearly the same energy, in 40 min of wall time on 16 CPU cores.

```
1 F= -.11883693E+04 E0= -.11883693E+04  d E =-.217675E-19
```

##### Its transition levels

Its lowest states cross where E_F = (3.34 − (0.02))/2 = 1.66 eV, from +1 to −1.

#### The I-on-Te antisite, on site Te1

##### Charge +3

VASP printed this energy after each step of the relaxation, in eV, and then these last iterations.

```
   1 F= -.11724899E+04 E0= -.11724788E+04  d E =-.220444E-01
   1 F= -.11725307E+04 E0= -.11725200E+04  d E =-.117253E+04
   2 F= -.11725388E+04 E0= -.11725285E+04  d E =-.117254E+04
   3 F= -.11725406E+04 E0= -.11725306E+04  d E =-.117254E+04
   1 F= -.11725413E+04 E0= -.11725312E+04  d E =-.202025E-01

       N       E                     dE             d eps       ncg     rms          rms(c)
DAV:   1    -0.117258648369E+04   -0.11726E+04   -0.94701E-01   376   0.179E+00    0.230E+00
DAV:   2    -0.117255288018E+04    0.33604E-01   -0.11783E-01   352   0.787E-01    0.725E-01
DAV:   3    -0.117254279010E+04    0.10090E-01   -0.48010E-02   352   0.418E-01    0.300E-01
DAV:   4    -0.117254125250E+04    0.15376E-02   -0.16186E-02   352   0.233E-01    0.171E-01
DAV:   5    -0.117254125088E+04    0.16234E-05   -0.37985E-03   360   0.108E-01    0.103E-01
DAV:   6    -0.117254126065E+04   -0.97753E-05   -0.47826E-04   216   0.400E-02
   1 F= -.11725413E+04 E0= -.11725312E+04  d E =-.202025E-01

  free  energy   TOTEN  =     -1172.54126065 eV
  energy  without entropy=    -1172.52105817  energy(sigma->0) =    -1172.53115941
```

It started from the perfect crystal's positions, slightly shaken. In 5 steps F fell by 0.05 eV, E0 ended at −1172.5312 eV, and the largest force ended at 0.020 eV/Å. Its electrons are even in number, and this run had no unpaired spins. The relaxation and the second sampling of k took 8 min of wall time on 16 CPU cores.

Its atoms are Mg 1 to 12, Te 13 to 15 and I 16 to 56. These are the relaxed atoms nearest to the defect, and any others that moved far.

| Atom | From the defect (Å) | Offset x, y, z (Å) | Moved (Å) |
|---|---|---|---|
| I36 (the defect's) | 0.00 | 0.00 0.00 0.00 | 0.02 |
| I39 | 2.82 | 1.16 −1.88 1.74 | 0.05 |
| I48 | 2.82 | −1.17 −1.89 −1.72 | 0.07 |
| I47 | 2.98 | 2.42 0.25 −1.71 | 0.02 |
| I46 | 2.98 | −2.42 0.27 1.72 | 0.02 |
| I51 | 3.16 | −1.30 2.28 −1.75 | 0.06 |
| I43 | 3.17 | 1.30 2.29 1.76 | 0.07 |
| Mg5 | 4.34 | 3.64 2.36 0.00 | 0.03 |
| Mg11 | 4.35 | −3.64 2.37 0.00 | 0.05 |
| Te15 | 4.74 | 0.00 4.74 0.01 | 0.03 |
| I20 | 4.94 | −2.47 −3.89 1.77 | 0.02 |
| I50 | 4.95 | 2.46 −3.92 −1.75 | 0.03 |
| I25 | 5.10 | 4.80 0.26 1.69 | 0.00 |
| I26 | 5.10 | −4.81 0.28 −1.69 | 0.02 |

These pairs are much closer than any of their kind in the perfect crystal: I–I at 2.82 Å, I–I at 2.82 Å, I–I at 2.98 Å and I–I at 2.98 Å.

VASP's levels round the last filled one were these, in eV.

```
 k-point     1 :       0.2300    0.2280   -0.2500
  band No.  band energies     occupation
    158       1.7808      2.00000
    159       1.8013      2.00000
    160       1.8462      2.00000
    161       1.8526      2.00000
    162       1.9275      1.89427
    163       1.9387      1.59088
    164       1.9595      0.51485
    165       3.0709      0.00000
    166       3.0973      0.00000
    167       3.1781      0.00000
    168       4.1370      0.00000
    169       4.1681      0.00000
```

The mean potential at the atoms differs from the perfect cell's so that +0.044 eV is added to each, and the perfect cell's highest filled level, 2.071 eV, is taken away. The shares are from VASP's projections on the atoms.

| Band | Level (eV) | Filling | Atoms spanned | Largest shares |
|---|---|---|---|---|
| 163 | −0.09 | 0.80 | 34.9 | I21 4%, I42 4%, I19 4% |
| 164 | −0.07 | 0.26 | 31.8 | I18 6%, I29 6%, I27 5% |
| 165 | 1.04 | 0.00 | 4.8 | I36 34%, I47 19%, I46 19% |
| 166 | 1.07 | 0.00 | 5.3 | I36 34%, I39 21%, I48 11% |
| 167 | 1.15 | 0.00 | 5 | I36 35%, I48 18%, I39 18% |

The orbital that holds the hole, or part of it, spans 34.9 atoms and lies near the valence band's edge, so the hole has gone to the band. From this start the defect doesn't localise that carrier, so this isn't counted as a charge state of its own. The carrier is taken as free, which leaves out any weaker binding.

##### Charge +2

VASP printed this energy after each step of the relaxation, in eV, and then these last iterations.

```
   1 F= -.11705339E+04 E0= -.11705311E+04  d E =-.564122E-02  mag=     0.9751
   1 F= -.11705754E+04 E0= -.11705733E+04  d E =-.117058E+04  mag=     0.9901
   2 F= -.11705829E+04 E0= -.11705810E+04  d E =-.117058E+04  mag=     0.9903
   3 F= -.11705844E+04 E0= -.11705826E+04  d E =-.117058E+04  mag=     0.9896
   4 F= -.11705859E+04 E0= -.11705842E+04  d E =-.117059E+04  mag=     0.9897
   1 F= -.11705860E+04 E0= -.11705843E+04  d E =-.349447E-02  mag=     0.9911
   1 F= -.11705864E+04 E0= -.11705847E+04  d E =-.341477E-02  mag=     0.9888

       N       E                     dE             d eps       ncg     rms          rms(c)
DAV:   1    -0.117060838517E+04   -0.11706E+04   -0.47967E-01   752   0.124E+00    0.170E+00
DAV:   2    -0.117059212251E+04    0.16263E-01   -0.42759E-02   704   0.464E-01    0.530E-01
DAV:   3    -0.117058657544E+04    0.55471E-02   -0.17134E-02   720   0.247E-01    0.213E-01
DAV:   4    -0.117058642284E+04    0.15260E-03   -0.56658E-03   720   0.131E-01    0.133E-01
DAV:   5    -0.117058643607E+04   -0.13228E-04   -0.55372E-04   616   0.446E-02
   1 F= -.11705864E+04 E0= -.11705847E+04  d E =-.341477E-02  mag=     0.9888

  free  energy   TOTEN  =     -1170.58643607 eV
  energy  without entropy=    -1170.58302129  energy(sigma->0) =    -1170.58472868
```

It started from the perfect crystal's positions, slightly shaken. In 7 steps F fell by 0.05 eV, E0 ended at −1170.5847 eV, and the largest force ended at 0.018 eV/Å. The cell's moment is 0.99 μB. The relaxation and the second sampling of k took 15 min of wall time on 16 CPU cores.

Its atoms are Mg 1 to 12, Te 13 to 15 and I 16 to 56. These are the relaxed atoms nearest to the defect, and any others that moved far or hold much spin, with the moments that VASP found in their spheres.

| Atom | From the defect (Å) | Offset x, y, z (Å) | Moved (Å) | Moment (μB) |
|---|---|---|---|---|
| I36 (the defect's) | 0.00 | 0.00 0.00 0.00 | 0.02 | 0.00 |
| I39 | 2.81 | 1.16 −1.88 1.74 | 0.05 | 0.01 |
| I48 | 2.82 | −1.17 −1.89 −1.73 | 0.07 | 0.01 |
| I47 | 2.98 | 2.42 0.26 −1.71 | 0.02 | 0.00 |
| I46 | 2.98 | −2.42 0.28 1.72 | 0.01 | 0.01 |
| I51 | 3.16 | −1.30 2.28 −1.75 | 0.06 | 0.00 |
| I43 | 3.17 | 1.31 2.29 1.77 | 0.07 | 0.00 |
| Mg5 | 4.35 | 3.65 2.38 0.01 | 0.04 | 0.00 |
| Mg11 | 4.36 | −3.64 2.39 0.00 | 0.05 | 0.00 |
| Te15 | 4.74 | 0.00 4.74 0.00 | 0.03 | 0.00 |
| I20 | 4.95 | −2.48 −3.89 1.77 | 0.01 | 0.03 |
| I50 | 4.96 | 2.47 −3.92 −1.76 | 0.03 | 0.02 |
| I25 | 5.10 | 4.81 0.28 1.69 | 0.01 | 0.04 |
| I26 | 5.10 | −4.81 0.29 −1.69 | 0.02 | 0.02 |

These pairs are much closer than any of their kind in the perfect crystal: I–I at 2.81 Å, I–I at 2.82 Å, I–I at 2.98 Å and I–I at 2.98 Å.

VASP's levels round the last filled one were these, in eV.

```
 spin component 1
 k-point     1 :       0.2300    0.2280   -0.2500
  band No.  band energies     occupation
    159       1.7961      1.00000
    160       1.8429      1.00000
    161       1.8479      1.00000
    162       1.9251      0.99997
    163       1.9398      0.99848
    164       1.9441      0.99615
    165       3.0542      0.00000
    166       3.0829      0.00000
    167       3.1622      0.00000
    168       4.1357      0.00000
    169       4.1740      0.00000
    170       4.2451      0.00000
 spin component 2
 k-point     1 :       0.2300    0.2280   -0.2500
  band No.  band energies     occupation
    158       1.8055      1.00000
    159       1.8320      1.00000
    160       1.8693      1.00000
    161       1.8734      1.00000
    162       1.9490      0.98962
    163       1.9569      0.96038
    164       2.0043      0.05541
    165       3.0583      0.00000
    166       3.0870      0.00000
    167       3.1667      0.00000
    168       4.1449      0.00000
    169       4.1848      0.00000
```

The mean potential at the atoms differs from the perfect cell's so that +0.019 eV is added to each, and the perfect cell's highest filled level, 2.071 eV, is taken away. The shares are from VASP's projections on the atoms.

| Spin | Band | Level (eV) | Filling | Atoms spanned | Largest shares |
|---|---|---|---|---|---|
| up | 164 | −0.11 | 1.00 | 35.7 | I44 6%, I23 4%, I56 4% |
| up | 165 | 1.00 | 0.00 | 5.1 | I36 34%, I47 16%, I46 16% |
| up | 166 | 1.03 | 0.00 | 5.4 | I36 34%, I39 19%, I48 10% |
| up | 167 | 1.11 | 0.00 | 5 | I36 35%, I39 19%, I48 16% |
| down | 163 | −0.10 | 0.96 | 31.9 | I26 6%, I44 6%, I21 5% |
| down | 164 | −0.05 | 0.06 | 27.2 | I18 8%, I29 8%, I25 5% |
| down | 165 | 1.01 | 0.00 | 5.1 | I36 34%, I47 16%, I46 16% |
| down | 166 | 1.03 | 0.00 | 5.5 | I36 34%, I39 19%, I48 10% |
| down | 167 | 1.11 | 0.00 | 5 | I36 35%, I39 19%, I48 16% |

The orbital that holds the hole, or part of it, spans 27.2 atoms and lies near the valence band's edge, so the hole has gone to the band. From this start the defect doesn't localise that carrier, so this isn't counted as a charge state of its own. The carrier is taken as free, which leaves out any weaker binding.

##### Charge +1

VASP printed this energy after each step of the relaxation, in eV, and then these last iterations.

```
   1 F= -.11685174E+04 E0= -.11685174E+04  d E =-.769222E-16
   1 F= -.11685675E+04 E0= -.11685675E+04  d E =-.116857E+04
   2 F= -.11685781E+04 E0= -.11685781E+04  d E =-.116858E+04
   3 F= -.11685802E+04 E0= -.11685802E+04  d E =-.116858E+04
   4 F= -.11685817E+04 E0= -.11685817E+04  d E =-.116858E+04
   1 F= -.11685820E+04 E0= -.11685820E+04  d E =-.305783E-13

       N       E                     dE             d eps       ncg     rms          rms(c)
DAV:   1    -0.116868560184E+04   -0.11687E+04   -0.18998E+00   376   0.255E+00    0.318E+00
DAV:   2    -0.116860853745E+04    0.77064E-01   -0.22913E-01   352   0.103E+00    0.989E-01
DAV:   3    -0.116858503270E+04    0.23505E-01   -0.73290E-02   360   0.523E-01    0.526E-01
DAV:   4    -0.116858232587E+04    0.27068E-02   -0.27689E-02   360   0.318E-01    0.309E-01
DAV:   5    -0.116858196568E+04    0.36019E-03   -0.52500E-03   400   0.155E-01    0.186E-01
DAV:   6    -0.116858196170E+04    0.39811E-05   -0.90490E-04   328   0.557E-02
   1 F= -.11685820E+04 E0= -.11685820E+04  d E =-.305783E-13

  free  energy   TOTEN  =     -1168.58196170 eV
  energy  without entropy=    -1168.58196170  energy(sigma->0) =    -1168.58196170
```

It started from the perfect crystal's positions, slightly shaken. In 6 steps F fell by 0.06 eV, E0 ended at −1168.5820 eV, and the largest force ended at 0.039 eV/Å. Its electrons are even in number, and this run had no unpaired spins. The relaxation and the second sampling of k took 11 min of wall time on 16 CPU cores.

Its atoms are Mg 1 to 12, Te 13 to 15 and I 16 to 56. These are the relaxed atoms nearest to the defect, and any others that moved far.

| Atom | From the defect (Å) | Offset x, y, z (Å) | Moved (Å) |
|---|---|---|---|
| I36 (the defect's) | 0.00 | 0.00 0.00 0.00 | 0.01 |
| I39 | 2.81 | 1.16 −1.87 1.75 | 0.04 |
| I48 | 2.82 | −1.16 −1.89 −1.73 | 0.07 |
| I47 | 2.98 | 2.43 0.27 −1.70 | 0.01 |
| I46 | 2.98 | −2.43 0.28 1.71 | 0.01 |
| I51 | 3.16 | −1.30 2.28 −1.75 | 0.07 |
| I43 | 3.18 | 1.32 2.30 1.76 | 0.07 |
| Mg11 | 4.37 | −3.66 2.39 −0.01 | 0.07 |
| Mg5 | 4.38 | 3.68 2.39 0.02 | 0.07 |
| Te15 | 4.75 | 0.02 4.75 0.00 | 0.03 |
| I20 | 4.96 | −2.48 −3.90 1.78 | 0.03 |
| I50 | 4.97 | 2.48 −3.92 −1.76 | 0.04 |
| I26 | 5.10 | −4.80 0.28 −1.69 | 0.01 |
| I25 | 5.10 | 4.81 0.28 1.69 | 0.00 |

These pairs are much closer than any of their kind in the perfect crystal: I–I at 2.81 Å, I–I at 2.82 Å, I–I at 2.98 Å and I–I at 2.98 Å.

VASP's levels round the last filled one were these, in eV.

```
 k-point     1 :       0.2300    0.2280   -0.2500
  band No.  band energies     occupation
    159       1.8441      2.00000
    160       1.8702      2.00000
    161       1.9082      2.00000
    162       1.9585      2.00000
    163       1.9701      2.00000
    164       2.0114      2.00000
    165       3.0503      0.00000
    166       3.0800      0.00000
    167       3.1615      0.00000
    168       4.1709      0.00000
    169       4.2288      0.00000
    170       4.3215      0.00000
```

The mean potential at the atoms differs from the perfect cell's so that −0.001 eV is added to each, and the perfect cell's highest filled level, 2.071 eV, is taken away. The shares are from VASP's projections on the atoms.

| Band | Level (eV) | Filling | Atoms spanned | Largest shares |
|---|---|---|---|---|
| 164 | −0.06 | 1.00 | 20.6 | I18 11%, I29 9%, I25 7% |
| 165 | 0.98 | 0.00 | 5.2 | I36 34%, I48 18%, I47 13% |
| 166 | 1.01 | 0.00 | 5.5 | I36 33%, I39 16%, I47 12% |
| 167 | 1.09 | 0.00 | 5 | I36 35%, I39 21%, I48 15% |

VASP's potentials at the atoms were these, in eV.

```
       1 -42.3013       2 -42.3237       3 -42.3193       4 -42.3166       5 -42.3595
       6 -42.3006       7 -42.2969       8 -42.3199       9 -42.3302      10 -42.3143
      11 -42.3666      12 -42.3044      13 -98.4028      14 -98.4525      15 -98.5322
      16 -97.2929      17 -97.3405      18 -97.6653      19 -97.2958      20 -97.6979
      21 -97.5287      22 -97.6597      23 -97.5289      24 -97.3314      25 -97.4692
      26 -97.4767      27 -97.6592      28 -97.3335      29 -97.7141      30 -97.6637
      31 -97.3498      32 -97.3233      33 -97.3325      34 -97.2866      35 -97.2956
      36-101.5344      37 -97.3200      38 -97.3576      39 -98.1980      40 -97.3055
      41 -97.8910      42 -97.5182      43 -98.0286      44 -97.5219      45 -97.3423
      46 -97.9496      47 -97.9542      48 -98.1909      49 -97.3313      50 -97.8745
      51 -98.0622      52 -97.3653      53 -97.3464      54 -97.3437      55 -97.3115
      56 -97.3096
```

The point-charge model gives +0.173 eV for the images. Beyond 5.52 Å the 38 far atoms' potentials differ from the model's by −0.014 V, with a scatter of 0.055 V. So E_corr = 0.173 − (+1)(−0.014) = +0.187 eV.

E_defect − E_perfect = −1168.5820 − (−1169.1306) = 0.549 eV.

With the second sampling of k the same atoms gave this.

```
   1 F= -.11687112E+04 E0= -.11687112E+04  d E =-.201767E-21
```

There the difference is −1168.7112 − (−1169.2427) = 0.532 eV. The error bar is √(0.017² + 0.055² + 0.001²), which is rounded to 0.06 eV.

Against the pure elements, with E_F = 0, E_f = 0.549 + (0.187) + (−25.246) − (−24.341) + (+1)(1.764) = 1.60 ± 0.06 eV. It becomes 1.60 + (−0.65) − (0.00) = 0.94 eV when I-rich and 1.60 + (−0.02) − (−0.15) = 1.73 eV when I-poor.

##### Charge 0

VASP printed this energy after each step of the relaxation, in eV, and then these last iterations.

```
   1 F= -.11657317E+04 E0= -.11657317E+04  d E =-.116910E-20  mag=     1.0000
   1 F= -.11657922E+04 E0= -.11657922E+04  d E =-.116579E+04  mag=     1.0000
   2 F= -.11658361E+04 E0= -.11658361E+04  d E =-.116584E+04  mag=     1.0000
   3 F= -.11658402E+04 E0= -.11658402E+04  d E =-.116584E+04  mag=     1.0000
   4 F= -.11658421E+04 E0= -.11658421E+04  d E =-.116584E+04  mag=     1.0000
   1 F= -.11658422E+04 E0= -.11658422E+04  d E =-.144127E-16  mag=     1.0000

       N       E                     dE             d eps       ncg     rms          rms(c)
...
DAV:   4    -0.116584291799E+04    0.51177E-02   -0.75163E-02   752   0.493E-01    0.411E-01
DAV:   5    -0.116584308187E+04   -0.16388E-03   -0.11526E-02   768   0.194E-01    0.431E-01
DAV:   6    -0.116584284524E+04    0.23664E-03   -0.91159E-04   736   0.727E-02    0.251E-01
DAV:   7    -0.116584235788E+04    0.48735E-03   -0.48673E-04   616   0.775E-02    0.619E-02
DAV:   8    -0.116584223508E+04    0.12281E-03   -0.64016E-04   648   0.608E-02    0.681E-02
DAV:   9    -0.116584224245E+04   -0.73725E-05   -0.28374E-04   432   0.294E-02
   1 F= -.11658422E+04 E0= -.11658422E+04  d E =-.144127E-16  mag=     1.0000

  free  energy   TOTEN  =     -1165.84224245 eV
  energy  without entropy=    -1165.84224245  energy(sigma->0) =    -1165.84224245
```

It started from PET-MAD's structure, slightly shaken. In 6 steps F fell by 0.11 eV, E0 ended at −1165.8422 eV, and the largest force ended at 0.024 eV/Å. The cell's moment is 1.00 μB. The relaxation and the second sampling of k took 11 min of wall time on 16 CPU cores.

Its atoms are Mg 1 to 12, Te 13 to 15 and I 16 to 56. These are the relaxed atoms nearest to the defect, and any others that moved far or hold much spin, with the moments that VASP found in their spheres.

| Atom | From the defect (Å) | Offset x, y, z (Å) | Moved (Å) | Moment (μB) |
|---|---|---|---|---|
| I36 (the defect's) | 0.00 | 0.00 0.00 0.00 | 0.09 | 0.20 |
| I39 | 2.78 | 1.13 −1.83 1.76 | 0.09 | 0.01 |
| I48 | 2.78 | −1.13 −1.85 −1.74 | 0.10 | 0.01 |
| I51 | 3.16 | −1.31 2.34 −1.68 | 0.13 | 0.00 |
| I43 | 3.17 | 1.31 2.34 1.70 | 0.14 | 0.00 |
| I47 | 3.33 | 2.69 0.44 −1.92 | 0.36 | 0.22 |
| I46 | 3.34 | −2.68 0.47 1.95 | 0.36 | 0.21 |
| Mg5 | 4.36 | 3.64 2.40 −0.11 | 0.13 | 0.00 |
| Mg11 | 4.36 | −3.64 2.41 0.13 | 0.12 | 0.00 |
| Te15 | 4.81 | 0.01 4.81 0.01 | 0.01 | 0.00 |
| I20 | 4.86 | −2.51 −3.75 1.79 | 0.05 | 0.00 |
| I50 | 4.87 | 2.49 −3.81 −1.72 | 0.01 | 0.00 |
| I26 | 5.07 | −4.78 0.35 −1.64 | 0.05 | 0.00 |
| I25 | 5.07 | 4.78 0.35 1.66 | 0.05 | 0.00 |

These pairs are much closer than any of their kind in the perfect crystal: I–I at 2.78 Å, I–I at 2.78 Å, I–I at 3.16 Å and I–I at 3.17 Å.

VASP's levels round the last filled one were these, in eV.

```
 spin component 1
 k-point     1 :       0.2300    0.2280   -0.2500
  band No.  band energies     occupation
    160       1.9747      1.00000
    161       2.0054      1.00000
    162       2.0520      1.00000
    163       2.1504      1.00000
    164       2.2066      1.00000
    165       2.6021      1.00000
    166       3.4866      0.00000
    167       3.5991      0.00000
    168       4.2207      0.00000
    169       4.2917      0.00000
    170       4.3898      0.00000
    171       4.4265      0.00000
 spin component 2
 k-point     1 :       0.2300    0.2280   -0.2500
  band No.  band energies     occupation
    159       1.9584      1.00000
    160       2.0142      1.00000
    161       2.0503      1.00000
    162       2.1235      1.00000
    163       2.2164      1.00000
    164       2.2667      1.00000
    165       3.1639      0.00000
    166       3.5578      0.00000
    167       3.6664      0.00000
    168       4.2232      0.00000
    169       4.2931      0.00000
    170       4.3946      0.00000
```

The mean potential at the atoms differs from the perfect cell's so that 0.000 eV is added to each, and the perfect cell's highest filled level, 2.071 eV, is taken away. The shares are from VASP's projections on the atoms.

| Spin | Band | Level (eV) | Filling | Atoms spanned | Largest shares |
|---|---|---|---|---|---|
| up | 164 | 0.14 | 1.00 | 7.9 | I47 24%, I46 21%, I27 9% |
| up | 165 | 0.53 | 1.00 | 5 | I47 26%, I46 26%, I36 25% |
| up | 166 | 1.42 | 0.00 | 4.3 | I36 37%, I48 22%, I39 19% |
| up | 167 | 1.53 | 0.00 | 4.3 | I36 38%, I39 21%, I48 18% |
| down | 163 | 0.15 | 1.00 | 6.6 | I46 31%, I47 20%, I42 6% |
| down | 164 | 0.20 | 1.00 | 6.8 | I47 28%, I46 23%, I27 9% |
| down | 165 | 1.09 | 0.00 | 4.1 | I47 30%, I46 29%, I36 26% |
| down | 166 | 1.49 | 0.00 | 4.3 | I36 38%, I48 21%, I39 19% |
| down | 167 | 1.60 | 0.00 | 4.3 | I36 38%, I39 21%, I48 18% |

E_defect − E_perfect = −1165.8422 − (−1169.1306) = 3.288 eV.

With the second sampling of k the same atoms gave this.

```
   1 F= -.11659558E+04 E0= -.11659558E+04  d E =-.228091E-15  mag=     1.0000
```

There the difference is −1165.9558 − (−1169.2427) = 3.287 eV. The error bar is √(0.001² + 0.001²), which is rounded to 0.01 eV.

Against the pure elements, with E_F = 0, E_f = 3.288 + (−25.246) − (−24.341) = 2.38 ± 0.01 eV. It becomes 2.38 + (−0.65) − (0.00) = 1.73 eV when I-rich and 2.38 + (−0.02) − (−0.15) = 2.52 eV when I-poor.

##### Charge −1

VASP printed this energy after each step of the relaxation, in eV, and then these last iterations.

```
   1 F= -.11614158E+04 E0= -.11614069E+04  d E =-.179675E-01
   1 F= -.11621074E+04 E0= -.11620995E+04  d E =-.116211E+04
   2 F= -.11623699E+04 E0= -.11623695E+04  d E =-.116237E+04
   3 F= -.11625096E+04 E0= -.11625096E+04  d E =-.116251E+04
   4 F= -.11626553E+04 E0= -.11626553E+04  d E =-.116266E+04
   5 F= -.11627350E+04 E0= -.11627350E+04  d E =-.116274E+04
   6 F= -.11628745E+04 E0= -.11628745E+04  d E =-.116287E+04
   7 F= -.11630193E+04 E0= -.11630193E+04  d E =-.116302E+04
   8 F= -.11630654E+04 E0= -.11630654E+04  d E =-.116307E+04
   9 F= -.11630955E+04 E0= -.11630955E+04  d E =-.116310E+04
  10 F= -.11631139E+04 E0= -.11631139E+04  d E =-.116311E+04
  11 F= -.11631228E+04 E0= -.11631228E+04  d E =-.116312E+04
  12 F= -.11631304E+04 E0= -.11631304E+04  d E =-.116313E+04
  13 F= -.11631356E+04 E0= -.11631356E+04  d E =-.116314E+04
  14 F= -.11631403E+04 E0= -.11631403E+04  d E =-.116314E+04
  15 F= -.11631459E+04 E0= -.11631459E+04  d E =-.116315E+04
  16 F= -.11631489E+04 E0= -.11631489E+04  d E =-.116315E+04
  17 F= -.11631516E+04 E0= -.11631516E+04  d E =-.116315E+04
  18 F= -.11631533E+04 E0= -.11631533E+04  d E =-.116315E+04
  19 F= -.11631544E+04 E0= -.11631544E+04  d E =-.116315E+04
   1 F= -.11631562E+04 E0= -.11631562E+04  d E =-.260713E-18

       N       E                     dE             d eps       ncg     rms          rms(c)
DAV:   1    -0.116342053467E+04   -0.11634E+04   -0.56978E+00   400   0.418E+00    0.546E+00
DAV:   2    -0.116323057456E+04    0.18996E+00   -0.55388E-01   364   0.161E+00    0.174E+00
DAV:   3    -0.116316008682E+04    0.70488E-01   -0.20705E-01   368   0.856E-01    0.834E-01
DAV:   4    -0.116315556541E+04    0.45214E-02   -0.87263E-02   376   0.513E-01    0.366E-01
DAV:   5    -0.116315627369E+04   -0.70828E-03   -0.11167E-02   384   0.185E-01    0.466E-01
DAV:   6    -0.116315617115E+04    0.10254E-03   -0.83974E-04   360   0.599E-02
   1 F= -.11631562E+04 E0= -.11631562E+04  d E =-.260713E-18

  free  energy   TOTEN  =     -1163.15617115 eV
  energy  without entropy=    -1163.15617115  energy(sigma->0) =    -1163.15617115
```

It started from the perfect crystal's positions, slightly shaken. In 21 steps F fell by 1.74 eV, E0 ended at −1163.1562 eV, and the largest force ended at 0.033 eV/Å. Its electrons are even in number, and this run had no unpaired spins. The relaxation and the second sampling of k took 27 min of wall time on 16 CPU cores.

Its atoms are Mg 1 to 12, Te 13 to 15 and I 16 to 56. These are the relaxed atoms nearest to the defect, and any others that moved far.

| Atom | From the defect (Å) | Offset x, y, z (Å) | Moved (Å) |
|---|---|---|---|
| I36 (the defect's) | 0.00 | 0.00 0.00 0.00 | 1.23 |
| I48 | 2.81 | −0.08 −1.14 −2.57 | 0.64 |
| I39 | 2.87 | 2.43 −1.09 1.06 | 0.72 |
| I46 | 3.02 | −1.83 1.57 1.82 | 0.58 |
| I20 | 3.86 | −1.88 −3.01 1.52 | 0.17 |
| I51 | 3.92 | −0.59 3.31 −2.02 | 0.10 |
| I47 | 4.12 | 3.22 1.30 −2.23 | 0.21 |
| I43 | 4.20 | 2.02 3.41 1.38 | 0.09 |
| Mg11 | 4.40 | −2.88 3.32 −0.26 | 0.09 |
| I26 | 4.50 | −3.92 1.15 −1.89 | 0.26 |
| I50 | 4.96 | 3.25 −3.01 −2.24 | 0.18 |
| I55 | 5.08 | 0.74 1.24 4.87 | 0.05 |
| Mg5 | 5.23 | 4.14 3.16 −0.51 | 0.28 |
| I29 | 5.40 | −4.04 −2.94 −2.05 | 0.03 |
| I41 | 5.99 | 5.15 −2.72 1.41 | 0.35 |

These pairs are much closer than any of their kind in the perfect crystal: I–I at 2.81 Å, I–I at 2.87 Å, I–I at 3.02 Å and I–I at 3.19 Å.

VASP's levels round the last filled one were these, in eV.

```
 k-point     1 :       0.2300    0.2280   -0.2500
  band No.  band energies     occupation
    160       2.1542      2.00000
    161       2.2256      2.00000
    162       2.3340      2.00000
    163       2.4544      2.00000
    164       2.7892      2.00000
    165       2.7991      2.00000
    166       3.9219      0.00000
    167       4.1311      0.00000
    168       4.2126      0.00000
    169       4.3485      0.00000
    170       4.4548      0.00000
    171       4.4924      0.00000
```

The mean potential at the atoms differs from the perfect cell's so that +0.014 eV is added to each, and the perfect cell's highest filled level, 2.071 eV, is taken away. The shares are from VASP's projections on the atoms.

| Band | Level (eV) | Filling | Atoms spanned | Largest shares |
|---|---|---|---|---|
| 161 | 0.17 | 1.00 | 14.1 | I47 13%, I43 13%, I48 13% |
| 162 | 0.28 | 1.00 | 10 | I48 19%, I50 15%, I39 14% |
| 163 | 0.40 | 1.00 | 8.6 | I48 19%, I46 17%, I36 16% |
| 164 | 0.73 | 1.00 | 1.8 | I47 75%, I30 4%, I39 3% |
| 165 | 0.74 | 1.00 | 1.9 | I47 73%, I44 5%, I27 4% |
| 166 | 1.86 | 0.00 | 4.4 | I39 36%, I36 27%, I41 13% |

VASP's potentials at the atoms were these, in eV.

```
       1 -42.6530       2 -42.6512       3 -42.6734       4 -42.6115       5 -41.8117
       6 -42.6491       7 -42.6126       8 -42.6616       9 -42.6537      10 -42.6717
      11 -42.1181      12 -42.6604      13 -98.4171      14 -98.3017      15 -98.2756
      16 -97.6406      17 -97.6689      18 -97.6448      19 -97.6282      20 -97.4285
      21 -97.3496      22 -97.6546      23 -97.2793      24 -97.6607      25 -97.5029
      26 -97.3960      27 -97.6370      28 -97.6741      29 -97.5608      30 -97.6217
      31 -97.6713      32 -97.6781      33 -97.6534      34 -97.6540      35 -97.6343
      36 -99.0754      37 -97.6121      38 -97.6610      39 -97.7993      40 -97.6331
      41 -97.6283      42 -97.3385      43 -97.0527      44 -97.4128      45 -97.7034
      46 -97.1616      47 -95.7340      48 -97.3802      49 -97.5888      50 -97.3111
      51 -97.4771      52 -97.6167      53 -97.7417      54 -97.6584      55 -97.6329
      56 -97.6307
```

The point-charge model gives +0.173 eV for the images. Beyond 5.52 Å the 41 far atoms' potentials differ from the model's by +0.042 V, with a scatter of 0.053 V. So E_corr = 0.173 − (−1)(0.042) = +0.215 eV.

E_defect − E_perfect = −1163.1562 − (−1169.1306) = 5.974 eV.

With the second sampling of k the same atoms gave this.

```
   1 F= -.11631895E+04 E0= -.11631895E+04  d E =-.983155E-25
```

There the difference is −1163.1895 − (−1169.2427) = 6.053 eV. The error bar is √(0.079² + 0.053² + 0.001²), which is rounded to 0.10 eV.

Against the pure elements, with E_F = 0, E_f = 5.974 + (0.215) + (−25.246) − (−24.341) + (−1)(1.764) = 3.52 ± 0.10 eV. It becomes 3.52 + (−0.65) − (0.00) = 2.87 eV when I-rich and 3.52 + (−0.02) − (−0.15) = 3.66 eV when I-poor.

##### Its transition levels

Its lowest states cross where E_F = (2.38 − (1.60))/1 = 0.79 eV, from +1 to 0 and E_F = (3.52 − (2.38))/1 = 1.14 eV, from 0 to −1.

### Self-trapping

A carrier can trap itself in the perfect crystal, if the ions' relaxation pays for its confinement. To test that, it's added to the perfect supercell and started on one ion of the kind that makes up its band's edge, which needn't be the best site.

#### An added hole

VASP printed this energy after each step of the relaxation, in eV, and then these last iterations.

```
   1 F= -.11702731E+04 E0= -.11702681E+04  d E =-.993159E-02  mag=     1.0021
   1 F= -.11710156E+04 E0= -.11710104E+04  d E =-.117102E+04  mag=     0.9979
   2 F= -.11711316E+04 E0= -.11711265E+04  d E =-.117113E+04  mag=     0.9993
   3 F= -.11711554E+04 E0= -.11711504E+04  d E =-.117116E+04  mag=     0.9997
   4 F= -.11711624E+04 E0= -.11711574E+04  d E =-.117116E+04  mag=     1.0005
   5 F= -.11711652E+04 E0= -.11711602E+04  d E =-.117117E+04  mag=     0.9982
   6 F= -.11711658E+04 E0= -.11711608E+04  d E =-.117117E+04  mag=     0.9991
   1 F= -.11711663E+04 E0= -.11711612E+04  d E =-.100586E-01  mag=     0.9993

       N       E                     dE             d eps       ncg     rms          rms(c)
DAV:   1    -0.117119624076E+04   -0.11712E+04   -0.56643E-01   784   0.139E+00    0.186E+00
DAV:   2    -0.117117510727E+04    0.21133E-01   -0.67102E-02   704   0.575E-01    0.470E-01
DAV:   3    -0.117116725259E+04    0.78547E-02   -0.24751E-02   704   0.306E-01    0.257E-01
DAV:   4    -0.117116642837E+04    0.82421E-03   -0.87318E-03   720   0.171E-01    0.119E-01
DAV:   5    -0.117116630704E+04    0.12133E-03   -0.14313E-03   736   0.722E-02    0.121E-01
DAV:   6    -0.117116626063E+04    0.46410E-04   -0.14504E-04   352   0.279E-02
   1 F= -.11711663E+04 E0= -.11711612E+04  d E =-.100586E-01  mag=     0.9993

  free  energy   TOTEN  =     -1171.16626063 eV
  energy  without entropy=    -1171.15620203  energy(sigma->0) =    -1171.16123133
```

It started from the perfect crystal's positions, with the bonds round one or two ions bent to hold the extra charge, slightly shaken. In 8 steps F fell by 0.89 eV, E0 ended at −1171.1612 eV, and the largest force ended at 0.016 eV/Å. The cell's moment is 1.00 μB. The relaxation and the second sampling of k took 15 min of wall time on 16 CPU cores.

Its atoms are Mg 1 to 12, Te 13 to 16 and I 17 to 56. None ended more than 0.04 Å from its place in the perfect crystal.

VASP's levels round the last filled one were these, in eV.

```
 spin component 1
 k-point     1 :       0.2300    0.2280   -0.2500
  band No.  band energies     occupation
    159       1.8112      1.00000
    160       1.8516      1.00000
    161       1.8895      1.00000
    162       1.9296      1.00000
    163       1.9447      0.99997
    164       1.9539      0.99965
    165       4.1412      0.00000
    166       4.1540      0.00000
    167       4.1591      0.00000
    168       4.1906      0.00000
    169       4.3233      0.00000
    170       4.3538      0.00000
 spin component 2
 k-point     1 :       0.2300    0.2280   -0.2500
  band No.  band energies     occupation
    158       1.8303      1.00000
    159       1.8425      1.00000
    160       1.8839      1.00000
    161       1.9204      1.00000
    162       1.9599      0.99849
    163       1.9948      0.69159
    164       2.0089      0.31030
    165       4.1530      0.00000
    166       4.1669      0.00000
    167       4.1731      0.00000
    168       4.2028      0.00000
    169       4.3355      0.00000
```

The mean potential at the atoms differs from the perfect cell's so that +0.015 eV is added to each, and the perfect cell's highest filled level, 2.071 eV, is taken away. The shares are from VASP's projections on the atoms.

| Spin | Band | Level (eV) | Filling | Atoms spanned | Largest shares |
|---|---|---|---|---|---|
| up | 164 | −0.10 | 1.00 | 33.6 | I19 5%, I39 5%, I50 5% |
| up | 165 | 2.08 | 0.00 | 14.7 | Te14 13%, Te15 12%, Te16 10% |
| down | 163 | −0.06 | 0.69 | 22.3 | I22 6%, I26 6%, I44 6% |
| down | 164 | −0.05 | 0.31 | 26.4 | I50 6%, I19 6%, I30 6% |

The orbital that holds the hole, or part of it, spans 22.3 atoms and lies near the valence band's edge, so the hole has gone to the band. It didn't trap itself from this one start, though another start might find a trapped state.

#### An added electron

VASP printed this energy after each step of the relaxation, in eV, and then these last iterations.

```
   1 F= -.11647488E+04 E0= -.11647441E+04  d E =-.948830E-02  mag=     1.0055
   1 F= -.11648946E+04 E0= -.11648907E+04  d E =-.116489E+04  mag=     0.9996
   2 F= -.11649443E+04 E0= -.11649424E+04  d E =-.116494E+04  mag=     0.9994
   3 F= -.11649479E+04 E0= -.11649467E+04  d E =-.116495E+04  mag=     0.9999
   4 F= -.11649560E+04 E0= -.11649552E+04  d E =-.116496E+04  mag=     0.9999
   5 F= -.11649654E+04 E0= -.11649646E+04  d E =-.116497E+04  mag=     1.0000
   6 F= -.11649740E+04 E0= -.11649731E+04  d E =-.116497E+04  mag=     1.0000
   7 F= -.11649953E+04 E0= -.11649953E+04  d E =-.116500E+04  mag=     1.0000
   8 F= -.11650187E+04 E0= -.11650187E+04  d E =-.116502E+04  mag=     1.0000
   9 F= -.11651339E+04 E0= -.11651339E+04  d E =-.116513E+04  mag=     1.0001
  10 F= -.11651908E+04 E0= -.11651908E+04  d E =-.116519E+04  mag=     1.0000
  11 F= -.11652048E+04 E0= -.11652048E+04  d E =-.116520E+04  mag=     0.9999
  12 F= -.11652082E+04 E0= -.11652082E+04  d E =-.116521E+04  mag=     0.9999
   1 F= -.11652097E+04 E0= -.11652097E+04  d E =-.185027E-18  mag=     1.0000

       N       E                     dE             d eps       ncg     rms          rms(c)
...
DAV:   3    -0.116521321948E+04    0.44101E-01   -0.11110E-01   760   0.665E-01    0.637E-01
DAV:   4    -0.116520945292E+04    0.37666E-02   -0.58215E-02   752   0.435E-01    0.304E-01
DAV:   5    -0.116521003013E+04   -0.57721E-03   -0.97792E-03   752   0.172E-01    0.410E-01
DAV:   6    -0.116520989040E+04    0.13972E-03   -0.72776E-04   720   0.555E-02    0.245E-01
DAV:   7    -0.116520969505E+04    0.19535E-03   -0.51420E-04   632   0.475E-02    0.632E-02
DAV:   8    -0.116520967320E+04    0.21849E-04   -0.18582E-04   392   0.349E-02
   1 F= -.11652097E+04 E0= -.11652097E+04  d E =-.185027E-18  mag=     1.0000

  free  energy   TOTEN  =     -1165.20967320 eV
  energy  without entropy=    -1165.20967320  energy(sigma->0) =    -1165.20967320
```

It started from the perfect crystal's positions, with the bonds round one or two ions bent to hold the extra charge, slightly shaken. In 14 steps F fell by 0.46 eV, E0 ended at −1165.2097 eV, and the largest force ended at 0.021 eV/Å. The cell's moment is 1.00 μB. The relaxation and the second sampling of k took 24 min of wall time on 16 CPU cores.

Its atoms are Mg 1 to 12, Te 13 to 16 and I 17 to 56. These are the relaxed atoms nearest to the carrier, which is placed at the centre of the change in the moments, and any others that moved far or hold much spin, with the moments that VASP found in their spheres.

| Atom | From the carrier (Å) | Offset x, y, z (Å) | Moved (Å) | Moment (μB) |
|---|---|---|---|---|
| Te14 | 0.10 | −0.01 0.10 0.00 | 0.14 | 0.34 |
| I21 | 2.81 | 1.06 1.88 1.80 | 0.12 | 0.01 |
| I30 | 2.81 | −1.08 1.87 −1.80 | 0.11 | 0.01 |
| I31 | 3.21 | −1.33 −2.37 −1.70 | 0.07 | 0.00 |
| I23 | 3.21 | 1.32 −2.38 1.71 | 0.06 | 0.00 |
| I24 | 3.32 | 2.67 −0.42 −1.94 | 0.35 | 0.13 |
| I22 | 3.32 | −2.68 −0.40 1.93 | 0.35 | 0.13 |
| Mg11 | 4.26 | 3.56 −2.33 −0.12 | 0.14 | 0.00 |
| Mg5 | 4.27 | −3.58 −2.32 0.13 | 0.15 | 0.00 |
| Te13 | 4.74 | −0.01 −4.74 0.01 | 0.03 | 0.00 |
| I48 | 4.85 | 2.50 3.77 −1.74 | 0.07 | 0.01 |
| I19 | 4.86 | −2.50 3.80 1.70 | 0.07 | 0.00 |
| I42 | 5.06 | 4.77 −0.29 1.65 | 0.06 | 0.00 |
| I44 | 5.07 | −4.79 −0.30 −1.66 | 0.04 | 0.00 |

VASP's levels round the last filled one were these, in eV.

```
 spin component 1
 k-point     1 :       0.2300    0.2280   -0.2500
  band No.  band energies     occupation
    160       2.1080      1.00000
    161       2.1744      1.00000
    162       2.2140      1.00000
    163       2.3392      1.00000
    164       2.3924      1.00000
    165       3.6323      1.00000
    166       4.2796      0.00000
    167       4.3398      0.00000
    168       4.4228      0.00000
    169       4.4812      0.00000
    170       4.5664      0.00000
    171       4.5906      0.00000
 spin component 2
 k-point     1 :       0.2300    0.2280   -0.2500
  band No.  band energies     occupation
    159       2.0703      1.00000
    160       2.1222      1.00000
    161       2.2167      1.00000
    162       2.3480      1.00000
    163       2.3925      1.00000
    164       2.4378      1.00000
    165       4.2667      0.00000
    166       4.3105      0.00000
    167       4.3448      0.00000
    168       4.4458      0.00000
    169       4.4968      0.00000
    170       4.5745      0.00000
```

The mean potential at the atoms differs from the perfect cell's so that −0.012 eV is added to each, and the perfect cell's highest filled level, 2.071 eV, is taken away. The shares are from VASP's projections on the atoms.

| Spin | Band | Level (eV) | Filling | Atoms spanned | Largest shares |
|---|---|---|---|---|---|
| up | 162 | 0.13 | 1.00 | 10.1 | I24 20%, I22 20%, I51 5% |
| up | 163 | 0.26 | 1.00 | 5.4 | I24 34%, I22 24%, I27 6% |
| up | 164 | 0.31 | 1.00 | 6 | I22 31%, I24 24%, I41 6% |
| up | 165 | 1.55 | 1.00 | 4.1 | Te14 39%, I24 21%, I22 21% |
| up | 166 | 2.20 | 0.00 | 7 | Te16 29%, Te13 16%, I44 11% |
| down | 161 | 0.13 | 1.00 | 14 | I30 15%, I21 13%, I22 8% |
| down | 162 | 0.26 | 1.00 | 5.7 | I22 30%, I24 27%, Te14 5% |
| down | 163 | 0.31 | 1.00 | 4.9 | I24 38%, I22 21%, I27 5% |
| down | 164 | 0.35 | 1.00 | 5.4 | I22 34%, I24 24%, I41 6% |
| down | 165 | 2.18 | 0.00 | 12.8 | Te16 15%, Te14 13%, Te13 12% |

VASP's potentials at the atoms were these, in eV.

```
       1 -42.6176       2 -42.6235       3 -42.6585       4 -42.6259       5 -42.0529
       6 -42.6340       7 -42.6469       8 -42.6719       9 -42.6375      10 -42.6460
      11 -42.0357      12 -42.6496      13 -98.3310      14 -97.2762      15 -98.2461
      16 -98.3930      17 -97.6239      18 -97.6276      19 -97.5279      20 -97.6030
      21 -97.4237      22 -96.4726      23 -97.4575      24 -96.4766      25 -97.6177
      26 -97.3828      27 -97.3692      28 -97.5193      29 -97.6105      30 -97.4462
      31 -97.4554      32 -97.6493      33 -97.6500      34 -97.6439      35 -97.6133
      36 -97.5938      37 -97.6201      38 -97.6653      39 -97.4496      40 -97.6409
      41 -97.6337      42 -97.3903      43 -97.6009      44 -97.3988      45 -97.6419
      46 -97.3379      47 -97.3537      48 -97.4607      49 -97.6531      50 -97.6147
      51 -97.6095      52 -97.6678      53 -97.6311      54 -97.6574      55 -97.6224
      56 -97.6328
```

The point-charge model gives +0.173 eV for the images. Beyond 5.52 Å the 38 far atoms' potentials differ from the model's by +0.019 V, with a scatter of 0.058 V. So E_corr = 0.173 − (−1)(0.019) = +0.192 eV.

E_defect − E_perfect = −1165.2097 − (−1169.1306) = 3.921 eV.

With the second sampling of k the same atoms gave this.

```
   1 F= -.11653154E+04 E0= -.11653154E+04  d E =-.413512E-13  mag=     1.0000
```

There the difference is −1165.3154 − (−1169.2427) = 3.927 eV. The error bar is √(0.006² + 0.058² + 0.003²), which is rounded to 0.06 eV.

Against a free electron at the band's edge its energy is 3.921 + 0.192 + (−1)(4.363) = −0.25 ± 0.06 eV, or −0.09 eV with the edge of r²SCAN+rVV10. A negative value means that it traps itself.

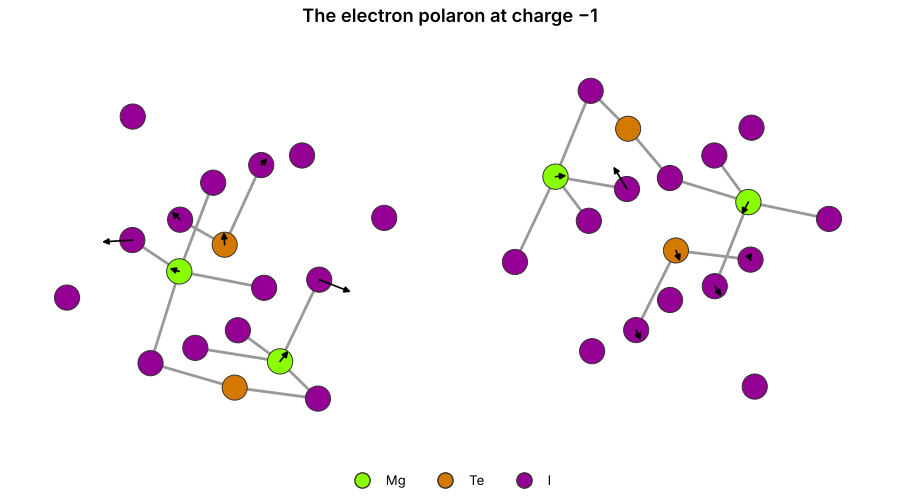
The relaxed atoms within 5.5 Å of the electron polaron at charge −1, in two views. An arrow starts at an atom's new place and shows the move that brought it there, 3 times enlarged, where that is over 0.1 Å.

### All the formation energies

| Defect | Charge | I-rich (eV) | I-poor (eV) | Error bar (eV) |
|---|---|---|---|---|
| Mg vacancy | −2 | 3.34 | 3.65 | 0.50 |
| Mg interstitial | +2 | −0.98 | −1.30 | 0.45 |
| Mg interstitial | +1 | 0.05 | −0.26 | 0.16 |
| Mg interstitial | 0 | 1.84 | 1.53 | 0.01 |
| Mg-on-Te antisite | 0 | 1.09 | 1.40 | 0.02 |
| Mg-on-Te antisite | −1 | 2.42 | 2.73 | 0.05 |
| Mg-on-Te antisite | −2 | 4.20 | 4.51 | 0.12 |
| Te vacancy | 0 | 0.96 | 1.59 | 0.01 |
| Te vacancy | −1 | 2.66 | 3.29 | 0.08 |
| Te vacancy | −2 | 4.64 | 5.27 | 0.28 |
| Te vacancy | −3 | 7.52 | 8.15 | 0.83 |
| Te vacancy | −4 | 10.31 | 10.94 | 1.33 |
| Te interstitial | +4 | 0.04 | −0.59 | 1.50 |
| Te interstitial | +3 | 0.24 | −0.39 | 0.90 |
| Te interstitial | +2 | 0.33 | −0.30 | 0.54 |
| Te-on-Mg antisite | +2 | −1.17 | −1.49 | 0.43 |
| Te-on-Mg antisite | +1 | −0.08 | −0.40 | 0.13 |
| Te-on-Mg antisite | 0 | 1.23 | 0.91 | 0.06 |
| Te-on-I antisite | +1 | 1.10 | 0.31 | 0.27 |
| Te-on-I antisite | 0 | 1.92 | 1.13 | 0.03 |
| Te-on-I antisite | −1 | 3.08 | 2.29 | 0.28 |
| Te-on-I antisite | −2 | 5.66 | 4.88 | 0.83 |
| Te-on-I antisite | −3 | 9.22 | 8.43 | 0.91 |
| I vacancy | +1 | 0.07 | −0.08 | 0.22 |
| I vacancy | 0 | 0.80 | 0.64 | 0.01 |
| I vacancy | −1 | 2.44 | 2.28 | 0.13 |
| I interstitial | +1 | 0.02 | 0.18 | 0.17 |
| I interstitial | 0 | 1.81 | 1.97 | 0.02 |
| I interstitial | −1 | 3.34 | 3.50 | 0.18 |
| I-on-Te antisite | +1 | 0.94 | 1.73 | 0.06 |
| I-on-Te antisite | 0 | 1.73 | 2.52 | 0.01 |
| I-on-Te antisite | −1 | 2.87 | 3.66 | 0.10 |

These are for a Fermi level at the valence band's top, and each grows by its charge times the Fermi level.

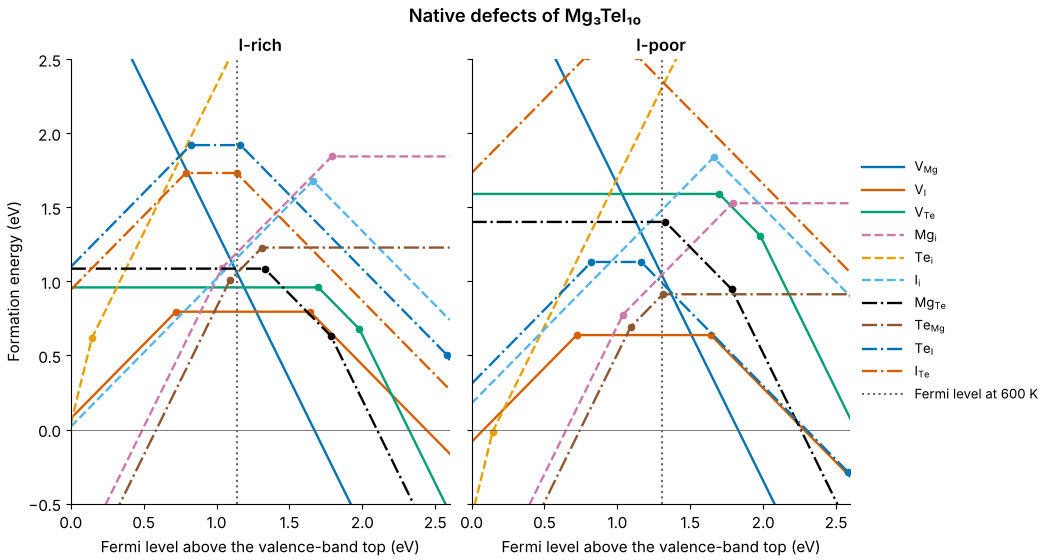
Each defect's formation energy against the Fermi level, in the lowest of the charge states that gave an energy, under I-rich and I-poor conditions. A line's slope is the charge, and a dot is a transition level. Vacancies (V) are solid, interstitials (i) dashed and antisites dash-dotted. The dotted line is the Fermi level at which the undoped crystal is neutral at 600 K. Lines above 2.5 eV or below −0.5 eV are cut off.

| Defect | Transition levels (eV above the valence band's top) |
|---|---|
| Mg vacancy | −2 throughout, of the charges tried |
| Mg interstitial | (+2/+1) at 1.04 ± 0.48; (+1/0) at 1.79 ± 0.16 (at +1 the electron is on a host Te 4.0 Å away) (at 0 an electron is on a host Te 4.1 Å away) |
| Mg-on-Te antisite | (0/−1) at 1.33 ± 0.05; (−1/−2) at 1.78 ± 0.12 |
| Te interstitial | (+4/+2) at 0.14 ± 0.79 |
| Te-on-Mg antisite | (+2/+1) at 1.09 ± 0.45; (+1/0) at 1.31 ± 0.12 |
| Te-on-I antisite | (+1/0) at 0.82 ± 0.27; (0/−1) at 1.16 ± 0.28; (−1/−2) at 2.58 ± 0.87 |
| I vacancy | (+1/0) at 0.72 ± 0.22; (0/−1) at 1.64 ± 0.13 |
| I interstitial | (+1/−1) at 1.66 ± 0.11 |
| I-on-Te antisite | (+1/0) at 0.79 ± 0.06; (0/−1) at 1.14 ± 0.10 |
| Te vacancy | (0/−1) at 1.70 ± 0.08; (−1/−2) at 1.98 ± 0.29 |

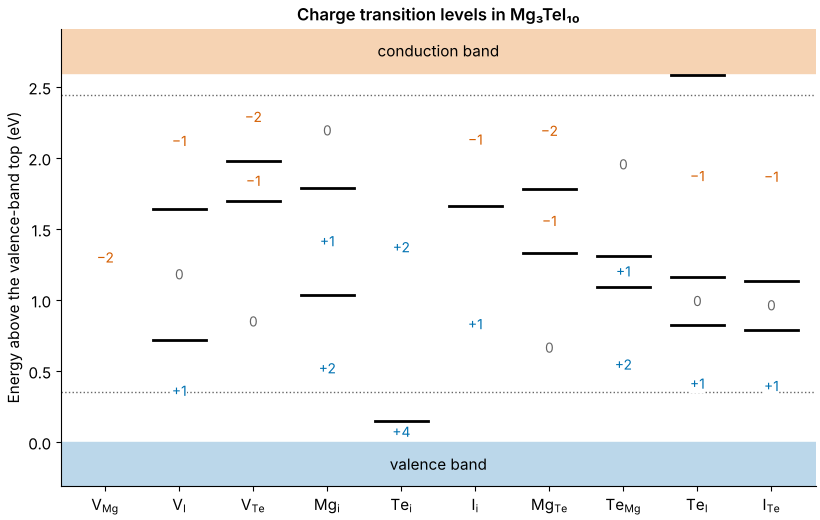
Each defect's transition levels in the gap, as black bars, with the charge that it takes for a Fermi level between them. Only some charges were tried, so a level can be missing, most of all for a dear defect. A defect without a bar keeps one of those charges across the gap, and a range too narrow for a label has none. The band edges are HSE06's, and the dotted lines are those of r²SCAN+rVV10.

### Disorder that keeps the composition

A set of defects that changes neither the composition nor the charge has an energy that depends on no chemical potential or band edge. Its members are far apart, and take the cheapest of their calculated charges that cancel, one for each kind. Where a charge gave no energy, that can force unlikely ones, and the sum is only an upper bound. In its error bar their changes with k add with their signs.

| Set | Defects | Their E_f against the pure elements (eV) | Sum (eV) | For each defect (eV) |
|---|---|---|---|---|
| Mg–Te exchange | Mg-on-Te antisite at 0, Te-on-Mg antisite at 0 | (−1.92) + (4.23) | 2.31 ± 0.08 | 1.16 |
| Mg Frenkel pair | Mg vacancy at −2, Mg interstitial at +2 | (6.99) + (−4.64) | 2.35 ± 0.68 | 1.18 |
| I Frenkel pair | I vacancy at −1, I interstitial at +1 | (2.43) + (0.02) | 2.46 ± 0.21 | 1.23 |
| Schottky set | 10 × I vacancy at +1, 3 × Mg vacancy at −2, Te vacancy at −4 | 10 × (0.07) + 3 × (6.99) + (10.96), with 14 atoms returned to the crystal at −0.825 each | 21.07 ± 2.98 | 1.50 |
| Te–I exchange | Te-on-I antisite at 0, I-on-Te antisite at 0 | (1.27) + (2.38) | 3.65 ± 0.03 | 1.83 |
| Te Frenkel pair | Te vacancy at −2, Te interstitial at +2 | (5.28) + (−0.32) | 4.96 ± 0.61 | 2.48 |

### A larger supercell

The error bars leave out the supercell's size, so the leading defects were relaxed again in 84 atoms, a cell with edges of 15.05, 15.05 and 15.18 Å. Only the directions in which it grew are tested. Each started from the smaller cell's displacements, with the k-point (0.230, 0.270, −0.250).

The perfect supercell's runs took 2 min of wall time on 60 CPU cores. VASP's last iterations for it, and its energy in eV, were these.

```
       N       E                     dE             d eps       ncg     rms          rms(c)
DAV:   1    -0.175387554037E+04   -0.17539E+04   -0.20439E+00   660   0.224E+00    0.371E+00
DAV:   2    -0.175379260507E+04    0.82935E-01   -0.30950E-01   555   0.949E-01    0.852E-01
DAV:   3    -0.175376434803E+04    0.28257E-01   -0.82265E-02   615   0.474E-01    0.650E-01
DAV:   4    -0.175375757527E+04    0.67728E-02   -0.42316E-02   585   0.382E-01    0.213E-01
DAV:   5    -0.175375788743E+04   -0.31216E-03   -0.17343E-02   585   0.204E-01    0.430E-01
DAV:   6    -0.175375784413E+04    0.43302E-04   -0.14752E-03   555   0.615E-02
   1 F= -.17537578E+04 E0= -.17537578E+04  d E =-.414566E-16

  free  energy   TOTEN  =     -1753.75784413 eV
  energy  without entropy=    -1753.75784413  energy(sigma->0) =    -1753.75784413
```

It printed this electrostatic potential at each atom, as an electron's energy in eV. Its atoms are Mg 1 to 18, Te 19 to 24 and I 25 to 84.

```
       1 -42.4730       2 -42.4877       3 -42.4883       4 -42.4877       5 -42.2464
       6 -42.4630       7 -42.4630       8 -42.4882       9 -42.4877      10 -42.4780
      11 -42.2464      12 -42.4732      13 -42.4673      14 -42.4895      15 -42.4892
      16 -42.4780      17 -42.2356      18 -42.4674      19 -98.4023      20 -98.3992
      21 -98.3992      22 -98.4023      23 -98.3966      24 -98.3967      25 -97.4628
      26 -97.4947      27 -97.6356      28 -97.4602      29 -97.6380      30 -97.4332
      31 -97.6498      32 -97.4339      33 -97.4867      34 -97.4312      35 -97.4356
      36 -97.6415      37 -97.4799      38 -97.6435      39 -97.6504      40 -97.4965
      41 -97.4972      42 -97.4869      43 -97.4586      44 -97.4673      45 -97.4603
      46 -97.4965      47 -97.6435      48 -97.4626      49 -97.6415      50 -97.4356
      51 -97.6504      52 -97.4314      53 -97.4797      54 -97.4339      55 -97.4332
      56 -97.6381      57 -97.4867      58 -97.6357      59 -97.6498      60 -97.4948
      61 -97.4869      62 -97.4972      63 -97.4673      64 -97.4588      65 -97.4643
      66 -97.4967      67 -97.6399      68 -97.4644      69 -97.6305      70 -97.4333
      71 -97.6512      72 -97.4343      73 -97.4865      74 -97.4343      75 -97.4333
      76 -97.6306      77 -97.4870      78 -97.6400      79 -97.6512      80 -97.4965
      81 -97.4890      82 -97.4888      83 -97.4530      84 -97.4530
```

#### The Mg vacancy at −2

VASP's energies, step by step, were these.

```
   1 F= -.17399280E+04 E0= -.17399280E+04  d E =-.143649E-16
   1 F= -.17399652E+04 E0= -.17399652E+04  d E =-.173997E+04
   2 F= -.17399776E+04 E0= -.17399776E+04  d E =-.173998E+04
   3 F= -.17399832E+04 E0= -.17399832E+04  d E =-.173998E+04
   1 F= -.17399849E+04 E0= -.17399849E+04  d E =-.498233E-14

  free  energy   TOTEN  =     -1739.98489670 eV
  energy  without entropy=    -1739.98489670  energy(sigma->0) =    -1739.98489670
```

Its potentials at the atoms were these. Its atoms are Mg 1 to 17, Te 18 to 23 and I 24 to 83.

```
       1 -42.7540       2 -42.7789       3 -42.7781       4 -42.7719       5 -42.1561
       6 -42.7741       7 -42.7753       8 -42.7760       9 -42.7786      10 -42.7709
      11 -42.1541      12 -42.7522      13 -42.7614      14 -42.7848      15 -42.7839
      16 -42.7711      17 -42.7629      18 -98.1802      19 -98.4192      20 -98.4190
      21 -98.1793      22 -98.1851      23 -98.1860      24 -97.7313      25 -97.7704
      26 -97.4824      27 -97.7551      28 -97.6540      29 -97.4447      30 -97.6815
      31 -97.1479      32 -97.7746      33 -96.9596      34 -96.9600      35 -97.4845
      36 -97.7450      37 -97.2294      38 -97.1839      39 -97.7702      40 -97.7603
      41 -97.7765      42 -97.7196      43 -97.7413      44 -97.7554      45 -97.7699
      46 -97.2297      47 -97.7301      48 -97.4833      49 -96.9594      50 -97.1815
      51 -96.9619      52 -97.7440      53 -97.1481      54 -97.4460      55 -97.6552
      56 -97.7768      57 -97.4856      58 -97.6808      59 -97.7720      60 -97.7777
      61 -97.7582      62 -97.7390      63 -97.7216      64 -97.7322      65 -97.7723
      66 -97.6558      67 -97.7289      68 -97.2275      69 -97.1490      70 -97.6209
      71 -97.4398      72 -97.7479      73 -97.4384      74 -97.1503      75 -97.2292
      76 -97.7496      77 -97.6567      78 -97.6215      79 -97.7744      80 -97.7565
      81 -97.7547      82 -97.7513      83 -97.7533
```

The difference from the perfect cell is −1739.9849 − (−1753.7578) = 13.773 eV, and E_corr = 0.645 − (−2)(0.079) = +0.803 eV. So the formation energy changes by (14.576) − (14.545) = +0.03 eV. The relaxation took 4 min of wall time on 60 CPU cores.

#### The Te-on-Mg antisite at +1

VASP's energies, step by step, were these.

```
   1 F= -.17737873E+04 E0= -.17737873E+04  d E =-.479171E-20  mag=     1.0001
   1 F= -.17739203E+04 E0= -.17739203E+04  d E =-.177392E+04  mag=     1.0000
   2 F= -.17739689E+04 E0= -.17739689E+04  d E =-.177397E+04  mag=     1.0000
   3 F= -.17739755E+04 E0= -.17739755E+04  d E =-.177398E+04  mag=     1.0001
   4 F= -.17739775E+04 E0= -.17739775E+04  d E =-.177398E+04  mag=     1.0000
   5 F= -.17739786E+04 E0= -.17739786E+04  d E =-.177398E+04  mag=     1.0000
   1 F= -.17739793E+04 E0= -.17739793E+04  d E =-.801231E-12  mag=     1.0000

  free  energy   TOTEN  =     -1773.97932797 eV
  energy  without entropy=    -1773.97932797  energy(sigma->0) =    -1773.97932797
```

Its potentials at the atoms were these. Its atoms are Mg 1 to 17, Te 18 to 24 and I 25 to 84.

```
       1 -42.2833       2 -42.3059       3 -42.2961       4 -42.3093       5 -42.2029
       6 -42.2820       7 -42.2801       8 -42.2932       9 -42.3037      10 -42.2913
      11 -42.2036      12 -42.2808      13 -42.2807      14 -42.3019      15 -42.2997
      16 -42.2904      17 -42.2807      18 -98.5315      19 -98.3003      20 -98.2996
      21 -98.5307      22 -97.7536      23 -98.3697      24 -98.3703      25 -97.3012
      26 -97.3242      27 -97.6366      28 -97.2830      29 -97.5449      30 -97.3756
      31 -97.5665      32 -97.9045      33 -97.2961      34 -97.3490      35 -97.8060
      36 -97.7185      37 -97.3052      38 -97.8542      39 -98.1199      40 -97.3413
      41 -97.3201      42 -97.3231      43 -97.2902      44 -97.3076      45 -97.2815
      46 -97.3404      47 -97.8558      48 -97.2992      49 -97.7210      50 -97.8082
      51 -98.1207      52 -97.3485      53 -97.3047      54 -97.9055      55 -97.3754
      56 -97.5438      57 -97.2953      58 -97.6374      59 -97.5663      60 -97.3232
      61 -97.3226      62 -97.3192      63 -97.3062      64 -97.2895      65 -97.2824
      66 -97.3338      67 -97.5530      68 -97.2839      69 -97.7607      70 -97.4782
      71 -97.5882      72 -97.3690      73 -97.3070      74 -97.3684      75 -97.4761
      76 -97.7631      77 -97.3076      78 -97.5536      79 -97.5883      80 -97.3329
      81 -97.3057      82 -97.3061      83 -97.2735      84 -97.2740
```

The difference from the perfect cell is −1773.9793 − (−1753.7578) = −20.221 eV, and E_corr = 0.161 − (+1)(−0.085) = +0.246 eV. So the formation energy changes by (−19.975) − (−20.061) = +0.09 eV. The relaxation took 10 min of wall time on 60 CPU cores.

#### The I vacancy at 0

VASP's energies, step by step, were these.

```
   1 F= -.17285828E+04 E0= -.17285828E+04  d E =-.712960E-13  mag=     1.0000
   1 F= -.17286049E+04 E0= -.17286049E+04  d E =-.172860E+04  mag=     1.0000
   2 F= -.17286081E+04 E0= -.17286081E+04  d E =-.172861E+04  mag=     1.0000
   1 F= -.17286095E+04 E0= -.17286095E+04  d E =-.743452E-13  mag=     1.0000

  free  energy   TOTEN  =     -1728.60945294 eV
  energy  without entropy=    -1728.60945294  energy(sigma->0) =    -1728.60945294
```

The difference from the perfect cell is −1728.6094 − (−1753.7578) = 25.148 eV. So the formation energy changes by (25.148) − (25.132) = +0.02 eV. The relaxation took 11 min of wall time on 60 CPU cores.

#### The Te vacancy at 0

VASP's energies, step by step, were these.

```
   1 F= -.17268177E+04 E0= -.17268177E+04  d E =-.818237E-21
   1 F= -.17268694E+04 E0= -.17268694E+04  d E =-.172687E+04
   2 F= -.17268832E+04 E0= -.17268832E+04  d E =-.172688E+04
   3 F= -.17268943E+04 E0= -.17268943E+04  d E =-.172689E+04
   4 F= -.17268972E+04 E0= -.17268972E+04  d E =-.172690E+04
   5 F= -.17268983E+04 E0= -.17268983E+04  d E =-.172690E+04
   1 F= -.17268991E+04 E0= -.17268991E+04  d E =-.140690E-14

  free  energy   TOTEN  =     -1726.89907491 eV
  energy  without entropy=    -1726.89907491  energy(sigma->0) =    -1726.89907491
```

The difference from the perfect cell is −1726.8991 − (−1753.7578) = 26.859 eV. So the formation energy changes by (26.859) − (26.852) = +0.01 eV. The relaxation took 4 min of wall time on 60 CPU cores.

The tables and diagrams keep the smaller cell's energies, so that all the defects are treated alike.

### Equilibrium

A charge state's concentration is its sites per cm³ times exp(−E_f/kT), held below the number of sites, which a defect's charges share, and the Fermi level is where all charges cancel. Different defects don't compete for a site. Only the chosen site and its equivalents are counted. The entropy of vibrations and of spins is left out, as are clusters of defects. Free carriers follow Boltzmann's statistics in one parabolic valley, whose mass comes from the curvatures along x, y and z at the band's very edge. Those are taken from the calculation that relaxed the crystal. In a band this undercounts the states, and so the carriers, if there are several valleys, other bands near the edge, or a heavy direction between the axes. For holes the inverse masses along x, y and z are 0.724, 0.934 and 0.210, so the mass is (1² × 1.38 × 1.07 × 4.76)^(1/3) = 1.92, where the first factor is the edge's degeneracy. For electrons the inverse masses along x, y and z are 0.163, 0.551 and 0.115, so the mass is (1² × 6.13 × 1.81 × 8.70)^(1/3) = 4.59, where the first factor is the edge's degeneracy. A band then offers 2(2πmkT/h²)^(3/2) states, which at 600 K is 1.9×10²⁰ cm⁻³ for holes and 7.0×10²⁰ cm⁻³ for electrons. Self-trapped carriers count towards the neutrality too, with one site on each ion of the kind that holds them. The temperatures are chosen to show the trend, and aren't a recipe for growth. The crystal may not survive the higher ones.

#### I-rich

|  | 450 K | 600 K | 750 K | 900 K | E_f at 600 K (eV) |
|---|---|---|---|---|---|
| Fermi level (eV) | 1.14 | 1.14 | 1.15 | 1.15 |  |
| I vacancy at 0 (cm⁻³) | 2.4×10¹² | 4.0×10¹⁴ | 8.7×10¹⁵ | 6.8×10¹⁶ | 0.80 |
| Te vacancy at 0 (cm⁻³) | 3.5×10¹⁰ | 1.7×10¹³ | 6.9×10¹⁴ | 8.2×10¹⁵ | 0.96 |
| Mg-on-Te antisite at 0 (cm⁻³) | 1.3×10⁹ | 1.5×10¹² | 9.7×10¹³ | 1.6×10¹⁵ | 1.09 |
| Mg vacancy at −2 (cm⁻³) | 1.3×10⁹ | 1.3×10¹² | 8.8×10¹³ | 1.4×10¹⁵ | 1.05 |
| Te-on-Mg antisite at +1 (cm⁻³) | 1.5×10⁹ | 1.2×10¹² | 7.1×10¹³ | 1.0×10¹⁵ | 1.06 |
| Te-on-Mg antisite at +2 (cm⁻³) | 4.2×10⁸ | 4.6×10¹¹ | 3.0×10¹³ | 5.0×10¹⁴ | 1.11 |
| I interstitial at +1 (cm⁻³) | 2.1×10⁸ | 3.4×10¹¹ | 2.9×10¹³ | 5.6×10¹⁴ | 1.16 |
| Mg interstitial at +1 (cm⁻³) | 8.5×10⁷ | 1.8×10¹¹ | 1.7×10¹³ | 3.6×10¹⁴ | 1.20 |
| I vacancy at +1 (cm⁻³) | 5.0×10⁷ | 1.2×10¹¹ | 1.2×10¹³ | 2.7×10¹⁴ | 1.22 |
| Te-on-Mg antisite at 0 (cm⁻³) | 1.7×10⁷ | 4.6×10¹⁰ | 5.4×10¹² | 1.3×10¹⁴ | 1.23 |
| Mg-on-Te antisite at −1 (cm⁻³) | 9.8×10⁶ | 3.9×10¹⁰ | 5.6×10¹² | 1.6×10¹⁴ | 1.27 |
| I vacancy at −1 (cm⁻³) | 5.7×10⁶ | 2.6×10¹⁰ | 4.1×10¹² | 1.2×10¹⁴ | 1.29 |
| Mg interstitial at +2 (cm⁻³) | 6.3×10⁶ | 2.4×10¹⁰ | 3.2×10¹² | 8.6×10¹³ | 1.30 |
| Te vacancy at −1 (cm⁻³) | 1.9×10⁴ | 3.6×10⁸ | 1.3×10¹¹ | 6.8×10¹² | 1.52 |
| Free holes (cm⁻³) | 2.1×10⁷ | 4.8×10¹⁰ | 5.3×10¹² | 1.3×10¹⁴ |  |
| Free electrons (cm⁻³) | 2.0×10⁴ | 4.1×10⁸ | 1.7×10¹¹ | 9.7×10¹² |  |
| Fermi level after cooling to 300 K (eV) | 1.12 | 1.12 | 1.13 | 1.14 |  |
| Free holes after cooling (cm⁻³) | 8.7×10⁰ | 9.2×10⁰ | 7.2×10⁰ | 4.2×10⁰ |  |
| Free electrons after cooling (cm⁻³) | under 1 | under 1 | under 1 | under 1 |  |
| Self-trapped electrons (cm⁻³) | 5.4×10⁷ | 1.4×10¹¹ | 1.6×10¹³ | 3.7×10¹⁴ |  |
| Self-trapped electrons after cooling (cm⁻³) | 5.1×10⁰ | 4.9×10⁰ | 6.2×10⁰ | 1.1×10¹ |  |

For example, the I vacancy at 0 has 1.9×10²¹ sites per cm³, and at 600 K it costs 0.795 eV, where kT is 0.0517 eV. That gives 4.0×10¹⁴ cm⁻³.

The neutrality was solved again 300 times, with each formation and trapping energy drawn independently from its error bar. The middle 68% of those put the Fermi level at 600 K at 1.07 to 1.31 eV and the I vacancy at 0 at 3.3×10¹⁴ to 5.0×10¹⁴ cm⁻³, and after cooling gave under 1 to 8.8×10¹ free holes and under 1 to 1.2×10¹ free electrons per cm³, with under 1 to 1.8×10⁶ self-trapped electrons.

#### I-poor

|  | 450 K | 600 K | 750 K | 900 K | E_f at 600 K (eV) |
|---|---|---|---|---|---|
| Fermi level (eV) | 1.31 | 1.30 | 1.30 | 1.29 |  |
| I vacancy at 0 (cm⁻³) | 1.4×10¹⁴ | 8.5×10¹⁵ | 1.0×10¹⁷ | 5.2×10¹⁷ | 0.64 |
| Te-on-Mg antisite at +1 (cm⁻³) | 5.6×10¹⁰ | 2.4×10¹³ | 8.8×10¹⁴ | 9.5×10¹⁵ | 0.91 |
| Te-on-Mg antisite at 0 (cm⁻³) | 5.7×10¹⁰ | 2.1×10¹³ | 7.0×10¹⁴ | 7.4×10¹⁵ | 0.91 |
| I vacancy at −1 (cm⁻³) | 2.9×10¹⁰ | 1.3×10¹³ | 4.9×10¹⁴ | 5.8×10¹⁵ | 0.97 |
| Te-on-I antisite at −1 (cm⁻³) | 1.9×10¹⁰ | 9.2×10¹² | 3.8×10¹⁴ | 4.7×10¹⁵ | 0.99 |
| Mg interstitial at +1 (cm⁻³) | 3.3×10⁹ | 3.4×10¹² | 2.1×10¹⁴ | 3.3×10¹⁵ | 1.04 |
| Mg vacancy at −2 (cm⁻³) | 3.0×10⁹ | 1.6×10¹² | 7.4×10¹³ | 9.9×10¹⁴ | 1.05 |
| Te-on-I antisite at 0 (cm⁻³) | 4.1×10⁸ | 6.1×10¹¹ | 4.8×10¹³ | 8.9×10¹⁴ | 1.13 |
| Te-on-Mg antisite at +2 (cm⁻³) | 1.8×10⁸ | 3.9×10¹¹ | 3.6×10¹³ | 7.1×10¹⁴ | 1.12 |
| I vacancy at +1 (cm⁻³) | 3.3×10⁷ | 1.1×10¹¹ | 1.3×10¹³ | 3.3×10¹⁴ | 1.22 |
| Mg interstitial at +2 (cm⁻³) | 2.8×10⁶ | 2.0×10¹⁰ | 3.9×10¹² | 1.2×10¹⁴ | 1.31 |
| Mg-on-Te antisite at 0 (cm⁻³) | 3.9×10⁵ | 3.3×10⁹ | 7.4×10¹¹ | 2.7×10¹³ | 1.40 |
| Mg-on-Te antisite at −1 (cm⁻³) | 2.5×10⁵ | 2.0×10⁹ | 4.5×10¹¹ | 1.7×10¹³ | 1.43 |
| I interstitial at +1 (cm⁻³) | 4.0×10⁴ | 7.0×10⁸ | 2.4×10¹¹ | 1.1×10¹³ | 1.48 |
| Free holes (cm⁻³) | 2.4×10⁵ | 2.1×10⁹ | 5.0×10¹¹ | 2.0×10¹³ |  |
| Free electrons (cm⁻³) | 1.8×10⁶ | 9.4×10⁹ | 1.8×10¹² | 6.2×10¹³ |  |
| Fermi level after cooling to 300 K (eV) | 1.35 | 1.35 | 1.34 | 1.34 |  |
| Free holes after cooling (cm⁻³) | under 1 | under 1 | under 1 | under 1 |  |
| Free electrons after cooling (cm⁻³) | under 1 | under 1 | under 1 | under 1 |  |
| Self-trapped electrons (cm⁻³) | 4.8×10⁹ | 3.2×10¹² | 1.7×10¹⁴ | 2.3×10¹⁵ |  |
| Self-trapped electrons after cooling (cm⁻³) | 2.7×10⁴ | 2.7×10⁴ | 2.5×10⁴ | 2.4×10⁴ |  |

For example, the I vacancy at 0 has 1.9×10²¹ sites per cm³, and at 600 K it costs 0.637 eV, where kT is 0.0517 eV. That gives 8.5×10¹⁵ cm⁻³.

The neutrality was solved again 300 times, with each formation and trapping energy drawn independently from its error bar. The middle 68% of those put the Fermi level at 600 K at 1.21 to 1.40 eV and the I vacancy at 0 at 7.0×10¹⁵ to 1.0×10¹⁶ cm⁻³, and after cooling gave under 1 free holes and under 1 to 1.1×10² free electrons per cm³, with 1.4×10² to 1.1×10⁷ self-trapped electrons.

In cooling, each kind of defect keeps the number that it had when hot, and only its charge changes.

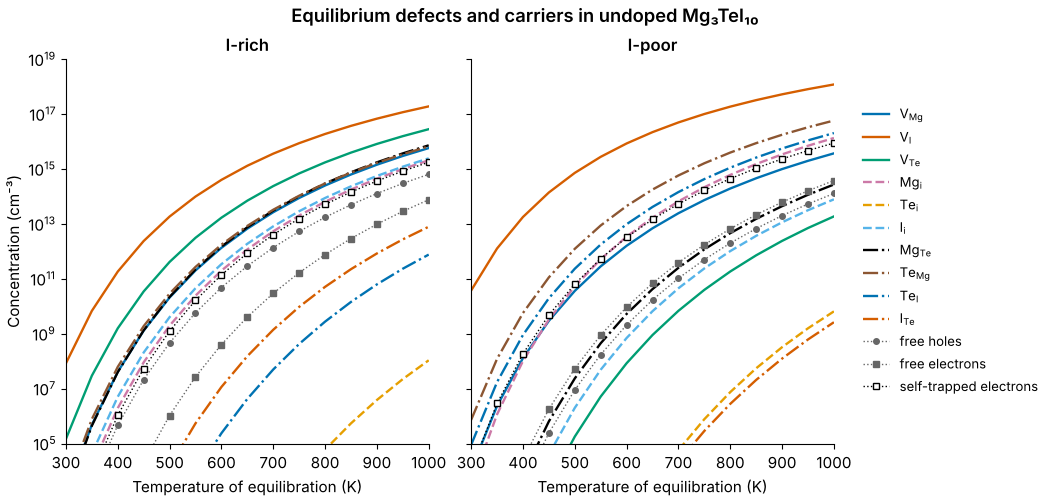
The concentrations of defects, summed over their charge states, and of carriers, if the crystal reaches equilibrium at each temperature. The formation energies and chemical potentials are those at 0 K. Two defects that compensate each other have nearly the same curve, so one can hide the other. What stays below the axis is left out.

#### With the masses of the whole bands

The calculation of the carriers' transport fitted the whole of its own r²SCAN bands, and gave density-of-states masses at 300 K of 4.11 for holes and 4.75 for electrons. Such masses change with the temperature, but held at those values they make 2(2πmkT/h²)^(3/2) at 600 K 5.9×10²⁰ and 7.3×10²⁰ cm⁻³. Solving the neutrality again with them shows how much the masses matter.

| Condition | Fermi level at 600 K (eV) | Free holes (cm⁻³) | Free electrons (cm⁻³) | Holes after cooling (cm⁻³) | Electrons after cooling (cm⁻³) |
|---|---|---|---|---|---|
| I-rich | 1.14 | 1.5×10¹¹ | 4.3×10⁸ | 3.8×10¹ | under 1 |
| I-poor | 1.30 | 6.6×10⁹ | 9.8×10⁹ | under 1 | under 1 |

Everything else here keeps the masses at the edges.

### Limits on doping

Doping moves the Fermi level towards a band, which makes the defects of opposite sign cheaper, and it stops where one of them costs nothing. Each limit is taken at the point of the chemical potentials' region that favours it most, which a linear programme finds, and which can lie between corners. For p-type doping that is Δμ = −3.65 eV for Mg, −0.65 eV for Te and 0.00 eV for I. For n-type doping that is Δμ = −3.34 eV for Mg, −0.02 eV for Te and −0.15 eV for I. Even under the best conditions for p-type doping, the Te-on-Mg antisite at +2 costs nothing once the Fermi level falls to 0.59 eV, which is 0.59 eV short of the valence band. Even under the best conditions for n-type doping, the Mg vacancy at −2 costs nothing once the Fermi level rises to 1.83 eV, which is 0.77 eV short of the conduction band. This says nothing of whether a suitable dopant exists.

### Limits

The supercell has 56 atoms. In 84 atoms the energy changed by +0.03 eV for the Mg vacancy at −2, +0.09 eV for the Te-on-Mg antisite at +1, +0.02 eV for the I vacancy at 0 and +0.01 eV for the Te vacancy at 0. Each kind was calculated on one site, from one start for each charge, except for the few that were started again, where the lowest corrected formation energy counts. Clusters and impurities are left out, so the commonest defect is only that among defects of single atoms. The crystal has covalent Te–I bonds, so a defect of a whole bonded group, which wasn't tried, could be cheaper. The error bars cover the k-points, the charge correction and the unfinished relaxation, and leave out the cell's size, the functional and any lower minimum that no start found. The two functionals put the valence and conduction edges 0.35 and 0.16 eV apart. A level's distance from an edge depends on the functional by at least that much, and by more for any that gives a wider gap than HSE06. A level outside the semilocal gap is in the gap only by that shift, and may really be shallow. Charges beyond those listed weren't tried. Semilocal DFT tends to bind holes too weakly.

## Dopants and hydrogen in polymorph S1 of Mg₃TeI₁₀

### The set-up

A dopant is useful if it takes a site as an ion of another charge, and leaves its spare electron or hole in a band. For each of the crystal's ions, the ion of one charge more or less that is nearest to it in tabulated radius, from a list of common dopants, was tried where one was near enough. Hydrogen, which gets into most crystals, was put between the sites.

The supercell of 56 atoms, the settings of VASP's r²SCAN+rVV10, the formation energy and the crystal's chemical potentials are those of the native point defects. There the perfect cell's energy was −1169.1306 eV, and HSE06's band edges gave E_v = 1.764 eV and a gap of 2.60 eV.

### The dopants' chemical potentials

Each dopant is as rich as it can be without forming its pure element, or one of a few of its binaries with the crystal's elements. Unlike the crystal's own competing phases, these keep their calculated energies. Its other compounds weren't calculated, and any that form first would raise its formation energy, so these values favour dissolving it. The transition levels don't depend on that. A substitute was tried ionised and neutral, and with one more carrier if the neutral one kept its first, since two carriers together can be cheaper than one.

VASP's last line for each pure dopant is this, with the cell that it's for.

```
Sc2     1 F= -.22179520E+02 E0= -.22170399E+02  d E =-.182421E-01
Li1     1 F= -.23163638E+01 E0= -.23147652E+01  d E =-.319722E-02
La2     1 F= -.59029349E+02 E0= -.59020514E+02  d E =-.176698E-01
Se3     1 F= -.42470223E+02 E0= -.42470223E+02  d E =-.333289E-14
H2      1 F= -.67942095E+01 E0= -.67942095E+01  d E =-.125739E-33
```

So for each atom they have −11.0852 eV for Sc, −2.3148 eV for Li, −29.5103 eV for La, −14.1567 eV for Se and −3.3971 eV for H.

For the binaries it printed these.

```
Sc2I6       1 F= -.17975524E+03 E0= -.17975524E+03  d E =-.109450E-29
Li1I1       1 F= -.29395627E+02 E0= -.29395627E+02  d E =-.539234E-35
La2I6       1 F= -.21932640E+03 E0= -.21932640E+03  d E =-.110262E-35
La4I10      1 F= -.38552962E+03 E0= -.38550536E+03  d E =-.485296E-01
La2I2       1 F= -.11292917E+03 E0= -.11292906E+03  d E =-.217224E-03
Mg2Se2      1 F= -.42202624E+02 E0= -.42202624E+02  d E =-.124182E-17
Mg4Se8      1 F= -.14142893E+03 E0= -.14142893E+03  d E =-.234818E-19
Te1Se2      1 F= -.53600881E+02 E0= -.53600881E+02  d E =-.707749E-31
Mg2H4       1 F= -.23337854E+02 E0= -.23337854E+02  d E =-.268785E-23
H8I8        1 F= -.22190326E+03 E0= -.22190326E+03  d E =-.967302E-16
```

A binary D_m X_n with a formation energy ΔH from the pure elements allows at most Δμ(D) = (ΔH − n Δμ(X))/m.

| Binary | ΔH (eV for its formula) | Most Δμ of the dopant, I-rich (eV) | Most Δμ of the dopant, I-poor (eV) |
|---|---|---|---|
| ScI₃ | −5.77 | −5.78 | −5.31 |
| LiI | −2.74 | −2.74 | −2.59 |
| LaI₃ | −7.13 | −7.14 | −6.67 |
| La₂I₅ | −12.03 | −6.03 | −5.63 |
| LaI | −2.61 | −2.62 | −2.46 |
| MgSe | −2.92 | 0.73 | 0.42 |
| MgSe₂ | −3.02 | 0.32 | 0.16 |
| TeSe₂ | −0.04 | 0.30 | −0.01 |
| MgH₂ | −0.85 | 1.40 | 1.24 |
| HI | 0.00 | 0.00 | 0.15 |

The lowest limit counts, and the pure element's is 0.

| Dopant | Δμ, I-rich (eV) | Δμ, I-poor (eV) |
|---|---|---|
| Sc | −5.78, by ScI₃ | −5.31, by ScI₃ |
| Li | −2.74, by LiI | −2.59, by LiI |
| La | −7.14, by LaI₃ | −6.67, by LaI₃ |
| Se | 0.00, by Se | −0.01, by TeSe₂ |
| H | 0.00, by HI | 0.00, by H |

### Choosing each dopant's site

Each was first relaxed on every distinct site, neutral, in the potential PET-MAD, which returned these energies in eV. A star marks a relaxation that hadn't ended. An element's distinct sites are numbered, and so are the voids between the atoms, the widest first.

| Dopant | Sites |
|---|---|
| Sc-on-Mg substitute | Mg1 −150.336; Mg2 −150.327; Mg3 −150.334; Mg4 −150.832 |
| Li-on-Mg substitute | Mg1 −145.755; Mg2 −145.771; Mg3 −145.767; Mg4 −145.583 |
| La-on-Te substitute | Te1 −153.803 |
| Se-on-I substitute | I1 −147.244; I2 −147.259; I3 −147.570; I4 −147.549; I5 −147.477; I6 −147.595; I7 −147.471; I8 −147.251; I9 −147.268; I10 −147.231 |
| H interstitial | void 1 −146.676*; void 2 −147.241*; void 3 −146.979*; void 4 −148.861*; void 5 −147.060*; void 6 −147.136*; void 7 −148.792; void 8 −148.740 |

Together these 27 relaxations took 44 s of wall time on 60 CPU cores.

### The dopants, one by one

Each cell's orbitals, correction and error bar are found as for the native defects.

#### The Sc-on-Mg substitute, on site Mg4

##### Charge +1

VASP printed this energy after each step of the relaxation, in eV, and then these last iterations.

```
   1 F= -.11809412E+04 E0= -.11809412E+04  d E =-.786913E-12
   1 F= -.11810367E+04 E0= -.11810367E+04  d E =-.118104E+04
   2 F= -.11810485E+04 E0= -.11810485E+04  d E =-.118105E+04
   3 F= -.11810504E+04 E0= -.11810504E+04  d E =-.118105E+04
   1 F= -.11810509E+04 E0= -.11810509E+04  d E =-.190094E-16

       N       E                     dE             d eps       ncg     rms          rms(c)
DAV:   1    -0.118112156472E+04   -0.11811E+04   -0.15418E+00   368   0.326E+00    0.258E+00
DAV:   2    -0.118106759481E+04    0.53970E-01   -0.17955E-01   388   0.129E+00    0.802E-01
DAV:   3    -0.118105190754E+04    0.15687E-01   -0.46616E-02   392   0.609E-01    0.430E-01
DAV:   4    -0.118105069300E+04    0.12145E-02   -0.18145E-02   432   0.296E-01    0.199E-01
DAV:   5    -0.118105088547E+04   -0.19247E-03   -0.39261E-03   424   0.132E-01    0.209E-01
DAV:   6    -0.118105085496E+04    0.30511E-04   -0.33380E-04   232   0.528E-02
   1 F= -.11810509E+04 E0= -.11810509E+04  d E =-.190094E-16

  free  energy   TOTEN  =     -1181.05085496 eV
  energy  without entropy=    -1181.05085496  energy(sigma->0) =    -1181.05085496
```

At this charge every ion could keep its nominal one. It started from the perfect crystal's positions, slightly shaken. In 5 steps F fell by 0.11 eV, E0 ended at −1181.0509 eV, and the largest force ended at 0.034 eV/Å. Its electrons are even in number, and this run had no unpaired spins. The relaxation and the second sampling of k took 9 min of wall time on 16 CPU cores.

Its atoms are Mg 1 to 11, Sc 12, Te 13 to 16 and I 17 to 56. These are the relaxed atoms nearest to the defect, and any others that moved far.

| Atom | From the defect (Å) | Offset x, y, z (Å) | Moved (Å) |
|---|---|---|---|
| Sc12 (the defect's) | 0.00 | 0.00 0.00 0.00 | 0.00 |
| I23 | 2.88 | −2.27 0.01 1.78 | 0.02 |
| I51 | 2.88 | 2.27 0.00 −1.77 | 0.02 |
| I24 | 2.90 | −1.18 2.05 −1.69 | 0.04 |
| I46 | 2.90 | 1.18 −2.05 1.69 | 0.03 |
| I27 | 2.91 | −1.18 −2.06 −1.68 | 0.03 |
| I42 | 2.91 | 1.18 2.06 1.69 | 0.03 |
| Te13 | 4.38 | −3.67 −2.40 0.04 | 0.07 |
| Te16 | 4.38 | 3.67 2.40 −0.03 | 0.07 |
| Te15 | 4.39 | 3.67 −2.41 −0.03 | 0.08 |
| Te14 | 4.39 | −3.67 2.41 0.04 | 0.08 |
| I50 | 5.20 | 2.49 4.21 −1.75 | 0.02 |
| I19 | 5.20 | −2.49 −4.21 1.76 | 0.02 |
| I48 | 5.22 | 2.51 −4.22 −1.75 | 0.03 |

VASP's levels round the last filled one were these, in eV.

```
 k-point     1 :       0.2300    0.2280   -0.2500
  band No.  band energies     occupation
    163       1.8192      2.00000
    164       1.8607      2.00000
    165       1.8808      2.00000
    166       1.9530      2.00000
    167       1.9545      2.00000
    168       1.9994      2.00000
    169       3.9648      0.00000
    170       3.9860      0.00000
    171       4.1378      0.00000
    172       4.1482      0.00000
    173       4.3135      0.00000
    174       4.3767      0.00000
```

The mean potential at the atoms differs from the perfect cell's so that −0.030 eV is added to each, and the perfect cell's highest filled level, 2.071 eV, is taken away. The shares are from VASP's projections on the atoms.

| Band | Level (eV) | Filling | Atoms spanned | Largest shares |
|---|---|---|---|---|
| 168 | −0.10 | 1.00 | 33.1 | I19 6%, I50 5%, I30 4% |
| 169 | 1.86 | 0.00 | 11.6 | Sc12 19%, Te13 12%, Te16 11% |
| 170 | 1.88 | 0.00 | 12 | Sc12 17%, Te14 12%, Te15 12% |
| 171 | 2.04 | 0.00 | 13.4 | Te14 14%, Te15 14%, Te16 9% |
| 172 | 2.05 | 0.00 | 13.8 | Te13 14%, Te16 14%, Te15 9% |

VASP's potentials at the atoms were these, in eV.

```
       1 -42.2518       2 -42.2813       3 -42.2755       4 -42.2777       5 -42.3708
       6 -42.2488       7 -42.2539       8 -42.2779       9 -42.2838      10 -42.2656
      11 -42.2582      12 -53.3395      13 -98.5255      14 -98.5304      15 -98.5292
      16 -98.5207      17 -97.2620      18 -97.3056      19 -97.7464      20 -97.2659
      21 -97.7465      22 -97.7159      23 -97.8783      24 -97.6335      25 -97.2911
      26 -97.7106      27 -97.6399      28 -97.8312      29 -97.2881      30 -97.8294
      31 -97.6698      32 -97.3033      33 -97.3011      34 -97.2875      35 -97.2581
      36 -97.2611      37 -97.2675      38 -97.3028      39 -97.8288      40 -97.2622
      41 -97.8291      42 -97.6310      43 -97.6675      44 -97.7006      45 -97.2857
      46 -97.6290      47 -97.7114      48 -97.7515      49 -97.2905      50 -97.7453
      51 -97.8728      52 -97.3070      53 -97.2882      54 -97.3007      55 -97.2590
      56 -97.2577
```

The point-charge model gives +0.173 eV for the images. Beyond 5.52 Å the 37 far atoms' potentials differ from the model's by −0.011 V, with a scatter of 0.128 V. So E_corr = 0.173 − (+1)(−0.011) = +0.184 eV.

E_defect − E_perfect = −1181.0509 − (−1169.1306) = −11.920 eV.

With the second sampling of k the same atoms gave this.

```
   1 F= -.11811842E+04 E0= -.11811842E+04  d E =-.605167E-12
```

There the difference is −1181.1842 − (−1169.2427) = −11.941 eV. The error bar is √(0.021² + 0.128² + 0.001²), which is rounded to 0.13 eV.

Against the pure elements, with E_F = 0, E_f = −11.920 + (0.184) + (−4.028) − (−11.085) + (+1)(1.764) = −2.92 ± 0.13 eV. It becomes −2.92 + (−3.65) − (−5.78) = −0.78 eV when I-rich and −2.92 + (−3.34) − (−5.31) = −0.94 eV when I-poor.

##### Charge 0

VASP printed this energy after each step of the relaxation, in eV, and then these last iterations.

```
   1 F= -.11767504E+04 E0= -.11767496E+04  d E =-.160981E-02  mag=     1.0000
   1 F= -.11770511E+04 E0= -.11770457E+04  d E =-.107356E-01  mag=    -0.1744
   1 F= -.11771336E+04 E0= -.11771293E+04  d E =-.877351E-02  mag=    -0.5194
   1 F= -.11772166E+04 E0= -.11772166E+04  d E =-.466784E-08  mag=    -1.0009
   1 F= -.11772429E+04 E0= -.11772429E+04  d E =-.384552E-20  mag=    -1.0000
   1 F= -.11773388E+04 E0= -.11773388E+04  d E =-.773087E-37  mag=    -1.0000
   1 F= -.11773494E+04 E0= -.11773494E+04  d E =-.532954E-37  mag=    -1.0000
   1 F= -.11773535E+04 E0= -.11773535E+04  d E =-.805964E-52  mag=    -1.0000

       N       E                     dE             d eps       ncg     rms          rms(c)
...
DAV:   5    -0.117735602548E+04   -0.22321E-02   -0.51036E-02   945   0.424E-01    0.861E-01
DAV:   6    -0.117735529796E+04    0.72751E-03   -0.39778E-03   900   0.159E-01    0.517E-01
DAV:   7    -0.117735394924E+04    0.13487E-02   -0.16521E-03   930   0.134E-01    0.202E-01
DAV:   8    -0.117735342410E+04    0.52515E-03   -0.19960E-03   960   0.135E-01    0.215E-01
DAV:   9    -0.117735348602E+04   -0.61920E-04   -0.12341E-03   825   0.574E-02    0.963E-02
DAV:  10    -0.117735348608E+04   -0.62399E-07   -0.60033E-05   480   0.202E-02
   1 F= -.11773535E+04 E0= -.11773535E+04  d E =-.805964E-52  mag=    -1.0000

  free  energy   TOTEN  =     -1177.35348608 eV
  energy  without entropy=    -1177.35348608  energy(sigma->0) =    -1177.35348608
```

It has 1 electron more than the nominal charges would give. It started from PET-MAD's structure, with the bonds round one or two ions bent to hold the extra charge, slightly shaken. In 8 steps F fell by 0.60 eV, E0 ended at −1177.3535 eV, and the largest force ended at 0.037 eV/Å. The cell's moment is −1.00 μB. The relaxation and the second sampling of k took 21 min of wall time on 60 CPU cores.

Its atoms are Mg 1 to 11, Sc 12, Te 13 to 16 and I 17 to 56. These are the relaxed atoms nearest to the defect, and any others that moved far or hold much spin, with the moments that VASP found in their spheres.

| Atom | From the defect (Å) | Offset x, y, z (Å) | Moved (Å) | Moment (μB) |
|---|---|---|---|---|
| Sc12 (the defect's) | 0.00 | 0.00 0.00 0.00 | 0.13 | −0.02 |
| I24 | 2.75 | −0.92 1.92 −1.75 | 0.30 | −0.06 |
| I23 | 2.88 | −2.23 −0.04 1.81 | 0.08 | 0.00 |
| I27 | 2.91 | −1.17 −2.12 −1.62 | 0.04 | 0.00 |
| I51 | 2.91 | 2.39 −0.14 −1.67 | 0.09 | 0.00 |
| I42 | 2.92 | 1.20 1.99 1.76 | 0.06 | 0.00 |
| I46 | 2.97 | 1.18 −2.11 1.73 | 0.10 | 0.00 |
| Te13 | 4.36 | −3.62 −2.43 0.13 | 0.05 | 0.00 |
| Te16 | 4.38 | 3.71 2.33 0.08 | 0.07 | 0.00 |
| Te15 | 4.44 | 3.69 −2.47 0.07 | 0.07 | −0.01 |
| Te14 | 4.52 | −3.74 2.53 0.12 | 0.29 | −0.34 |
| I50 | 5.16 | 2.58 4.15 −1.66 | 0.07 | 0.00 |
| I29 | 5.17 | 0.05 −0.07 −5.16 | 0.04 | 0.00 |
| I31 | 5.18 | −4.94 −0.04 −1.58 | 0.08 | 0.00 |
| I22 | 6.81 | −6.21 1.86 2.08 | 0.37 | −0.17 |

VASP's levels round the last filled one were these, in eV.

```
 spin component 1
 k-point     1 :       0.2300    0.2280   -0.2500
  band No.  band energies     occupation
    163       1.9534      1.00000
    164       1.9922      1.00000
    165       2.0711      1.00000
    166       2.1317      1.00000
    167       2.1576      1.00000
    168       2.2322      1.00000
    169       4.0582      0.00000
    170       4.1093      0.00000
    171       4.2077      0.00000
    172       4.3109      0.00000
    173       4.4076      0.00000
    174       4.4901      0.00000
 spin component 2
 k-point     1 :       0.2300    0.2280   -0.2500
  band No.  band energies     occupation
    164       1.9739      1.00000
    165       2.0278      1.00000
    166       2.0565      1.00000
    167       2.1292      1.00000
    168       2.1831      1.00000
    169       3.4134      1.00000
    170       4.0633      0.00000
    171       4.2055      0.00000
    172       4.2683      0.00000
    173       4.3969      0.00000
    174       4.4794      0.00000
    175       4.5095      0.00000
```

The mean potential at the atoms differs from the perfect cell's so that −0.040 eV is added to each, and the perfect cell's highest filled level, 2.071 eV, is taken away. The shares are from VASP's projections on the atoms.

| Spin | Band | Level (eV) | Filling | Atoms spanned | Largest shares |
|---|---|---|---|---|---|
| up | 168 | 0.12 | 1.00 | 4.1 | I22 47%, I26 8%, I41 8% |
| up | 169 | 1.95 | 0.00 | 10.5 | Te16 19%, Te13 15%, Sc12 12% |
| up | 170 | 2.00 | 0.00 | 7.6 | Te14 29%, I22 15%, Sc12 9% |
| down | 169 | 1.30 | 1.00 | 4.3 | Te14 39%, I22 24%, I24 12% |
| down | 170 | 1.95 | 0.00 | 7.6 | Te16 24%, Te13 17%, Sc12 13% |

E_defect − E_perfect = −1177.3535 − (−1169.1306) = −8.223 eV.

With the second sampling of k the same atoms gave this.

```
   1 F= -.11774793E+04 E0= -.11774793E+04  d E =-.326838E-17  mag=    -0.9998
```

There the difference is −1177.4793 − (−1169.2427) = −8.237 eV. The error bar is √(0.014² + 0.003²), which is rounded to 0.02 eV.

Against the pure elements, with E_F = 0, E_f = −8.223 + (−4.028) − (−11.085) = −1.17 ± 0.02 eV. It becomes −1.17 + (−3.65) − (−5.78) = 0.97 eV when I-rich and −1.17 + (−3.34) − (−5.31) = 0.81 eV when I-poor.

##### Charge −1

VASP printed this energy after each step of the relaxation, in eV, and then these last iterations.

```
   1 F= -.11732017E+04 E0= -.11732000E+04  d E =-.327182E-02
   1 F= -.11733661E+04 E0= -.11733661E+04  d E =-.117337E+04
   2 F= -.11734237E+04 E0= -.11734237E+04  d E =-.117342E+04
   3 F= -.11734496E+04 E0= -.11734496E+04  d E =-.117345E+04
   4 F= -.11734748E+04 E0= -.11734748E+04  d E =-.117347E+04
   5 F= -.11735163E+04 E0= -.11735163E+04  d E =-.117352E+04
   6 F= -.11735282E+04 E0= -.11735282E+04  d E =-.117353E+04
   7 F= -.11735739E+04 E0= -.11735739E+04  d E =-.117357E+04
   8 F= -.11736074E+04 E0= -.11736074E+04  d E =-.117361E+04
   9 F= -.11736476E+04 E0= -.11736476E+04  d E =-.117365E+04
  10 F= -.11736671E+04 E0= -.11736671E+04  d E =-.117367E+04
  11 F= -.11736817E+04 E0= -.11736817E+04  d E =-.117368E+04
  12 F= -.11736951E+04 E0= -.11736951E+04  d E =-.117370E+04
  13 F= -.11736965E+04 E0= -.11736965E+04  d E =-.117370E+04
  14 F= -.11737038E+04 E0= -.11737038E+04  d E =-.117370E+04
  15 F= -.11737056E+04 E0= -.11737056E+04  d E =-.117371E+04
  16 F= -.11737086E+04 E0= -.11737086E+04  d E =-.117371E+04
  17 F= -.11737098E+04 E0= -.11737098E+04  d E =-.117371E+04
   1 F= -.11737110E+04 E0= -.11737110E+04  d E =-.271495E-13
   1 F= -.11736747E+04 E0= -.11736747E+04  d E =-.499857E-19
   1 F= -.11737112E+04 E0= -.11737112E+04  d E =-.162115E-11

       N       E                     dE             d eps       ncg     rms          rms(c)
...
DAV:  10    -0.117371368964E+04    0.26154E-02   -0.92915E-03   440   0.210E-01    0.152E+00
DAV:  11    -0.117371274621E+04    0.94343E-03   -0.38425E-03   472   0.114E-01    0.980E-01
DAV:  12    -0.117371133214E+04    0.14141E-02   -0.15593E-03   352   0.129E-01    0.505E-01
DAV:  13    -0.117371099814E+04    0.33400E-03   -0.80153E-03   504   0.206E-01    0.329E-01
DAV:  14    -0.117371128413E+04   -0.28599E-03   -0.34789E-03   384   0.110E-01    0.444E-01
DAV:  15    -0.117371120836E+04    0.75775E-04   -0.14869E-04   208   0.468E-02
   1 F= -.11737112E+04 E0= -.11737112E+04  d E =-.162115E-11

  free  energy   TOTEN  =     -1173.71120836 eV
  energy  without entropy=    -1173.71120836  energy(sigma->0) =    -1173.71120836
```

It has 2 electrons more than the nominal charges would give. It started from the neutral state's atoms. In 21 steps F fell by 0.51 eV, E0 ended at −1173.7112 eV, and the largest force ended at 0.048 eV/Å. Its electrons are even in number, and this run had no unpaired spins. The relaxation and the second sampling of k took 34 min of wall time on 16 CPU cores.

Its atoms are Mg 1 to 11, Sc 12, Te 13 to 16 and I 17 to 56. These are the relaxed atoms nearest to the defect, and any others that moved far.

| Atom | From the defect (Å) | Offset x, y, z (Å) | Moved (Å) |
|---|---|---|---|
| Sc12 (the defect's) | 0.00 | 0.00 0.00 0.00 | 0.24 |
| I24 | 2.70 | −0.95 1.90 −1.67 | 0.14 |
| I23 | 2.83 | −2.16 −0.11 1.83 | 0.07 |
| I27 | 2.91 | −1.11 −2.16 −1.60 | 0.09 |
| I42 | 2.95 | 1.31 1.96 1.77 | 0.07 |
| I51 | 2.98 | 2.46 −0.18 −1.67 | 0.04 |
| I46 | 3.02 | 1.26 −2.15 1.69 | 0.16 |
| Te13 | 4.29 | −3.54 −2.43 0.15 | 0.11 |
| Te16 | 4.42 | 3.83 2.21 0.11 | 0.08 |
| Te15 | 4.53 | 3.76 −2.53 0.06 | 0.06 |
| I21 | 4.97 | −2.17 4.06 1.86 | 0.19 |
| I31 | 5.12 | −4.87 −0.20 −1.58 | 0.09 |
| I50 | 5.13 | 2.70 4.05 −1.62 | 0.09 |
| I29 | 5.17 | 0.13 −0.16 −5.16 | 0.04 |
| Te14 | 5.30 | −4.28 3.11 0.39 | 1.24 |
| I30 | 6.40 | −4.23 4.29 −2.16 | 0.71 |
| I22 | 6.66 | −6.07 1.55 2.27 | 0.61 |

VASP's levels round the last filled one were these, in eV.

```
 k-point     1 :       0.2300    0.2280   -0.2500
  band No.  band energies     occupation
    164       2.1805      2.00000
    165       2.2575      2.00000
    166       2.3405      2.00000
    167       2.4346      2.00000
    168       2.5586      2.00000
    169       3.5604      2.00000
    170       4.1239      0.00000
    171       4.2602      0.00000
    172       4.3842      0.00000
    173       4.4500      0.00000
    174       4.5088      0.00000
    175       4.6255      0.00000
```

The mean potential at the atoms differs from the perfect cell's so that −0.043 eV is added to each, and the perfect cell's highest filled level, 2.071 eV, is taken away. The shares are from VASP's projections on the atoms.

| Band | Level (eV) | Filling | Atoms spanned | Largest shares |
|---|---|---|---|---|
| 165 | 0.14 | 1.00 | 11.8 | I22 16%, I24 14%, I30 12% |
| 166 | 0.23 | 1.00 | 6.7 | I24 32%, I30 18%, I27 7% |
| 167 | 0.32 | 1.00 | 7 | I24 30%, I30 19%, I27 7% |
| 168 | 0.44 | 1.00 | 5.6 | I22 28%, I30 27%, I21 12% |
| 169 | 1.45 | 1.00 | 3.3 | Te14 52%, I30 12%, I21 10% |
| 170 | 2.01 | 0.00 | 6 | Te16 33%, I44 17%, I42 12% |

VASP's potentials at the atoms were these, in eV.

```
       1 -42.5657       2 -42.5905       3 -42.6505       4 -42.5984       5 -42.0782
       6 -42.6294       7 -42.6276       8 -42.6550       9 -42.6261      10 -42.6301
      11 -42.6225      12 -52.7682      13 -98.2337      14 -96.0594      15 -98.2871
      16 -98.4316      17 -97.5972      18 -97.6066      19 -97.2686      20 -97.5644
      21 -97.1664      22 -96.7663      23 -97.2368      24 -96.4642      25 -97.6155
      26 -97.5295      27 -97.4709      28 -97.3469      29 -97.5951      30 -96.7862
      31 -97.0736      32 -97.6407      33 -97.6077      34 -97.6268      35 -97.5832
      36 -97.5390      37 -97.6219      38 -97.6683      39 -97.6034      40 -97.6383
      41 -97.7892      42 -97.5676      43 -97.6298      44 -97.5694      45 -97.6305
      46 -97.3833      47 -97.4876      48 -97.5802      49 -97.6584      50 -97.6728
      51 -97.8044      52 -97.6615      53 -97.6270      54 -97.6288      55 -97.6061
      56 -97.6365
```

Te14, 5.3 Å away, lies 2.3 V from the far atoms' median. So the alignment leaves out I22 and I30.

The point-charge model gives +0.173 eV for the images. Beyond 5.52 Å the 35 remaining far atoms' potentials differ from the model's by +0.024 V, with a scatter of 0.072 V. So E_corr = 0.173 − (−1)(0.024) = +0.197 eV.

E_defect − E_perfect = −1173.7112 − (−1169.1306) = −4.581 eV.

With the second sampling of k the same atoms gave this.

```
   1 F= -.11738274E+04 E0= -.11738274E+04  d E =-.164904E-50
```

There the difference is −1173.8274 − (−1169.2427) = −4.585 eV. The error bar is √(0.004² + 0.072² + 0.002²), which is rounded to 0.07 eV.

Against the pure elements, with E_F = 0, E_f = −4.581 + (0.197) + (−4.028) − (−11.085) + (−1)(1.764) = 0.91 ± 0.07 eV. It becomes 0.91 + (−3.65) − (−5.78) = 3.04 eV when I-rich and 0.91 + (−3.34) − (−5.31) = 2.88 eV when I-poor.

##### Its transition levels

Its lowest states cross where E_F = (−1.17 − (−2.92))/1 = 1.75 eV, from +1 to 0 and E_F = (0.91 − (−1.17))/1 = 2.07 eV, from 0 to −1.

#### The Li-on-Mg substitute, on site Mg2

##### Charge 0

VASP printed this energy after each step of the relaxation, in eV, and then these last iterations.

```
   1 F= -.11651736E+04 E0= -.11651718E+04  d E =-.354050E-02  mag=     0.9960
   1 F= -.11656256E+04 E0= -.11656228E+04  d E =-.116563E+04  mag=     0.9949
   2 F= -.11657070E+04 E0= -.11657035E+04  d E =-.116571E+04  mag=     0.9915
   3 F= -.11657425E+04 E0= -.11657386E+04  d E =-.116574E+04  mag=     0.9948
   4 F= -.11657515E+04 E0= -.11657476E+04  d E =-.116575E+04  mag=     0.9923
   5 F= -.11657548E+04 E0= -.11657507E+04  d E =-.116575E+04  mag=     0.9925
   6 F= -.11657567E+04 E0= -.11657525E+04  d E =-.116576E+04  mag=     0.9927
   7 F= -.11657576E+04 E0= -.11657532E+04  d E =-.116576E+04  mag=     0.9916
   1 F= -.11657582E+04 E0= -.11657537E+04  d E =-.892473E-02  mag=     0.9922

       N       E                     dE             d eps       ncg     rms          rms(c)
DAV:   1    -0.116578077868E+04   -0.11658E+04   -0.42396E-01   840   0.117E+00    0.158E+00
DAV:   2    -0.116576403323E+04    0.16745E-01   -0.46928E-02   750   0.482E-01    0.397E-01
DAV:   3    -0.116575847688E+04    0.55563E-02   -0.19471E-02   780   0.256E-01    0.213E-01
DAV:   4    -0.116575817174E+04    0.30514E-03   -0.62078E-03   780   0.139E-01    0.106E-01
DAV:   5    -0.116575815867E+04    0.13071E-04   -0.78683E-04   780   0.503E-02
   1 F= -.11657582E+04 E0= -.11657537E+04  d E =-.892473E-02  mag=     0.9922

  free  energy   TOTEN  =     -1165.75815867 eV
  energy  without entropy=    -1165.74923394  energy(sigma->0) =    -1165.75369630
```

It started from PET-MAD's structure, with the bonds round one or two ions bent to hold the extra charge, slightly shaken. In 9 steps F fell by 0.58 eV, E0 ended at −1165.7537 eV, and the largest force ended at 0.022 eV/Å. The cell's moment is 0.99 μB. The relaxation and the second sampling of k took 4 min of wall time on 60 CPU cores.

Its atoms are Li 1, Mg 2 to 12, Te 13 to 16 and I 17 to 56. These are the relaxed atoms nearest to the defect, and any others that moved far or hold much spin, with the moments that VASP found in their spheres.

| Atom | From the defect (Å) | Offset x, y, z (Å) | Moved (Å) | Moment (μB) |
|---|---|---|---|---|
| Li1 (the defect's) | 0.00 | 0.00 0.00 0.00 | 0.04 | 0.00 |
| I49 | 2.94 | −1.22 2.11 1.65 | 0.05 | 0.04 |
| I17 | 2.96 | 2.47 −0.01 1.63 | 0.05 | 0.04 |
| I54 | 2.97 | 1.23 2.09 −1.72 | 0.04 | 0.03 |
| I52 | 2.98 | −1.21 −2.14 1.68 | 0.04 | 0.03 |
| I38 | 2.99 | −2.45 −0.03 −1.71 | 0.05 | 0.03 |
| I40 | 3.00 | 1.22 −2.16 −1.67 | 0.05 | 0.05 |
| Mg8 | 4.10 | −3.56 2.04 −0.04 | 0.06 | 0.00 |
| Mg5 | 4.10 | 0.01 4.10 −0.03 | 0.05 | 0.00 |
| Mg2 | 4.12 | 3.58 2.04 −0.05 | 0.05 | 0.00 |
| Mg9 | 4.12 | −3.56 −2.08 0.00 | 0.06 | 0.00 |
| Mg4 | 4.14 | 3.57 −2.09 −0.02 | 0.05 | 0.00 |
| Mg12 | 4.16 | 0.01 −4.16 0.01 | 0.05 | 0.00 |
| I36 | 5.08 | 2.43 4.15 1.63 | 0.02 | 0.01 |

VASP's levels round the last filled one were these, in eV.

```
 spin component 1
 k-point     1 :       0.2300    0.2280   -0.2500
  band No.  band energies     occupation
    159       1.8051      1.00000
    160       1.8213      1.00000
    161       1.8443      1.00000
    162       1.9203      0.99993
    163       1.9286      0.99938
    164       1.9357      0.99682
    165       4.0697      0.00000
    166       4.0876      0.00000
    167       4.0997      0.00000
    168       4.1227      0.00000
    169       4.2525      0.00000
    170       4.2917      0.00000
 spin component 2
 k-point     1 :       0.2300    0.2280   -0.2500
  band No.  band energies     occupation
    158       1.8117      1.00000
    159       1.8334      1.00000
    160       1.8478      1.00000
    161       1.8733      1.00000
    162       1.9428      0.98711
    163       1.9628      0.79234
    164       1.9850      0.22441
    165       4.0757      0.00000
    166       4.0938      0.00000
    167       4.1066      0.00000
    168       4.1287      0.00000
    169       4.2588      0.00000
```

The mean potential at the atoms differs from the perfect cell's so that +0.041 eV is added to each, and the perfect cell's highest filled level, 2.071 eV, is taken away. The shares are from VASP's projections on the atoms.

| Spin | Band | Level (eV) | Filling | Atoms spanned | Largest shares |
|---|---|---|---|---|---|
| up | 164 | −0.09 | 1.00 | 33.8 | I17 5%, I54 5%, I19 4% |
| up | 165 | 2.04 | 0.00 | 14.8 | Te16 13%, Te13 12%, Te15 11% |
| up | 166 | 2.06 | 0.00 | 13.9 | Te14 14%, Te15 14%, Te16 10% |
| down | 163 | −0.07 | 0.79 | 27.7 | I17 8%, I49 7%, I54 7% |
| down | 164 | −0.05 | 0.22 | 29.1 | I40 8%, I17 6%, I49 5% |
| down | 165 | 2.05 | 0.00 | 14.9 | Te16 12%, Te13 12%, Te15 11% |
| down | 166 | 2.06 | 0.00 | 14.3 | Te14 14%, Te15 13%, Te16 10% |

The orbital that holds the hole, or part of it, spans 27.7 atoms and lies near the valence band's edge, so the hole has gone to the band. From this start the defect doesn't localise that carrier, so this isn't counted as a charge state of its own. The carrier is taken as free, which leaves out any weaker binding.

##### Charge −1

VASP printed this energy after each step of the relaxation, in eV, and then these last iterations.

```
   1 F= -.11636473E+04 E0= -.11636473E+04  d E =-.148086E-15
   1 F= -.11637444E+04 E0= -.11637444E+04  d E =-.116374E+04
   2 F= -.11637639E+04 E0= -.11637639E+04  d E =-.116376E+04
   3 F= -.11637670E+04 E0= -.11637670E+04  d E =-.116377E+04
   1 F= -.11637680E+04 E0= -.11637680E+04  d E =-.715595E-14

       N       E                     dE             d eps       ncg     rms          rms(c)
...
DAV:   3    -0.116377162011E+04    0.33880E-01   -0.10321E-01   360   0.602E-01    0.581E-01
DAV:   4    -0.116376770350E+04    0.39166E-02   -0.48295E-02   360   0.400E-01    0.201E-01
DAV:   5    -0.116376826036E+04   -0.55686E-03   -0.95599E-03   360   0.167E-01    0.403E-01
DAV:   6    -0.116376814708E+04    0.11329E-03   -0.52649E-04   320   0.476E-02    0.269E-01
DAV:   7    -0.116376802380E+04    0.12327E-03   -0.29405E-04   224   0.333E-02    0.138E-01
DAV:   8    -0.116376797093E+04    0.52870E-04   -0.76459E-04   312   0.577E-02
   1 F= -.11637680E+04 E0= -.11637680E+04  d E =-.715595E-14

  free  energy   TOTEN  =     -1163.76797093 eV
  energy  without entropy=    -1163.76797093  energy(sigma->0) =    -1163.76797093
```

At this charge every ion could keep its nominal one. It started from the perfect crystal's positions, slightly shaken. In 5 steps F fell by 0.12 eV, E0 ended at −1163.7680 eV, and the largest force ended at 0.021 eV/Å. Its electrons are even in number, and this run had no unpaired spins. The relaxation and the second sampling of k took 9 min of wall time on 16 CPU cores.

Its atoms are Li 1, Mg 2 to 12, Te 13 to 16 and I 17 to 56. These are the relaxed atoms nearest to the defect, and any others that moved far.

| Atom | From the defect (Å) | Offset x, y, z (Å) | Moved (Å) |
|---|---|---|---|
| Li1 (the defect's) | 0.00 | 0.00 0.00 0.00 | 0.02 |
| I17 | 2.95 | 2.44 0.00 1.65 | 0.05 |
| I49 | 2.95 | −1.24 2.10 1.67 | 0.04 |
| I40 | 2.97 | 1.20 −2.14 −1.66 | 0.04 |
| I54 | 2.99 | 1.21 2.13 −1.72 | 0.06 |
| I38 | 3.00 | −2.48 −0.02 −1.69 | 0.06 |
| I52 | 3.01 | −1.25 −2.15 1.70 | 0.06 |
| Mg2 | 4.09 | 3.54 2.05 −0.03 | 0.07 |
| Mg4 | 4.09 | 3.53 −2.07 0.00 | 0.07 |
| Mg5 | 4.10 | −0.02 4.10 −0.01 | 0.06 |
| Mg8 | 4.11 | −3.57 2.05 −0.02 | 0.07 |
| Mg9 | 4.13 | −3.57 −2.07 0.01 | 0.07 |
| Mg12 | 4.14 | 0.00 −4.14 0.01 | 0.06 |
| I36 | 5.08 | 2.40 4.16 1.66 | 0.02 |

VASP's levels round the last filled one were these, in eV.

```
 k-point     1 :       0.2300    0.2280   -0.2500
  band No.  band energies     occupation
    159       1.8219      2.00000
    160       1.8362      2.00000
    161       1.8696      2.00000
    162       1.9428      2.00000
    163       1.9703      2.00000
    164       1.9971      2.00000
    165       4.0515      0.00000
    166       4.0714      0.00000
    167       4.0849      0.00000
    168       4.1068      0.00000
    169       4.2412      0.00000
    170       4.2819      0.00000
```

The mean potential at the atoms differs from the perfect cell's so that +0.016 eV is added to each, and the perfect cell's highest filled level, 2.071 eV, is taken away. The shares are from VASP's projections on the atoms.

| Band | Level (eV) | Filling | Atoms spanned | Largest shares |
|---|---|---|---|---|
| 164 | −0.06 | 1.00 | 18.6 | I40 13%, I49 10%, I17 9% |
| 165 | 2.00 | 0.00 | 12.7 | Te14 17%, Te15 16%, Te13 7% |
| 166 | 2.02 | 0.00 | 13 | Te16 16%, Te13 16%, Te14 8% |
| 167 | 2.03 | 0.00 | 12.7 | Te14 17%, Te15 15%, Te13 7% |
| 168 | 2.05 | 0.00 | 11.5 | Te13 16%, Te16 16%, Te15 7% |

VASP's potentials at the atoms were these, in eV.

```
       1 -28.8402       2 -42.3273       3 -42.4490       4 -42.3052       5 -42.3246
       6 -42.4625       7 -42.3979       8 -42.2998       9 -42.3524      10 -42.4115
      11 -42.4644      12 -42.3027      13 -98.6011      14 -98.6092      15 -98.6017
      16 -98.5905      17 -97.0636      18 -97.4353      19 -97.8378      20 -97.4076
      21 -97.8542      22 -97.6579      23 -97.8491      24 -97.6489      25 -97.3723
      26 -97.6438      27 -97.6374      28 -97.8486      29 -97.4243      30 -97.8554
      31 -97.8412      32 -97.4351      33 -97.3719      34 -97.4230      35 -97.3953
      36 -97.3896      37 -97.3968      38 -97.1211      39 -97.8474      40 -97.0459
      41 -97.8434      42 -97.6362      43 -97.8279      44 -97.6381      45 -97.4204
      46 -97.6345      47 -97.6544      48 -97.8372      49 -97.0859      50 -97.8416
      51 -97.8305      52 -97.1169      53 -97.4255      54 -97.0944      55 -97.3346
      56 -97.3441
```

The point-charge model gives +0.173 eV for the images. Beyond 5.52 Å the 37 far atoms' potentials differ from the model's by +0.052 V, with a scatter of 0.070 V. So E_corr = 0.173 − (−1)(0.052) = +0.224 eV.

E_defect − E_perfect = −1163.7680 − (−1169.1306) = 5.363 eV.

With the second sampling of k the same atoms gave this.

```
   1 F= -.11638866E+04 E0= -.11638866E+04  d E =-.291044E-19
```

There the difference is −1163.8866 − (−1169.2427) = 5.356 eV. The error bar is √(0.006² + 0.070² + 0.001²), which is rounded to 0.07 eV.

Against the pure elements, with E_F = 0, E_f = 5.363 + (0.224) + (−4.028) − (−2.315) + (−1)(1.764) = 2.11 ± 0.07 eV. It becomes 2.11 + (−3.65) − (−2.74) = 1.20 eV when I-rich and 2.11 + (−3.34) − (−2.59) = 1.36 eV when I-poor.

##### Its transition levels

Only charge −1 counts as a state of its own, so no level is found.

#### The La-on-Te substitute, on site Te1

##### Charge +1, with two parallel spins

VASP printed this energy after each step of the relaxation, in eV, and then these last iterations.

```
   1 F= -.11806442E+04 E0= -.11806428E+04  d E =-.290983E-02  mag=     2.0000
   1 F= -.11806586E+04 E0= -.11806582E+04  d E =-.118066E+04  mag=     2.0000
   2 F= -.11806677E+04 E0= -.11806676E+04  d E =-.118067E+04  mag=     2.0000
   3 F= -.11806719E+04 E0= -.11806718E+04  d E =-.118067E+04  mag=     2.0000
   4 F= -.11806745E+04 E0= -.11806745E+04  d E =-.118067E+04  mag=     2.0000
   5 F= -.11806759E+04 E0= -.11806759E+04  d E =-.118068E+04  mag=     2.0000
   6 F= -.11806766E+04 E0= -.11806765E+04  d E =-.118068E+04  mag=     2.0000
   7 F= -.11806770E+04 E0= -.11806770E+04  d E =-.118068E+04  mag=     2.0000
   1 F= -.11806774E+04 E0= -.11806774E+04  d E =-.174699E-04  mag=     2.0000

       N       E                     dE             d eps       ncg     rms          rms(c)
...
DAV:   2    -0.118070194387E+04    0.65639E-01   -0.18685E-01   765   0.123E+00    0.102E+00
DAV:   3    -0.118067968769E+04    0.22256E-01   -0.65225E-02   720   0.577E-01    0.523E-01
DAV:   4    -0.118067753821E+04    0.21495E-02   -0.23025E-02   825   0.324E-01    0.276E-01
DAV:   5    -0.118067731293E+04    0.22528E-03   -0.64106E-03   780   0.159E-01    0.135E-01
DAV:   6    -0.118067743138E+04   -0.11845E-03   -0.15714E-03   975   0.829E-02    0.134E-01
DAV:   7    -0.118067742180E+04    0.95777E-05   -0.82332E-05   450   0.288E-02
   1 F= -.11806774E+04 E0= -.11806774E+04  d E =-.174699E-04  mag=     2.0000

  free  energy   TOTEN  =     -1180.67742180 eV
  energy  without entropy=    -1180.67740433  energy(sigma->0) =    -1180.67741307
```

It started from the neutral state's atoms. In 9 steps F fell by 0.03 eV, E0 ended at −1180.6774 eV, and the largest force ended at 0.012 eV/Å. The cell's moment was held at 2.00 μB. The relaxation and the second sampling of k took 5 min of wall time on 60 CPU cores.

Its atoms are Mg 1 to 12, Te 13 to 15, I 16 to 55 and La 56. These are the relaxed atoms nearest to the defect, and any others that moved far or hold much spin, with the moments that VASP found in their spheres.

| Atom | From the defect (Å) | Offset x, y, z (Å) | Moved (Å) | Moment (μB) |
|---|---|---|---|---|
| La56 (the defect's) | 0.00 | 0.00 0.00 0.00 | 0.10 | −0.01 |
| I47 | 3.08 | −1.32 −1.99 −1.94 | 0.37 | 0.23 |
| I38 | 3.11 | 1.20 −2.06 1.99 | 0.41 | 0.25 |
| I46 | 3.12 | 2.50 0.47 −1.80 | 0.19 | 0.02 |
| I45 | 3.16 | −2.50 0.56 1.86 | 0.23 | 0.08 |
| I42 | 3.30 | 1.31 2.47 1.75 | 0.04 | 0.01 |
| I50 | 3.30 | −1.34 2.47 −1.72 | 0.04 | 0.01 |
| Mg5 | 4.36 | 3.60 2.45 −0.05 | 0.06 | 0.00 |
| Mg11 | 4.41 | −3.66 2.47 0.04 | 0.03 | 0.00 |
| I49 | 4.75 | 2.43 −3.71 −1.68 | 0.10 | 0.04 |
| I20 | 4.82 | −2.51 −3.73 1.75 | 0.07 | 0.05 |
| Te15 | 4.87 | 0.02 4.87 −0.01 | 0.07 | −0.01 |
| I26 | 5.05 | −4.76 0.35 −1.63 | 0.09 | 0.06 |
| I25 | 5.07 | 4.77 0.36 1.67 | 0.03 | 0.03 |
| I41 | 5.48 | −2.45 4.58 1.75 | 0.05 | 0.14 |

VASP's levels round the last filled one were these, in eV.

```
 spin component 1
 k-point     1 :       0.2300    0.2280   -0.2500
  band No.  band energies     occupation
    162       1.8426      1.00000
    163       1.8708      1.00000
    164       1.8904      1.00000
    165       1.9551      1.00000
    166       1.9953      1.00000
    167       2.0054      1.00000
    168       4.0924      0.00000
    169       4.1274      0.00000
    170       4.2833      0.00000
    171       4.3105      0.00000
    172       4.3578      0.00000
    173       4.4419      0.00000
 spin component 2
 k-point     1 :       0.2300    0.2280   -0.2500
  band No.  band energies     occupation
    160       1.8718      1.00000
    161       1.8869      1.00000
    162       1.9323      1.00000
    163       1.9617      1.00000
    164       1.9920      1.00000
    165       2.0426      0.99984
    166       2.1444      0.00016
    167       2.1807      0.00000
    168       4.1088      0.00000
    169       4.1507      0.00000
    170       4.3017      0.00000
    171       4.3286      0.00000
```

The mean potential at the atoms differs from the perfect cell's so that −0.050 eV is added to each, and the perfect cell's highest filled level, 2.071 eV, is taken away. The shares are from VASP's projections on the atoms.

| Spin | Band | Level (eV) | Filling | Atoms spanned | Largest shares |
|---|---|---|---|---|---|
| up | 167 | −0.12 | 1.00 | 33.7 | I29 5%, I47 5%, I25 5% |
| up | 168 | 1.97 | 0.00 | 7.5 | Te15 23%, Te13 22%, I49 10% |
| up | 169 | 2.01 | 0.00 | 6.6 | Te15 30%, I43 15%, Te13 13% |
| down | 165 | −0.08 | 1.00 | 22.6 | I46 14%, I47 5%, I23 5% |
| down | 166 | 0.02 | 0.00 | 11.4 | I47 23%, I38 11%, I26 7% |
| down | 168 | 1.99 | 0.00 | 7.5 | Te15 22%, Te13 22%, I49 10% |
| down | 169 | 2.03 | 0.00 | 6.7 | Te15 30%, I43 15%, Te13 13% |

The orbital that holds the hole, or part of it, spans 11.4 atoms and lies near the valence band's edge, so the hole has gone to the band. From this start the defect doesn't localise that carrier, so this isn't counted as a charge state of its own. The carrier is taken as free, which leaves out any weaker binding.

##### Charge +1, another start, started with one Te oxidised by two

VASP printed this energy after each step of the relaxation, in eV, and then these last iterations.

```
   1 F= -.11786842E+04 E0= -.11786750E+04  d E =-.182500E-01
   1 F= -.11802369E+04 E0= -.11802294E+04  d E =-.118024E+04
   2 F= -.11804927E+04 E0= -.11804869E+04  d E =-.118049E+04
   3 F= -.11805537E+04 E0= -.11805472E+04  d E =-.118055E+04
   4 F= -.11805859E+04 E0= -.11805785E+04  d E =-.118059E+04
   5 F= -.11805960E+04 E0= -.11805881E+04  d E =-.118060E+04
   6 F= -.11805994E+04 E0= -.11805910E+04  d E =-.118060E+04
   7 F= -.11806009E+04 E0= -.11805921E+04  d E =-.118060E+04
   8 F= -.11806015E+04 E0= -.11805928E+04  d E =-.118060E+04
   9 F= -.11806019E+04 E0= -.11805930E+04  d E =-.118060E+04
   1 F= -.11806023E+04 E0= -.11805931E+04  d E =-.183868E-01

       N       E                     dE             d eps       ncg     rms          rms(c)
...
DAV:   3    -0.118066771068E+04    0.25315E-01   -0.14359E+00   384   0.125E+00    0.150E+00
DAV:   4    -0.118060233977E+04    0.65371E-01   -0.29204E-01   392   0.896E-01    0.667E-01
DAV:   5    -0.118060198951E+04    0.35025E-03   -0.72663E-02   376   0.427E-01    0.409E-01
DAV:   6    -0.118060229604E+04   -0.30653E-03   -0.14109E-02   456   0.246E-01    0.229E-01
DAV:   7    -0.118060231902E+04   -0.22975E-04   -0.24560E-03   400   0.956E-02    0.171E-01
DAV:   8    -0.118060231519E+04    0.38279E-05   -0.52028E-04   208   0.552E-02
   1 F= -.11806023E+04 E0= -.11805931E+04  d E =-.183868E-01

  free  energy   TOTEN  =     -1180.60231519 eV
  energy  without entropy=    -1180.58392839  energy(sigma->0) =    -1180.59312179
```

It started from the atoms of charge 0, with that cation's neighbours drawn in. In 11 steps F fell by 1.92 eV, E0 ended at −1180.5931 eV, and the largest force ended at 0.020 eV/Å. Its electrons are even in number, and this run had no unpaired spins. The relaxation and the second sampling of k took 15 min of wall time on 16 CPU cores.

Its atoms are Mg 1 to 12, Te 13 to 15, I 16 to 55 and La 56. These are the relaxed atoms nearest to the defect, and any others that moved far.

| Atom | From the defect (Å) | Offset x, y, z (Å) | Moved (Å) |
|---|---|---|---|
| La56 (the defect's) | 0.00 | 0.00 0.00 0.00 | 0.11 |
| I47 | 3.06 | −1.30 −1.93 −1.99 | 0.37 |
| I38 | 3.08 | 1.27 −1.94 2.03 | 0.38 |
| I46 | 3.13 | 2.49 0.54 −1.82 | 0.23 |
| I45 | 3.16 | −2.53 0.50 1.82 | 0.17 |
| I42 | 3.31 | 1.29 2.50 1.74 | 0.05 |
| I50 | 3.32 | −1.35 2.49 −1.73 | 0.03 |
| Mg5 | 4.37 | 3.58 2.51 −0.05 | 0.07 |
| Mg11 | 4.41 | −3.66 2.46 0.04 | 0.03 |
| I49 | 4.68 | 2.37 −3.68 −1.66 | 0.15 |
| I20 | 4.80 | −2.48 −3.71 1.77 | 0.08 |
| Te15 | 4.88 | −0.05 4.87 0.00 | 0.05 |
| I25 | 5.05 | 4.74 0.40 1.68 | 0.04 |
| I26 | 5.12 | −4.83 0.38 −1.66 | 0.02 |

VASP's levels round the last filled one were these, in eV.

```
 k-point     1 :       0.2300    0.2280   -0.2500
  band No.  band energies     occupation
    161       1.8647      2.00000
    162       1.8977      2.00000
    163       1.9324      2.00000
    164       1.9509      2.00000
    165       2.0228      1.99998
    166       2.0743      1.47799
    167       2.0924      0.52203
    168       4.1378      0.00000
    169       4.1639      0.00000
    170       4.2943      0.00000
    171       4.3291      0.00000
    172       4.3563      0.00000
```

The mean potential at the atoms differs from the perfect cell's so that −0.044 eV is added to each, and the perfect cell's highest filled level, 2.071 eV, is taken away. The shares are from VASP's projections on the atoms.

| Band | Level (eV) | Filling | Atoms spanned | Largest shares |
|---|---|---|---|---|
| 166 | −0.04 | 0.74 | 12.1 | I47 18%, I38 14%, I23 10% |
| 167 | −0.02 | 0.26 | 16.7 | I38 15%, I47 12%, I29 7% |
| 168 | 2.02 | 0.00 | 7.4 | Te15 23%, Te13 22%, I49 10% |
| 169 | 2.05 | 0.00 | 7.1 | Te15 27%, Te13 15%, I43 13% |

The orbital that holds the hole, or part of it, spans 12.1 atoms and lies near the valence band's edge, so the hole has gone to the band. From this start the defect doesn't localise that carrier, so this isn't counted as a charge state of its own. The carrier is taken as free, which leaves out any weaker binding.

##### Charge 0

VASP printed this energy after each step of the relaxation, in eV, and then these last iterations.

```
   1 F= -.11781518E+04 E0= -.11781518E+04  d E =-.637146E-06  mag=     1.0001
   1 F= -.11783718E+04 E0= -.11783718E+04  d E =-.117837E+04  mag=     0.8578
   2 F= -.11784231E+04 E0= -.11784231E+04  d E =-.117842E+04  mag=     1.1209
   3 F= -.11784608E+04 E0= -.11784608E+04  d E =-.117846E+04  mag=     1.0276
   4 F= -.11784875E+04 E0= -.11784874E+04  d E =-.117849E+04  mag=     1.0026
   5 F= -.11785001E+04 E0= -.11784998E+04  d E =-.117850E+04  mag=     1.0015
   6 F= -.11785037E+04 E0= -.11785035E+04  d E =-.117850E+04  mag=     0.9995
   7 F= -.11785057E+04 E0= -.11785055E+04  d E =-.117851E+04  mag=     0.9995
   1 F= -.11785069E+04 E0= -.11785068E+04  d E =-.246378E-03  mag=     1.0000

       N       E                     dE             d eps       ncg     rms          rms(c)
...
DAV:   4    -0.117850767425E+04    0.31800E-02   -0.64321E-02   855   0.487E-01    0.408E-01
DAV:   5    -0.117850745841E+04    0.21584E-03   -0.95472E-03   915   0.211E-01    0.351E-01
DAV:   6    -0.117850731314E+04    0.14528E-03   -0.17914E-03   915   0.100E-01    0.214E-01
DAV:   7    -0.117850708843E+04    0.22471E-03   -0.38492E-04   630   0.632E-02    0.956E-02
DAV:   8    -0.117850690335E+04    0.18507E-03   -0.61975E-04   735   0.787E-02    0.642E-02
DAV:   9    -0.117850691595E+04   -0.12595E-04   -0.43788E-04   630   0.464E-02
   1 F= -.11785069E+04 E0= -.11785068E+04  d E =-.246378E-03  mag=     1.0000

  free  energy   TOTEN  =     -1178.50691595 eV
  energy  without entropy=    -1178.50666957  energy(sigma->0) =    -1178.50679276
```

It has 1 hole more than the nominal charges would give. It started from PET-MAD's structure, with the bonds round one or two ions bent to hold the extra charge, slightly shaken. In 9 steps F fell by 0.36 eV, E0 ended at −1178.5068 eV, and the largest force ended at 0.021 eV/Å. The cell's moment is 1.00 μB. The relaxation and the second sampling of k took 9 min of wall time on 60 CPU cores.

Its atoms are Mg 1 to 12, Te 13 to 15, I 16 to 55 and La 56. These are the relaxed atoms nearest to the defect, and any others that moved far or hold much spin, with the moments that VASP found in their spheres.

| Atom | From the defect (Å) | Offset x, y, z (Å) | Moved (Å) | Moment (μB) |
|---|---|---|---|---|
| La56 (the defect's) | 0.00 | 0.00 0.00 0.00 | 0.11 | 0.00 |
| I47 | 3.05 | −1.30 −1.88 −2.02 | 0.34 | 0.14 |
| I38 | 3.06 | 1.22 −1.91 2.05 | 0.38 | 0.15 |
| I46 | 3.13 | 2.49 0.51 −1.82 | 0.21 | 0.01 |
| I45 | 3.14 | −2.53 0.46 1.80 | 0.15 | 0.04 |
| I42 | 3.31 | 1.30 2.51 1.72 | 0.06 | 0.00 |
| I50 | 3.32 | −1.35 2.49 −1.74 | 0.05 | 0.00 |
| Mg5 | 4.38 | 3.59 2.50 −0.07 | 0.07 | 0.00 |
| Mg11 | 4.40 | −3.66 2.44 0.03 | 0.03 | 0.00 |
| I49 | 4.68 | 2.34 −3.69 −1.67 | 0.17 | 0.04 |
| I20 | 4.77 | −2.44 −3.73 1.71 | 0.12 | 0.03 |
| Te15 | 4.88 | −0.07 4.88 0.00 | 0.06 | −0.01 |
| I25 | 5.06 | 4.76 0.41 1.66 | 0.04 | 0.01 |
| I26 | 5.12 | −4.82 0.37 −1.68 | 0.04 | 0.01 |

VASP's levels round the last filled one were these, in eV.

```
 spin component 1
 k-point     1 :       0.2300    0.2280   -0.2500
  band No.  band energies     occupation
    162       1.9393      1.00000
    163       1.9676      1.00000
    164       2.0038      1.00000
    165       2.0594      1.00000
    166       2.0902      1.00000
    167       2.1480      1.00000
    168       4.1947      0.00000
    169       4.2404      0.00000
    170       4.3662      0.00000
    171       4.3970      0.00000
    172       4.4267      0.00000
    173       4.5119      0.00000
 spin component 2
 k-point     1 :       0.2300    0.2280   -0.2500
  band No.  band energies     occupation
    161       1.9564      1.00000
    162       1.9928      1.00000
    163       2.0355      1.00000
    164       2.0917      1.00000
    165       2.1154      1.00000
    166       2.1981      0.99716
    167       2.2764      0.00284
    168       4.2031      0.00000
    169       4.2492      0.00000
    170       4.3764      0.00000
    171       4.4071      0.00000
    172       4.4353      0.00000
```

The mean potential at the atoms differs from the perfect cell's so that −0.057 eV is added to each, and the perfect cell's highest filled level, 2.071 eV, is taken away. The shares are from VASP's projections on the atoms.

| Spin | Band | Level (eV) | Filling | Atoms spanned | Largest shares |
|---|---|---|---|---|---|
| up | 167 | 0.02 | 1.00 | 12.7 | I38 16%, I47 15%, I23 9% |
| up | 168 | 2.07 | 0.00 | 7.2 | Te15 24%, Te13 20%, I49 11% |
| down | 166 | 0.07 | 1.00 | 10.2 | I47 19%, I38 19%, I23 8% |
| down | 167 | 0.15 | 0.00 | 9 | I38 22%, I47 21%, I40 7% |

E_defect − E_perfect = −1178.5068 − (−1169.1306) = −9.376 eV.

With the second sampling of k the same atoms gave this.

```
   1 F= -.11785836E+04 E0= -.11785815E+04  d E =-.430722E-02  mag=     1.0000
```

There the difference is −1178.5815 − (−1169.2427) = −9.339 eV. The error bar is √(0.037² + 0.002²), which is rounded to 0.04 eV.

Against the pure elements, with E_F = 0, E_f = −9.376 + (−25.246) − (−29.510) = −5.11 ± 0.04 eV. It becomes −5.11 + (−0.65) − (−7.14) = 1.38 eV when I-rich and −5.11 + (−0.02) − (−6.67) = 1.54 eV when I-poor.

##### Charge −1

VASP printed this energy after each step of the relaxation, in eV, and then these last iterations.

```
   1 F= -.11752742E+04 E0= -.11752742E+04  d E =-.623852E-12
   1 F= -.11760808E+04 E0= -.11760808E+04  d E =-.117608E+04
   2 F= -.11761440E+04 E0= -.11761440E+04  d E =-.117614E+04
   3 F= -.11761576E+04 E0= -.11761576E+04  d E =-.117616E+04
   4 F= -.11761603E+04 E0= -.11761603E+04  d E =-.117616E+04
   5 F= -.11761620E+04 E0= -.11761620E+04  d E =-.117616E+04
   1 F= -.11761628E+04 E0= -.11761628E+04  d E =-.355950E-16

       N       E                     dE             d eps       ncg     rms          rms(c)
DAV:   1    -0.117625865115E+04   -0.11763E+04   -0.22166E+00   384   0.282E+00    0.313E+00
DAV:   2    -0.117619195290E+04    0.66698E-01   -0.26957E-01   400   0.141E+00    0.940E-01
DAV:   3    -0.117616429751E+04    0.27655E-01   -0.86409E-02   384   0.635E-01    0.514E-01
DAV:   4    -0.117616249019E+04    0.18073E-02   -0.34739E-02   416   0.376E-01    0.212E-01
DAV:   5    -0.117616285228E+04   -0.36209E-03   -0.66770E-03   480   0.168E-01    0.261E-01
DAV:   6    -0.117616280955E+04    0.42727E-04   -0.55012E-04   264   0.700E-02
   1 F= -.11761628E+04 E0= -.11761628E+04  d E =-.355950E-16

  free  energy   TOTEN  =     -1176.16280955 eV
  energy  without entropy=    -1176.16280955  energy(sigma->0) =    -1176.16280955
```

At this charge every ion could keep its nominal one. It started from the perfect crystal's positions, slightly shaken. In 7 steps F fell by 0.89 eV, E0 ended at −1176.1628 eV, and the largest force ended at 0.044 eV/Å. Its electrons are even in number, and this run had no unpaired spins. The relaxation and the second sampling of k took 13 min of wall time on 16 CPU cores.

Its atoms are Mg 1 to 12, Te 13 to 15, I 16 to 55 and La 56. These are the relaxed atoms nearest to the defect, and any others that moved far.

| Atom | From the defect (Å) | Offset x, y, z (Å) | Moved (Å) |
|---|---|---|---|
| La56 (the defect's) | 0.00 | 0.00 0.00 0.00 | 0.16 |
| I38 | 2.99 | 1.23 −1.78 2.07 | 0.36 |
| I47 | 3.00 | −1.22 −1.80 −2.06 | 0.36 |
| I45 | 3.15 | −2.53 0.52 1.81 | 0.17 |
| I46 | 3.16 | 2.51 0.55 −1.83 | 0.19 |
| I42 | 3.34 | 1.32 2.54 1.72 | 0.04 |
| I50 | 3.35 | −1.32 2.54 −1.74 | 0.04 |
| Mg11 | 4.38 | −3.59 2.50 0.06 | 0.07 |
| Mg5 | 4.39 | 3.59 2.52 −0.08 | 0.07 |
| I49 | 4.68 | 2.41 −3.65 −1.66 | 0.14 |
| I20 | 4.70 | −2.42 −3.66 1.68 | 0.12 |
| Te15 | 4.92 | −0.02 4.92 0.00 | 0.05 |
| I25 | 5.07 | 4.78 0.44 1.64 | 0.05 |
| I26 | 5.08 | −4.79 0.41 −1.66 | 0.05 |

VASP's levels round the last filled one were these, in eV.

```
 k-point     1 :       0.2300    0.2280   -0.2500
  band No.  band energies     occupation
    162       2.0964      2.00000
    163       2.1572      2.00000
    164       2.2538      2.00000
    165       2.3052      2.00000
    166       2.4235      2.00000
    167       2.4470      2.00000
    168       4.2993      0.00000
    169       4.3246      0.00000
    170       4.4430      0.00000
    171       4.4798      0.00000
    172       4.5669      0.00000
    173       4.5780      0.00000
```

The mean potential at the atoms differs from the perfect cell's so that −0.055 eV is added to each, and the perfect cell's highest filled level, 2.071 eV, is taken away. The shares are from VASP's projections on the atoms.

| Band | Level (eV) | Filling | Atoms spanned | Largest shares |
|---|---|---|---|---|
| 164 | 0.13 | 1.00 | 6.3 | I38 28%, I47 26%, I49 5% |
| 165 | 0.18 | 1.00 | 6.4 | I47 33%, I38 19%, I45 6% |
| 166 | 0.30 | 1.00 | 5.9 | I47 29%, I38 28%, I26 5% |
| 167 | 0.32 | 1.00 | 5.7 | I38 32%, I47 24%, I41 7% |
| 168 | 2.17 | 0.00 | 7.7 | Te13 26%, Te15 18%, I27 11% |

VASP's potentials at the atoms were these, in eV.

```
       1 -42.5476       2 -42.5811       3 -42.5708       4 -42.5722       5 -42.1818
       6 -42.5743       7 -42.5583       8 -42.5915       9 -42.5461      10 -42.5520
      11 -42.1422      12 -42.5477      13 -98.3924      14 -98.3192      15 -98.3254
      16 -97.5618      17 -97.5983      18 -97.6205      19 -97.5531      20 -97.5598
      21 -97.3705      22 -97.6136      23 -97.3675      24 -97.5826      25 -97.4026
      26 -97.3994      27 -97.6295      28 -97.5868      29 -97.5590      30 -97.6240
      31 -97.5696      32 -97.5934      33 -97.5822      34 -97.5585      35 -97.5566
      36 -97.5264      37 -97.5449      38 -96.2258      39 -97.5680      40 -97.5457
      41 -97.3712      42 -97.4275      43 -97.3663      44 -97.5484      45 -96.7660
      46 -96.7547      47 -96.2210      48 -97.5685      49 -97.5718      50 -97.4272
      51 -97.5706      52 -97.5459      53 -97.5509      54 -97.5305      55 -97.5474
      56-106.2634
```

The point-charge model gives +0.173 eV for the images. Beyond 5.52 Å the 38 far atoms' potentials differ from the model's by −0.027 V, with a scatter of 0.022 V. So E_corr = 0.173 − (−1)(−0.027) = +0.146 eV.

E_defect − E_perfect = −1176.1628 − (−1169.1306) = −7.032 eV.

With the second sampling of k the same atoms gave this.

```
   1 F= -.11762563E+04 E0= -.11762563E+04  d E =-.325632E-32
```

There the difference is −1176.2563 − (−1169.2427) = −7.014 eV. The error bar is √(0.019² + 0.022² + 0.001²), which is rounded to 0.03 eV.

Against the pure elements, with E_F = 0, E_f = −7.032 + (0.146) + (−25.246) − (−29.510) + (−1)(1.764) = −4.39 ± 0.03 eV. It becomes −4.39 + (−0.65) − (−7.14) = 2.11 eV when I-rich and −4.39 + (−0.02) − (−6.67) = 2.27 eV when I-poor.

##### Its transition levels

Its lowest states cross where E_F = (−4.39 − (−5.11))/1 = 0.73 eV, from 0 to −1.

#### The Se-on-I substitute, on site I6

##### Charge +1, started with one Te oxidised by two

VASP printed this energy after each step of the relaxation, in eV, and then these last iterations.

```
   1 F= -.11581558E+04 E0= -.11581558E+04  d E =-.599692E-10
   1 F= -.11595421E+04 E0= -.11595421E+04  d E =-.115954E+04
   2 F= -.11599684E+04 E0= -.11599684E+04  d E =-.115997E+04
   3 F= -.11596256E+04 E0= -.11596256E+04  d E =-.115963E+04
   4 F= -.11601418E+04 E0= -.11601418E+04  d E =-.116014E+04
   5 F= -.11603260E+04 E0= -.11603260E+04  d E =-.116033E+04
   6 F= -.11603908E+04 E0= -.11603908E+04  d E =-.116039E+04
   7 F= -.11604223E+04 E0= -.11604223E+04  d E =-.116042E+04
   8 F= -.11604350E+04 E0= -.11604350E+04  d E =-.116043E+04
   9 F= -.11604393E+04 E0= -.11604393E+04  d E =-.116044E+04
  10 F= -.11604417E+04 E0= -.11604417E+04  d E =-.116044E+04
  11 F= -.11604429E+04 E0= -.11604429E+04  d E =-.116044E+04
  12 F= -.11604438E+04 E0= -.11604438E+04  d E =-.116044E+04
   1 F= -.11604451E+04 E0= -.11604451E+04  d E =-.694205E-20

       N       E                     dE             d eps       ncg     rms          rms(c)
...
DAV:   3    -0.116044766038E+04    0.78514E-01   -0.23739E-01   360   0.100E+00    0.115E+00
DAV:   4    -0.116044509681E+04    0.25636E-02   -0.10950E-01   360   0.585E-01    0.522E-01
DAV:   5    -0.116044545958E+04   -0.36277E-03   -0.13408E-02   376   0.210E-01    0.522E-01
DAV:   6    -0.116044534444E+04    0.11514E-03   -0.85050E-04   344   0.643E-02    0.343E-01
DAV:   7    -0.116044510281E+04    0.24163E-03   -0.63357E-04   328   0.556E-02    0.778E-02
DAV:   8    -0.116044510936E+04   -0.65471E-05   -0.23182E-04   216   0.301E-02
   1 F= -.11604451E+04 E0= -.11604451E+04  d E =-.694205E-20

  free  energy   TOTEN  =     -1160.44510936 eV
  energy  without entropy=    -1160.44510936  energy(sigma->0) =    -1160.44510936
```

It has 2 holes more than the nominal charges would give. It started from the atoms of charge 0, with that cation's neighbours drawn in. In 14 steps F fell by 2.29 eV, E0 ended at −1160.4451 eV, and the largest force ended at 0.041 eV/Å. Its electrons are even in number, and this run had no unpaired spins. The relaxation and the second sampling of k took 19 min of wall time on 16 CPU cores.

Its atoms are Mg 1 to 12, Se 13, Te 14 to 17 and I 18 to 56. These are the relaxed atoms nearest to the defect, and any others that moved far.

| Atom | From the defect (Å) | Offset x, y, z (Å) | Moved (Å) |
|---|---|---|---|
| Se13 (the defect's) | 0.00 | 0.00 0.00 0.00 | 0.27 |
| Te17 | 2.63 | −1.15 1.97 −1.33 | 0.36 |
| Te16 | 2.70 | −1.00 −2.12 −1.33 | 0.47 |
| Mg5 | 2.92 | 2.46 0.04 −1.56 | 0.18 |
| I40 | 3.88 | 0.18 −3.85 0.47 | 0.59 |
| I42 | 3.91 | −0.07 3.89 0.31 | 0.23 |
| I47 | 3.99 | 1.25 −1.99 −3.23 | 0.21 |
| I44 | 4.01 | 1.14 2.08 −3.23 | 0.12 |
| I43 | 4.11 | −3.64 1.89 0.20 | 0.09 |
| I23 | 4.12 | 3.57 2.05 0.15 | 0.08 |
| I27 | 4.15 | 3.60 −2.06 0.16 | 0.14 |
| I51 | 4.17 | −2.54 −0.14 −3.30 | 0.04 |
| I46 | 4.20 | −3.56 −2.22 0.16 | 0.11 |
| I26 | 4.33 | 2.31 −0.10 3.66 | 0.08 |
| I48 | 6.01 | −1.71 −4.90 −3.04 | 0.91 |
| I50 | 6.29 | −2.84 4.53 −3.31 | 0.65 |

These pairs are much closer than any of their kind in the perfect crystal: I–I at 2.69 Å.

VASP's levels round the last filled one were these, in eV.

```
 k-point     1 :       0.2300    0.2280   -0.2500
  band No.  band energies     occupation
    158       1.8085      2.00000
    159       1.8297      2.00000
    160       1.8686      2.00000
    161       1.8890      2.00000
    162       1.9231      2.00000
    163       1.9738      2.00000
    164       3.0740      0.00000
    165       3.7047      0.00000
    166       3.8882      0.00000
    167       4.1146      0.00000
    168       4.1622      0.00000
    169       4.2093      0.00000
```

The mean potential at the atoms differs from the perfect cell's so that +0.057 eV is added to each, and the perfect cell's highest filled level, 2.071 eV, is taken away. The shares are from VASP's projections on the atoms.

| Band | Level (eV) | Filling | Atoms spanned | Largest shares |
|---|---|---|---|---|
| 163 | −0.04 | 1.00 | 17.2 | I27 11%, I31 10%, I20 9% |
| 164 | 1.06 | 0.00 | 3.5 | I48 38%, I50 36%, Se13 8% |
| 165 | 1.69 | 0.00 | 6.4 | Te16 27%, Se13 20%, I42 13% |
| 166 | 1.87 | 0.00 | 8.5 | Te17 21%, Te16 15%, Se13 15% |

VASP's potentials at the atoms were these, in eV.

```
       1 -42.3220       2 -42.3496       3 -42.3443       4 -42.3455       5 -42.4295
       6 -42.3149       7 -42.3741       8 -42.3411       9 -42.3566      10 -42.3156
      11 -42.3884      12 -42.3036      13 -60.5921      14 -98.4948      15 -98.4991
      16 -98.7091      17 -98.7259      18 -97.3219      19 -97.3770      20 -97.7475
      21 -97.3256      22 -97.6889      23 -97.5797      24 -97.7505      25 -97.6270
      26 -97.3794      27 -97.5868      28 -97.5373      29 -97.6903      30 -97.3680
      31 -97.7660      32 -97.7293      33 -97.3755      34 -97.3440      35 -97.3790
      36 -97.3092      37 -97.3331      38 -97.3726      39 -97.3733      40 -98.0332
      41 -97.3370      42 -98.0306      43 -97.7341      44 -97.5887      45 -97.3411
      46 -97.7041      47 -97.7281      48 -99.0050      49 -97.3656      50 -98.7369
      51 -97.9599      52 -97.3875      53 -97.3479      54 -97.3949      55 -97.3535
      56 -97.3582
```

The point-charge model gives +0.173 eV for the images. Beyond 5.52 Å the 39 far atoms' potentials differ from the model's by +0.080 V, with a scatter of 0.287 V. So E_corr = 0.173 − (+1)(0.080) = +0.093 eV.

E_defect − E_perfect = −1160.4451 − (−1169.1306) = 8.685 eV.

With the second sampling of k the same atoms gave this.

```
   1 F= -.11605172E+04 E0= -.11605172E+04  d E =-.586709E-22
```

There the difference is −1160.5172 − (−1169.2427) = 8.726 eV. The error bar is √(0.040² + 0.287² + 0.002²), which is rounded to 0.29 eV.

Against the pure elements, with E_F = 0, E_f = 8.685 + (0.093) + (−24.341) − (−14.157) + (+1)(1.764) = 0.36 ± 0.29 eV. It becomes 0.36 + (0.00) − (0.00) = 0.36 eV when I-rich and 0.36 + (−0.15) − (−0.01) = 0.22 eV when I-poor.

##### Charge +1, another start, with two parallel spins

VASP printed this energy after each step of the relaxation, in eV, and then these last iterations.

```
   1 F= -.11598653E+04 E0= -.11598604E+04  d E =-.977827E-02  mag=     2.0000
   1 F= -.11598731E+04 E0= -.11598687E+04  d E =-.115987E+04  mag=     2.0000
   2 F= -.11598770E+04 E0= -.11598734E+04  d E =-.115988E+04  mag=     2.0000
   3 F= -.11598784E+04 E0= -.11598752E+04  d E =-.115988E+04  mag=     2.0000
   1 F= -.11598791E+04 E0= -.11598762E+04  d E =-.589874E-02  mag=     2.0000

       N       E                     dE             d eps       ncg     rms          rms(c)
DAV:   1    -0.115995319363E+04   -0.11600E+04   -0.17519E+00   780   0.235E+00    0.303E+00
DAV:   2    -0.115989926496E+04    0.53929E-01   -0.15659E-01   720   0.871E-01    0.901E-01
DAV:   3    -0.115988009622E+04    0.19169E-01   -0.53603E-02   765   0.449E-01    0.349E-01
DAV:   4    -0.115987912992E+04    0.96630E-03   -0.20470E-02   780   0.236E-01    0.203E-01
DAV:   5    -0.115987910142E+04    0.28496E-04   -0.18456E-03   870   0.778E-02    0.182E-01
DAV:   6    -0.115987911366E+04   -0.12232E-04   -0.21492E-04   525   0.321E-02
   1 F= -.11598791E+04 E0= -.11598762E+04  d E =-.589874E-02  mag=     2.0000

  free  energy   TOTEN  =     -1159.87911366 eV
  energy  without entropy=    -1159.87321492  energy(sigma->0) =    -1159.87616429
```

It started from the neutral state's atoms. In 5 steps F fell by 0.01 eV, E0 ended at −1159.8762 eV, and the largest force ended at 0.019 eV/Å. The cell's moment was held at 2.00 μB. The relaxation and the second sampling of k took 4 min of wall time on 60 CPU cores.

Its atoms are Mg 1 to 12, Se 13, Te 14 to 17 and I 18 to 56. These are the relaxed atoms nearest to the defect, and any others that moved far or hold much spin, with the moments that VASP found in their spheres.

| Atom | From the defect (Å) | Offset x, y, z (Å) | Moved (Å) | Moment (μB) |
|---|---|---|---|---|
| Se13 (the defect's) | 0.00 | 0.00 0.00 0.00 | 0.35 | 0.06 |
| Te17 | 2.72 | −1.17 2.05 −1.35 | 0.25 | 0.00 |
| Te16 | 2.74 | −1.02 −2.16 −1.34 | 0.37 | 0.00 |
| Mg5 | 2.77 | 2.35 0.04 −1.47 | 0.13 | 0.00 |
| I40 | 3.92 | 0.15 −3.89 0.47 | 0.49 | 0.04 |
| I42 | 3.92 | −0.06 3.91 0.37 | 0.23 | 0.02 |
| I47 | 3.98 | 1.25 −2.02 −3.19 | 0.17 | 0.02 |
| I44 | 3.99 | 1.15 2.11 −3.19 | 0.13 | 0.03 |
| I23 | 4.11 | 3.56 2.04 0.25 | 0.05 | 0.03 |
| I27 | 4.13 | 3.57 −2.07 0.24 | 0.10 | 0.03 |
| I51 | 4.15 | −2.57 −0.12 −3.26 | 0.07 | 0.01 |
| I43 | 4.15 | −3.66 1.95 0.24 | 0.06 | 0.04 |
| I46 | 4.16 | −3.55 −2.14 0.24 | 0.11 | 0.05 |
| I26 | 4.43 | 2.34 −0.07 3.76 | 0.06 | 0.00 |
| I48 | 5.86 | −1.84 −4.68 −3.00 | 0.67 | 0.38 |
| I50 | 5.91 | −2.61 4.31 −3.09 | 0.33 | 0.35 |

These pairs are much closer than any of their kind in the perfect crystal: I–I at 3.20 Å.

VASP's levels round the last filled one were these, in eV.

```
 spin component 1
 k-point     1 :       0.2300    0.2280   -0.2500
  band No.  band energies     occupation
    159       1.7667      1.00000
    160       1.7927      1.00000
    161       1.8365      1.00000
    162       1.8660      1.00000
    163       1.8923      1.00000
    164       2.0164      1.00000
    165       3.9233      0.00000
    166       4.0306      0.00000
    167       4.0916      0.00000
    168       4.1403      0.00000
    169       4.1901      0.00000
    170       4.2690      0.00000
 spin component 2
 k-point     1 :       0.2300    0.2280   -0.2500
  band No.  band energies     occupation
    157       1.7768      1.00000
    158       1.7940      1.00000
    159       1.8305      1.00000
    160       1.8468      1.00000
    161       1.8858      1.00000
    162       1.9390      0.87264
    163       1.9712      0.12736
    164       2.8534      0.00000
    165       3.9787      0.00000
    166       4.0766      0.00000
    167       4.1163      0.00000
    168       4.1668      0.00000
```

The mean potential at the atoms differs from the perfect cell's so that +0.075 eV is added to each, and the perfect cell's highest filled level, 2.071 eV, is taken away. The shares are from VASP's projections on the atoms.

| Spin | Band | Level (eV) | Filling | Atoms spanned | Largest shares |
|---|---|---|---|---|---|
| up | 164 | 0.02 | 1.00 | 5.4 | I48 30%, I50 29%, Se13 6% |
| up | 165 | 1.93 | 0.00 | 11 | Te16 17%, Te17 15%, Se13 10% |
| up | 166 | 2.04 | 0.00 | 12 | Te17 15%, Te16 15%, Te15 9% |
| down | 162 | −0.06 | 0.87 | 22.6 | I27 11%, I23 7%, I20 6% |
| down | 163 | −0.02 | 0.13 | 18.6 | I48 12%, I50 11%, I46 7% |
| down | 164 | 0.86 | 0.00 | 3.4 | I48 39%, I50 37%, Se13 8% |
| down | 165 | 1.98 | 0.00 | 13 | Te16 13%, Te17 13%, I42 10% |

The orbital that holds the hole, or part of it, spans 18.6 atoms and lies near the valence band's edge, so the hole has gone to the band. Another start for this charge left no carrier in a band, and that one counts as the defect's own state. Its cell's energy is 0.57 eV lower than this.

##### Charge 0

VASP printed this energy after each step of the relaxation, in eV, and then these last iterations.

```
   1 F= -.11575277E+04 E0= -.11575277E+04  d E =-.840063E-12  mag=     1.0000
   1 F= -.11575978E+04 E0= -.11575978E+04  d E =-.115760E+04  mag=     1.0000
   2 F= -.11576195E+04 E0= -.11576195E+04  d E =-.115762E+04  mag=     1.0000
   3 F= -.11576492E+04 E0= -.11576492E+04  d E =-.115765E+04  mag=     1.0000
   4 F= -.11576684E+04 E0= -.11576684E+04  d E =-.115767E+04  mag=     1.0000
   5 F= -.11577443E+04 E0= -.11577443E+04  d E =-.115774E+04  mag=     1.0000
   6 F= -.11578088E+04 E0= -.11578088E+04  d E =-.115781E+04  mag=     1.0000
   7 F= -.11578436E+04 E0= -.11578436E+04  d E =-.115784E+04  mag=     1.0000
   8 F= -.11578623E+04 E0= -.11578623E+04  d E =-.115786E+04  mag=     1.0000
   9 F= -.11578674E+04 E0= -.11578674E+04  d E =-.115787E+04  mag=     1.0000
  10 F= -.11578691E+04 E0= -.11578691E+04  d E =-.115787E+04  mag=     1.0000
  11 F= -.11578697E+04 E0= -.11578697E+04  d E =-.115787E+04  mag=     1.0000
   1 F= -.11578701E+04 E0= -.11578701E+04  d E =-.165192E-12  mag=     1.0000

       N       E                     dE             d eps       ncg     rms          rms(c)
DAV:   1    -0.115790679917E+04   -0.11579E+04   -0.81533E-01   780   0.164E+00    0.214E+00
DAV:   2    -0.115788055322E+04    0.26246E-01   -0.75388E-02   720   0.611E-01    0.606E-01
DAV:   3    -0.115787085126E+04    0.97020E-02   -0.25854E-02   720   0.314E-01    0.290E-01
DAV:   4    -0.115787007077E+04    0.78049E-03   -0.11558E-02   780   0.192E-01    0.153E-01
DAV:   5    -0.115787011586E+04   -0.45091E-04   -0.16583E-03   780   0.748E-02    0.156E-01
DAV:   6    -0.115787009748E+04    0.18382E-04   -0.14128E-04   450   0.265E-02
   1 F= -.11578701E+04 E0= -.11578701E+04  d E =-.165192E-12  mag=     1.0000

  free  energy   TOTEN  =     -1157.87009748 eV
  energy  without entropy=    -1157.87009748  energy(sigma->0) =    -1157.87009748
```

It has 1 hole more than the nominal charges would give. It started from PET-MAD's structure, with the bonds round one or two ions bent to hold the extra charge, slightly shaken. In 13 steps F fell by 0.34 eV, E0 ended at −1157.8701 eV, and the largest force ended at 0.027 eV/Å. The cell's moment is 1.00 μB. The relaxation and the second sampling of k took 6 min of wall time on 60 CPU cores.

Its atoms are Mg 1 to 12, Se 13, Te 14 to 17 and I 18 to 56. These are the relaxed atoms nearest to the defect, and any others that moved far or hold much spin, with the moments that VASP found in their spheres.

| Atom | From the defect (Å) | Offset x, y, z (Å) | Moved (Å) | Moment (μB) |
|---|---|---|---|---|
| Se13 (the defect's) | 0.00 | 0.00 0.00 0.00 | 0.33 | 0.04 |
| Te17 | 2.74 | −1.19 2.06 −1.37 | 0.24 | 0.01 |
| Te16 | 2.75 | −1.03 −2.17 −1.33 | 0.36 | −0.01 |
| Mg5 | 2.75 | 2.33 0.02 −1.47 | 0.12 | 0.00 |
| I40 | 3.96 | 0.11 −3.93 0.47 | 0.43 | 0.01 |
| I42 | 3.96 | −0.09 3.95 0.33 | 0.18 | 0.00 |
| I47 | 3.98 | 1.25 −2.05 −3.18 | 0.13 | 0.00 |
| I44 | 3.99 | 1.14 2.09 −3.21 | 0.12 | 0.00 |
| I23 | 4.09 | 3.54 2.04 0.23 | 0.05 | 0.00 |
| I43 | 4.14 | −3.65 1.94 0.25 | 0.06 | 0.01 |
| I27 | 4.14 | 3.57 −2.09 0.23 | 0.07 | 0.00 |
| I51 | 4.16 | −2.57 −0.12 −3.26 | 0.06 | 0.00 |
| I46 | 4.19 | −3.58 −2.16 0.23 | 0.09 | 0.00 |
| I26 | 4.43 | 2.34 −0.07 3.75 | 0.05 | 0.00 |
| I48 | 5.84 | −1.83 −4.62 −3.08 | 0.64 | 0.30 |
| I50 | 5.89 | −2.62 4.24 −3.13 | 0.29 | 0.27 |

These pairs are much closer than any of their kind in the perfect crystal: I–I at 3.23 Å.

VASP's levels round the last filled one were these, in eV.

```
 spin component 1
 k-point     1 :       0.2300    0.2280   -0.2500
  band No.  band energies     occupation
    159       1.8679      1.00000
    160       1.8872      1.00000
    161       1.9269      1.00000
    162       1.9791      1.00000
    163       2.0150      1.00000
    164       2.1887      1.00000
    165       4.0667      0.00000
    166       4.1677      0.00000
    167       4.2149      0.00000
    168       4.2615      0.00000
    169       4.3095      0.00000
    170       4.3956      0.00000
 spin component 2
 k-point     1 :       0.2300    0.2280   -0.2500
  band No.  band energies     occupation
    158       1.8657      1.00000
    159       1.8863      1.00000
    160       1.9449      1.00000
    161       1.9511      1.00000
    162       2.0097      1.00000
    163       2.0580      1.00000
    164       2.9761      0.00000
    165       4.0937      0.00000
    166       4.1883      0.00000
    167       4.2239      0.00000
    168       4.2691      0.00000
    169       4.3424      0.00000
```

The mean potential at the atoms differs from the perfect cell's so that +0.068 eV is added to each, and the perfect cell's highest filled level, 2.071 eV, is taken away. The shares are from VASP's projections on the atoms.

| Spin | Band | Level (eV) | Filling | Atoms spanned | Largest shares |
|---|---|---|---|---|---|
| up | 164 | 0.19 | 1.00 | 4.7 | I48 33%, I50 31%, Se13 7% |
| up | 165 | 2.06 | 0.00 | 12.5 | Te16 14%, Te17 14%, Te14 9% |
| down | 163 | 0.06 | 1.00 | 13.2 | I50 18%, I48 13%, I46 7% |
| down | 164 | 0.97 | 0.00 | 3.4 | I48 39%, I50 35%, Se13 8% |

The extra carrier sits on I48, 5.8 Å away, so this state is a polaron at a distance from the defect, and a nearer ion might bind it more strongly.

E_defect − E_perfect = −1157.8701 − (−1169.1306) = 11.260 eV.

With the second sampling of k the same atoms gave this.

```
   1 F= -.11579486E+04 E0= -.11579486E+04  d E =-.108809E-11  mag=     1.0000
```

There the difference is −1157.9486 − (−1169.2427) = 11.294 eV. The error bar is √(0.034² + 0.000²), which is rounded to 0.04 eV.

Against the pure elements, with E_F = 0, E_f = 11.260 + (−24.341) − (−14.157) = 1.08 ± 0.04 eV. It becomes 1.08 + (0.00) − (0.00) = 1.08 eV when I-rich and 1.08 + (−0.15) − (−0.01) = 0.94 eV when I-poor.

##### Charge −1

VASP printed this energy after each step of the relaxation, in eV, and then these last iterations.

```
   1 F= -.11545536E+04 E0= -.11545536E+04  d E =-.649558E-14
   1 F= -.11552078E+04 E0= -.11552078E+04  d E =-.115521E+04
   2 F= -.11552606E+04 E0= -.11552606E+04  d E =-.115526E+04
   3 F= -.11552707E+04 E0= -.11552707E+04  d E =-.115527E+04
   4 F= -.11552736E+04 E0= -.11552736E+04  d E =-.115527E+04
   5 F= -.11552744E+04 E0= -.11552744E+04  d E =-.115527E+04
   1 F= -.11552746E+04 E0= -.11552746E+04  d E =-.167659E-18

       N       E                     dE             d eps       ncg     rms          rms(c)
...
DAV:   2    -0.115530915970E+04    0.97646E-01   -0.30271E-01   352   0.133E+00    0.111E+00
DAV:   3    -0.115527941505E+04    0.29745E-01   -0.90776E-02   352   0.637E-01    0.712E-01
DAV:   4    -0.115527477724E+04    0.46378E-02   -0.43458E-02   360   0.422E-01    0.298E-01
DAV:   5    -0.115527474638E+04    0.30861E-04   -0.11315E-02   376   0.206E-01    0.288E-01
DAV:   6    -0.115527471006E+04    0.36320E-04   -0.11489E-03   368   0.669E-02    0.272E-01
DAV:   7    -0.115527463990E+04    0.70153E-04   -0.57490E-05   184   0.177E-02
   1 F= -.11552746E+04 E0= -.11552746E+04  d E =-.167659E-18

  free  energy   TOTEN  =     -1155.27463990 eV
  energy  without entropy=    -1155.27463990  energy(sigma->0) =    -1155.27463990
```

At this charge every ion could keep its nominal one. It started from the perfect crystal's positions, slightly shaken. In 7 steps F fell by 0.72 eV, E0 ended at −1155.2746 eV, and the largest force ended at 0.028 eV/Å. Its electrons are even in number, and this run had no unpaired spins. The relaxation and the second sampling of k took 12 min of wall time on 16 CPU cores.

Its atoms are Mg 1 to 12, Se 13, Te 14 to 17 and I 18 to 56. These are the relaxed atoms nearest to the defect, and any others that moved far.

| Atom | From the defect (Å) | Offset x, y, z (Å) | Moved (Å) |
|---|---|---|---|
| Se13 (the defect's) | 0.00 | 0.00 0.00 0.00 | 0.31 |
| Mg5 | 2.63 | 2.20 0.00 −1.44 | 0.14 |
| Te17 | 2.83 | −1.17 2.15 −1.41 | 0.24 |
| Te16 | 2.84 | −1.16 −2.17 −1.42 | 0.22 |
| I47 | 4.00 | 1.16 −2.08 −3.22 | 0.06 |
| I44 | 4.00 | 1.17 2.07 −3.22 | 0.06 |
| I42 | 4.06 | −0.06 4.05 0.32 | 0.19 |
| I27 | 4.07 | 3.49 −2.07 0.23 | 0.03 |
| I40 | 4.08 | −0.07 −4.07 0.30 | 0.14 |
| I23 | 4.09 | 3.52 2.08 0.22 | 0.03 |
| I46 | 4.16 | −3.64 −2.01 0.26 | 0.09 |
| I51 | 4.18 | −2.61 0.01 −3.26 | 0.04 |
| I43 | 4.19 | −3.64 2.07 0.25 | 0.04 |
| I26 | 4.42 | 2.34 0.00 3.75 | 0.02 |

VASP's levels round the last filled one were these, in eV.

```
 k-point     1 :       0.2300    0.2280   -0.2500
  band No.  band energies     occupation
    159       2.0979      2.00000
    160       2.2075      2.00000
    161       2.2481      2.00000
    162       2.3371      2.00000
    163       2.3992      2.00000
    164       2.4983      2.00000
    165       4.2520      0.00000
    166       4.2673      0.00000
    167       4.2975      0.00000
    168       4.3274      0.00000
    169       4.4452      0.00000
    170       4.4664      0.00000
```

The mean potential at the atoms differs from the perfect cell's so that +0.082 eV is added to each, and the perfect cell's highest filled level, 2.071 eV, is taken away. The shares are from VASP's projections on the atoms.

| Band | Level (eV) | Filling | Atoms spanned | Largest shares |
|---|---|---|---|---|
| 159 | 0.11 | 1.00 | 11.7 | I48 21%, I50 13%, Se13 8% |
| 160 | 0.22 | 1.00 | 6.7 | I48 28%, I50 24%, I40 8% |
| 161 | 0.26 | 1.00 | 7.9 | I48 26%, I50 18%, Se13 13% |
| 162 | 0.35 | 1.00 | 5 | I50 37%, I48 21%, I40 6% |
| 163 | 0.41 | 1.00 | 7.9 | I50 23%, I48 18%, Se13 17% |
| 164 | 0.51 | 1.00 | 4.7 | I48 35%, I50 27%, Se13 9% |
| 165 | 2.26 | 0.00 | 9.3 | Te14 24%, Te15 14%, I29 9% |

VASP's potentials at the atoms were these, in eV.

```
       1 -42.7284       2 -42.7376       3 -42.7284       4 -42.7319       5 -42.0248
       6 -42.7204       7 -42.7041       8 -42.7278       9 -42.7316      10 -42.7199
      11 -42.2969      12 -42.7032      13 -58.7268      14 -98.4596      15 -98.4710
      16 -98.0978      17 -98.0961      18 -97.7116      19 -97.7429      20 -97.6752
      21 -97.7092      22 -97.6904      23 -97.4663      24 -97.7220      25 -97.4844
      26 -97.7093      27 -97.4703      28 -97.5005      29 -97.7329      30 -97.7390
      31 -97.7029      32 -97.7147      33 -97.7281      34 -97.7326      35 -97.7248
      36 -97.7060      37 -97.7149      38 -97.6826      39 -97.7201      40 -97.4464
      41 -97.6745      42 -97.4429      43 -97.3478      44 -97.4237      45 -97.7111
      46 -97.3334      47 -97.4130      48 -96.6308      49 -97.7204      50 -96.6353
      51 -97.6887      52 -97.7099      53 -97.6720      54 -97.7236      55 -97.6709
      56 -97.6721
```

The point-charge model gives +0.173 eV for the images. Beyond 5.52 Å the 39 far atoms' potentials differ from the model's by +0.057 V, with a scatter of 0.255 V. So E_corr = 0.173 − (−1)(0.057) = +0.229 eV.

E_defect − E_perfect = −1155.2746 − (−1169.1306) = 13.856 eV.

With the second sampling of k the same atoms gave this.

```
   1 F= -.11553760E+04 E0= -.11553760E+04  d E =-.560148E-18
```

There the difference is −1155.3760 − (−1169.2427) = 13.867 eV. The error bar is √(0.011² + 0.255² + 0.001²), which is rounded to 0.26 eV.

Against the pure elements, with E_F = 0, E_f = 13.856 + (0.229) + (−24.341) − (−14.157) + (−1)(1.764) = 2.14 ± 0.26 eV. It becomes 2.14 + (0.00) − (0.00) = 2.14 eV when I-rich and 2.14 + (−0.15) − (−0.01) = 2.00 eV when I-poor.

##### Its transition levels

Its lowest states cross where E_F = (1.08 − (0.36))/1 = 0.72 eV, from +1 to 0 and E_F = (2.14 − (1.08))/1 = 1.06 eV, from 0 to −1.

#### The H interstitial, from void 4

##### Charge +1

VASP printed this energy after each step of the relaxation, in eV, and then these last iterations.

```
   1 F= -.11749426E+04 E0= -.11749426E+04  d E =-.476859E-14
   1 F= -.11749094E+04 E0= -.11749094E+04  d E =-.117491E+04
   2 F= -.11749942E+04 E0= -.11749942E+04  d E =-.117499E+04
   3 F= -.11750003E+04 E0= -.11750003E+04  d E =-.117500E+04
   4 F= -.11750084E+04 E0= -.11750084E+04  d E =-.117501E+04
   5 F= -.11750099E+04 E0= -.11750099E+04  d E =-.117501E+04
   6 F= -.11750112E+04 E0= -.11750112E+04  d E =-.117501E+04
   1 F= -.11750117E+04 E0= -.11750117E+04  d E =-.405230E-16

       N       E                     dE             d eps       ncg     rms          rms(c)
DAV:   1    -0.117506910411E+04   -0.11751E+04   -0.11981E+00   376   0.204E+00    0.274E+00
DAV:   2    -0.117502768418E+04    0.41420E-01   -0.13056E-01   352   0.816E-01    0.748E-01
DAV:   3    -0.117501262261E+04    0.15062E-01   -0.46707E-02   368   0.426E-01    0.396E-01
DAV:   4    -0.117501161666E+04    0.10059E-02   -0.19465E-02   368   0.255E-01    0.182E-01
DAV:   5    -0.117501173008E+04   -0.11341E-03   -0.27470E-03   384   0.948E-02    0.217E-01
DAV:   6    -0.117501168633E+04    0.43750E-04   -0.16927E-04   176   0.298E-02
   1 F= -.11750117E+04 E0= -.11750117E+04  d E =-.405230E-16

  free  energy   TOTEN  =     -1175.01168633 eV
  energy  without entropy=    -1175.01168633  energy(sigma->0) =    -1175.01168633
```

At this charge every ion could keep its nominal one. It started from PET-MAD's structure, slightly shaken. In 8 steps F fell by 0.07 eV, E0 ended at −1175.0117 eV, and the largest force ended at 0.017 eV/Å. Its electrons are even in number, and this run had no unpaired spins. The relaxation and the second sampling of k took 9 min of wall time on 16 CPU cores.

Its atoms are H 1, Mg 2 to 13, Te 14 to 17 and I 18 to 57. These are the relaxed atoms nearest to the defect, and any others that moved far.

| Atom | From the defect (Å) | Offset x, y, z (Å) | Moved (Å) |
|---|---|---|---|
| H1 (the defect's) | 0.00 | 0.00 0.00 0.00 |  |
| I27 | 1.91 | 1.60 1.05 0.14 | 0.18 |
| I40 | 1.94 | −1.68 −0.97 0.10 | 0.24 |
| I42 | 3.57 | 1.76 −3.10 0.13 | 0.06 |
| I48 | 3.60 | −0.61 1.12 −3.36 | 0.08 |
| Te16 | 3.63 | −3.06 0.91 −1.73 | 0.18 |
| I44 | 3.63 | −1.75 3.19 0.11 | 0.07 |
| Mg6 | 3.68 | 0.55 3.24 −1.67 | 0.11 |
| I55 | 3.79 | 0.57 −1.04 3.60 | 0.00 |
| I51 | 4.61 | −0.55 −3.08 −3.39 | 0.04 |
| Te14 | 4.64 | 4.27 0.69 −1.70 | 0.14 |
| I29 | 4.70 | 3.06 −1.10 −3.40 | 0.06 |
| I56 | 4.84 | −3.03 1.06 3.62 | 0.01 |
| I26 | 4.84 | 0.58 3.15 3.63 | 0.02 |

VASP's levels round the last filled one were these, in eV.

```
 k-point     1 :       0.2300    0.2280   -0.2500
  band No.  band energies     occupation
    159       1.8395      2.00000
    160       1.8558      2.00000
    161       1.8877      2.00000
    162       1.9439      2.00000
    163       1.9679      2.00000
    164       2.0007      2.00000
    165       3.8244      0.00000
    166       3.8769      0.00000
    167       4.1532      0.00000
    168       4.1991      0.00000
    169       4.2528      0.00000
    170       4.3202      0.00000
```

The mean potential at the atoms differs from the perfect cell's so that −0.013 eV is added to each, and the perfect cell's highest filled level, 2.071 eV, is taken away. The shares are from VASP's projections on the atoms.

| Band | Level (eV) | Filling | Atoms spanned | Largest shares |
|---|---|---|---|---|
| 164 | −0.08 | 1.00 | 31 | I22 6%, I31 6%, I20 5% |
| 165 | 1.74 | 0.00 | 5 | Te14 35%, I28 25%, I27 9% |
| 166 | 1.79 | 0.00 | 5 | Te16 36%, I40 20%, I52 16% |

VASP's potentials at the atoms were these, in eV.

```
       1 -37.0875       2 -42.2657       3 -42.2816       4 -42.2742       5 -42.2686
       6 -42.3579       7 -42.2600       8 -42.2541       9 -42.2791      10 -42.2775
      11 -42.2788      12 -42.4483      13 -42.2644      14 -98.6097      15 -98.4426
      16 -98.6145      17 -98.5208      18 -97.2713      19 -97.3184      20 -97.8133
      21 -97.2646      22 -97.6659      23 -97.5280      24 -97.6788      25 -97.5183
      26 -97.2888      27 -97.9723      28 -98.0764      29 -97.8542      30 -97.3191
      31 -97.6777      32 -97.6541      33 -97.3092      34 -97.2910      35 -97.2960
      36 -97.2737      37 -97.2554      38 -97.2690      39 -97.3025      40 -98.2301
      41 -97.2630      42 -97.9054      43 -97.5199      44 -97.7516      45 -97.5363
      46 -97.2893      47 -97.5747      48 -97.6462      49 -97.8090      50 -97.2800
      51 -97.7761      52 -98.1197      53 -97.3129      54 -97.2931      55 -97.3261
      56 -97.2630      57 -97.2676
```

The point-charge model gives +0.173 eV for the images. Beyond 5.52 Å the 36 far atoms' potentials differ from the model's by −0.013 V, with a scatter of 0.173 V. So E_corr = 0.173 − (+1)(−0.013) = +0.186 eV.

E_defect − E_perfect = −1175.0117 − (−1169.1306) = −5.881 eV.

With the second sampling of k the same atoms gave this.

```
   1 F= -.11751162E+04 E0= -.11751162E+04  d E =-.125182E-12
```

There the difference is −1175.1162 − (−1169.2427) = −5.873 eV. The error bar is √(0.008² + 0.173² + 0.000²), which is rounded to 0.17 eV.

Against the pure elements, with E_F = 0, E_f = −5.881 + (0.186) − (−3.397) + (+1)(1.764) = −0.53 ± 0.17 eV. It becomes −0.53 − (0.00) = −0.53 eV when I-rich and −0.53 − (0.00) = −0.53 eV when I-poor.

##### Charge 0

VASP printed this energy after each step of the relaxation, in eV, and then these last iterations.

```
   1 F= -.11710738E+04 E0= -.11710725E+04  d E =-.251907E-02  mag=     1.0008
   1 F= -.11711871E+04 E0= -.11711868E+04  d E =-.117119E+04  mag=     1.0000
   2 F= -.11713234E+04 E0= -.11713234E+04  d E =-.117132E+04  mag=     1.0000
   3 F= -.11714003E+04 E0= -.11714003E+04  d E =-.117140E+04  mag=     1.0000
   4 F= -.11714775E+04 E0= -.11714775E+04  d E =-.117148E+04  mag=     1.0000
   5 F= -.11708085E+04 E0= -.11708085E+04  d E =-.117081E+04  mag=     0.9806
   6 F= -.11715660E+04 E0= -.11715660E+04  d E =-.117157E+04  mag=     0.9855
   7 F= -.11716045E+04 E0= -.11716045E+04  d E =-.117160E+04  mag=     0.9992
   8 F= -.11716832E+04 E0= -.11716832E+04  d E =-.117168E+04  mag=     1.0022
   9 F= -.11717292E+04 E0= -.11717292E+04  d E =-.117173E+04  mag=     1.0078
  10 F= -.11717612E+04 E0= -.11717612E+04  d E =-.117176E+04  mag=     1.0046
  11 F= -.11717812E+04 E0= -.11717812E+04  d E =-.117178E+04  mag=     1.0011
  12 F= -.11717931E+04 E0= -.11717931E+04  d E =-.117179E+04  mag=     0.9973
  13 F= -.11717966E+04 E0= -.11717966E+04  d E =-.117180E+04  mag=     0.9992
  14 F= -.11717982E+04 E0= -.11717982E+04  d E =-.117180E+04  mag=     1.0008
  15 F= -.11717991E+04 E0= -.11717991E+04  d E =-.117180E+04  mag=     0.9992
   1 F= -.11717997E+04 E0= -.11717997E+04  d E =-.202237E-15  mag=     1.0000

       N       E                     dE             d eps       ncg     rms          rms(c)
DAV:   1    -0.117184942001E+04   -0.11718E+04   -0.10163E+00   750   0.185E+00    0.239E+00
DAV:   2    -0.117181454952E+04    0.34870E-01   -0.11066E-01   780   0.716E-01    0.634E-01
DAV:   3    -0.117180145426E+04    0.13095E-01   -0.34919E-02   780   0.365E-01    0.366E-01
DAV:   4    -0.117179968772E+04    0.17665E-02   -0.16619E-02   780   0.246E-01    0.141E-01
DAV:   5    -0.117179977573E+04   -0.88008E-04   -0.35473E-03   810   0.107E-01    0.221E-01
DAV:   6    -0.117179970217E+04    0.73555E-04   -0.22136E-04   495   0.341E-02
   1 F= -.11717997E+04 E0= -.11717997E+04  d E =-.202237E-15  mag=     1.0000

  free  energy   TOTEN  =     -1171.79970217 eV
  energy  without entropy=    -1171.79970217  energy(sigma->0) =    -1171.79970217
```

It has 1 electron more than the nominal charges would give. It started from PET-MAD's structure, with the bonds round one or two ions bent to hold the extra charge, slightly shaken. In 17 steps F fell by 0.73 eV, E0 ended at −1171.7997 eV, and the largest force ended at 0.018 eV/Å. The cell's moment is 1.00 μB. The relaxation and the second sampling of k took 13 min of wall time on 60 CPU cores.

Its atoms are H 1, Mg 2 to 13, Te 14 to 17 and I 18 to 57. These are the relaxed atoms nearest to the defect, and any others that moved far or hold much spin, with the moments that VASP found in their spheres.

| Atom | From the defect (Å) | Offset x, y, z (Å) | Moved (Å) | Moment (μB) |
|---|---|---|---|---|
| H1 (the defect's) | 0.00 | 0.00 0.00 0.00 |  | 0.00 |
| I40 | 1.65 | −1.32 −0.93 0.32 | 0.49 | 0.10 |
| I27 | 2.60 | 2.12 1.50 −0.04 | 0.02 | 0.00 |
| Te16 | 3.56 | −2.70 1.29 −1.93 | 0.21 | 0.36 |
| I42 | 3.56 | 2.22 −2.78 0.03 | 0.19 | 0.00 |
| I55 | 3.71 | 0.98 −0.62 3.52 | 0.06 | 0.00 |
| I44 | 3.77 | −1.36 3.52 −0.03 | 0.09 | 0.00 |
| I48 | 3.81 | −0.21 1.51 −3.49 | 0.06 | 0.01 |
| Mg6 | 4.10 | 0.94 3.59 −1.76 | 0.02 | 0.00 |
| I51 | 4.23 | −0.14 −2.55 −3.37 | 0.17 | 0.01 |
| I56 | 4.64 | −2.65 1.48 3.51 | 0.02 | 0.00 |
| Te17 | 4.92 | 0.95 −4.51 −1.74 | 0.01 | 0.00 |
| I29 | 4.94 | 3.44 −0.64 −3.49 | 0.02 | 0.00 |
| I43 | 5.06 | −1.44 −4.85 0.00 | 0.08 | 0.00 |
| I52 | 6.71 | −4.13 3.84 −3.64 | 0.33 | 0.12 |

VASP's levels round the last filled one were these, in eV.

```
 spin component 1
 k-point     1 :       0.2300    0.2280   -0.2500
  band No.  band energies     occupation
    160       1.9454      1.00000
    161       1.9757      1.00000
    162       2.0012      1.00000
    163       2.0532      1.00000
    164       2.1093      1.00000
    165       2.9669      1.00000
    166       4.1586      0.00000
    167       4.2506      0.00000
    168       4.3529      0.00000
    169       4.4057      0.00000
    170       4.4813      0.00000
    171       4.5125      0.00000
 spin component 2
 k-point     1 :       0.2300    0.2280   -0.2500
  band No.  band energies     occupation
    159       1.9331      1.00000
    160       1.9655      1.00000
    161       1.9992      1.00000
    162       2.0208      1.00000
    163       2.0652      1.00000
    164       2.1279      1.00000
    165       3.7099      0.00000
    166       4.1630      0.00000
    167       4.2529      0.00000
    168       4.3670      0.00000
    169       4.4200      0.00000
    170       4.4959      0.00000
```

The mean potential at the atoms differs from the perfect cell's so that −0.028 eV is added to each, and the perfect cell's highest filled level, 2.071 eV, is taken away. The shares are from VASP's projections on the atoms.

| Spin | Band | Level (eV) | Filling | Atoms spanned | Largest shares |
|---|---|---|---|---|---|
| up | 165 | 0.87 | 1.00 | 4.4 | Te16 39%, I52 18%, I40 17% |
| up | 166 | 2.06 | 0.00 | 5.3 | Te14 34%, I28 19%, I27 14% |
| down | 164 | 0.03 | 1.00 | 14.7 | I43 12%, I42 12%, I40 11% |
| down | 165 | 1.61 | 0.00 | 3.6 | Te16 47%, I52 16%, I40 15% |
| down | 166 | 2.06 | 0.00 | 5.4 | Te14 34%, I28 19%, I27 15% |

E_defect − E_perfect = −1171.7997 − (−1169.1306) = −2.669 eV.

With the second sampling of k the same atoms gave this.

```
   1 F= -.11719036E+04 E0= -.11719036E+04  d E =-.444993E-14  mag=     1.0000
```

There the difference is −1171.9036 − (−1169.2427) = −2.661 eV. The error bar is √(0.008² + 0.000²), which is rounded to 0.01 eV.

Against the pure elements, with E_F = 0, E_f = −2.669 − (−3.397) = 0.73 ± 0.01 eV. It becomes 0.73 − (0.00) = 0.73 eV when I-rich and 0.73 − (0.00) = 0.73 eV when I-poor.

##### Charge −1

VASP printed this energy after each step of the relaxation, in eV, and then these last iterations.

```
   1 F= -.11669075E+04 E0= -.11669017E+04  d E =-.116501E-01
   1 F= -.11674804E+04 E0= -.11674802E+04  d E =-.116748E+04
   2 F= -.11675673E+04 E0= -.11675673E+04  d E =-.116757E+04
   3 F= -.11677084E+04 E0= -.11677084E+04  d E =-.116771E+04
   4 F= -.11679094E+04 E0= -.11679094E+04  d E =-.116791E+04
   5 F= -.11680447E+04 E0= -.11680447E+04  d E =-.116804E+04
   6 F= -.11680642E+04 E0= -.11680642E+04  d E =-.116806E+04
   7 F= -.11681766E+04 E0= -.11681766E+04  d E =-.116818E+04
   8 F= -.11681178E+04 E0= -.11681178E+04  d E =-.116812E+04
   9 F= -.11682124E+04 E0= -.11682124E+04  d E =-.116821E+04
  10 F= -.11682229E+04 E0= -.11682229E+04  d E =-.116822E+04
  11 F= -.11682271E+04 E0= -.11682271E+04  d E =-.116823E+04
  12 F= -.11682301E+04 E0= -.11682301E+04  d E =-.116823E+04
  13 F= -.11682319E+04 E0= -.11682319E+04  d E =-.116823E+04
   1 F= -.11682329E+04 E0= -.11682329E+04  d E =-.758139E-18

       N       E                     dE             d eps       ncg     rms          rms(c)
DAV:   1    -0.116836728362E+04   -0.11684E+04   -0.38496E+00   360   0.359E+00    0.465E+00
DAV:   2    -0.116827317750E+04    0.94106E-01   -0.31829E-01   360   0.121E+00    0.130E+00
DAV:   3    -0.116823451484E+04    0.38663E-01   -0.11130E-01   368   0.624E-01    0.590E-01
DAV:   4    -0.116823260871E+04    0.19061E-02   -0.44198E-02   376   0.362E-01    0.317E-01
DAV:   5    -0.116823295549E+04   -0.34678E-03   -0.47689E-03   416   0.121E-01    0.372E-01
DAV:   6    -0.116823290391E+04    0.51582E-04   -0.36477E-04   264   0.396E-02
   1 F= -.11682329E+04 E0= -.11682329E+04  d E =-.758139E-18

  free  energy   TOTEN  =     -1168.23290391 eV
  energy  without entropy=    -1168.23290391  energy(sigma->0) =    -1168.23290391
```

It has 2 electrons more than the nominal charges would give. It started from PET-MAD's structure, slightly shaken. In 15 steps F fell by 1.33 eV, E0 ended at −1168.2329 eV, and the largest force ended at 0.024 eV/Å. Its electrons are even in number, and this run had no unpaired spins. The relaxation and the second sampling of k took 29 min of wall time on 16 CPU cores.

Its atoms are H 1, Mg 2 to 13, Te 14 to 17 and I 18 to 57. These are the relaxed atoms nearest to the defect, and any others that moved far.

| Atom | From the defect (Å) | Offset x, y, z (Å) | Moved (Å) |
|---|---|---|---|
| H1 (the defect's) | 0.00 | 0.00 0.00 0.00 |  |
| I40 | 1.63 | −1.09 −1.05 0.61 | 0.80 |
| I27 | 2.85 | 2.38 1.55 −0.07 | 0.03 |
| Te16 | 3.40 | −2.42 1.32 −2.00 | 0.27 |
| I42 | 3.71 | 2.49 −2.75 0.08 | 0.25 |
| I44 | 3.74 | −1.13 3.56 −0.07 | 0.15 |
| I55 | 3.82 | 1.26 −0.56 3.57 | 0.11 |
| I48 | 3.91 | 0.09 1.61 −3.56 | 0.17 |
| I51 | 3.94 | 0.09 −2.31 −3.19 | 0.41 |
| Mg6 | 4.22 | 1.14 3.65 −1.79 | 0.07 |
| I56 | 4.53 | −2.41 1.53 3.52 | 0.03 |
| Te17 | 4.89 | 1.15 −4.43 −1.74 | 0.04 |
| I47 | 4.99 | −4.76 1.50 −0.19 | 0.19 |
| I43 | 4.99 | −1.19 −4.85 0.05 | 0.16 |
| I52 | 6.90 | −4.01 4.19 −3.74 | 0.65 |

VASP's levels round the last filled one were these, in eV.

```
 k-point     1 :       0.2300    0.2280   -0.2500
  band No.  band energies     occupation
    160       2.1478      2.00000
    161       2.1758      2.00000
    162       2.2365      2.00000
    163       2.2993      2.00000
    164       2.3745      2.00000
    165       3.5589      2.00000
    166       4.2299      0.00000
    167       4.2912      0.00000
    168       4.4206      0.00000
    169       4.5028      0.00000
    170       4.5438      0.00000
    171       4.6380      0.00000
```

The mean potential at the atoms differs from the perfect cell's so that −0.033 eV is added to each, and the perfect cell's highest filled level, 2.071 eV, is taken away. The shares are from VASP's projections on the atoms.

| Band | Level (eV) | Filling | Atoms spanned | Largest shares |
|---|---|---|---|---|
| 162 | 0.13 | 1.00 | 11.9 | I49 20%, I52 12%, I51 8% |
| 163 | 0.19 | 1.00 | 14.5 | I51 12%, I40 12%, I47 8% |
| 164 | 0.27 | 1.00 | 8.7 | I40 22%, I42 20%, I43 9% |
| 165 | 1.45 | 1.00 | 3.3 | Te16 51%, I49 12%, I52 10% |
| 166 | 2.13 | 0.00 | 5.3 | Te14 35%, I28 18%, I27 15% |

VASP's potentials at the atoms were these, in eV.

```
       1 -36.8014       2 -42.5581       3 -42.6427       4 -42.6422       5 -42.6276
       6 -42.1470       7 -42.6331       8 -42.6371       9 -42.6696      10 -42.6309
      11 -42.6376      12 -42.0979      13 -42.5990      14 -98.4442      15 -98.2589
      16 -96.1001      17 -98.2033      18 -97.6157      19 -97.6346      20 -97.6733
      21 -97.6288      22 -97.5739      23 -97.1692      24 -97.6249      25 -97.4571
      26 -97.6395      27 -97.4507      28 -97.5088      29 -97.6718      30 -97.6673
      31 -97.5982      32 -97.6586      33 -97.6405      34 -97.6479      35 -97.6524
      36 -97.6139      37 -97.5998      38 -97.5695      39 -97.6855      40 -97.1989
      41 -97.6292      42 -97.2604      43 -97.3558      44 -97.3382      45 -97.3529
      46 -97.6184      47 -97.0568      48 -97.0457      49 -96.9782      50 -97.6355
      51 -97.4556      52 -97.0863      53 -97.6317      54 -97.6428      55 -97.6261
      56 -97.5822      57 -97.6207
```

The point-charge model gives +0.173 eV for the images. Beyond 5.52 Å the 37 far atoms' potentials differ from the model's by −0.001 V, with a scatter of 0.129 V. So E_corr = 0.173 − (−1)(−0.001) = +0.172 eV.

E_defect − E_perfect = −1168.2329 − (−1169.1306) = 0.898 eV.

With the second sampling of k the same atoms gave this.

```
   1 F= -.11683435E+04 E0= -.11683435E+04  d E =-.101130E-15
```

There the difference is −1168.3435 − (−1169.2427) = 0.899 eV. The error bar is √(0.002² + 0.129² + 0.001²), which is rounded to 0.13 eV.

Against the pure elements, with E_F = 0, E_f = 0.898 + (0.172) − (−3.397) + (−1)(1.764) = 2.70 ± 0.13 eV. It becomes 2.70 − (0.00) = 2.71 eV when I-rich and 2.70 − (0.00) = 2.70 eV when I-poor.

##### Its transition levels

Its lowest states cross where E_F = (0.73 − (−0.53))/1 = 1.26 eV, from +1 to 0 and E_F = (2.70 − (0.73))/1 = 1.97 eV, from 0 to −1.

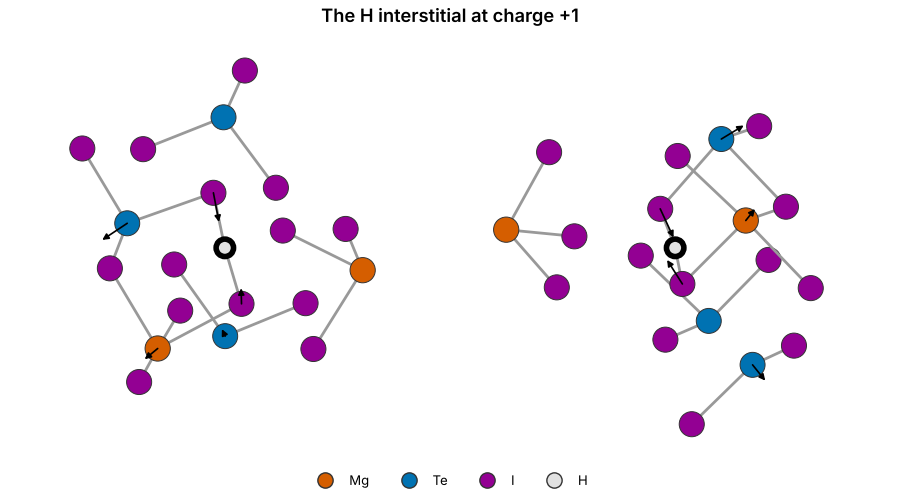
The relaxed atoms within 5.5 Å of the H interstitial at charge +1, in two views. The defect's own atom has a thick black ring. An arrow starts at an atom's new place and shows the move that brought it there, 5 times enlarged, where that is over 0.1 Å.

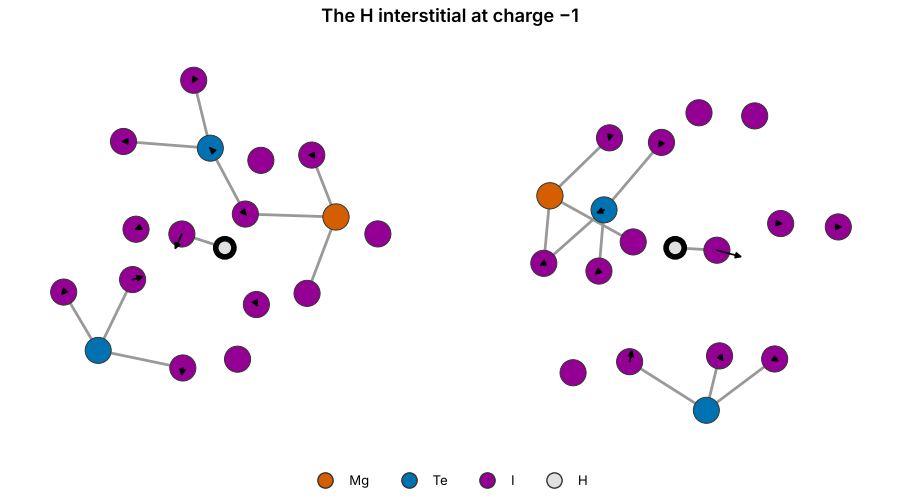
The relaxed atoms within 5.2 Å of the H interstitial at charge −1, in two views. The defect's own atom has a thick black ring. An arrow starts at an atom's new place and shows the move that brought it there, at true scale, where that is over 0.1 Å.

### All the dopants' energies

| Dopant | Charge | I-rich (eV) | I-poor (eV) | Error bar (eV) |
|---|---|---|---|---|
| Sc-on-Mg substitute | +1 | −0.78 | −0.94 | 0.13 |
| Sc-on-Mg substitute | 0 | 0.97 | 0.81 | 0.02 |
| Sc-on-Mg substitute | −1 | 3.04 | 2.88 | 0.07 |
| Li-on-Mg substitute | −1 | 1.20 | 1.36 | 0.07 |
| La-on-Te substitute | 0 | 1.38 | 1.54 | 0.04 |
| La-on-Te substitute | −1 | 2.11 | 2.27 | 0.03 |
| Se-on-I substitute | +1 | 0.36 | 0.22 | 0.29 |
| Se-on-I substitute | 0 | 1.08 | 0.94 | 0.04 |
| Se-on-I substitute | −1 | 2.14 | 2.00 | 0.26 |
| H interstitial | +1 | −0.53 | −0.53 | 0.17 |
| H interstitial | 0 | 0.73 | 0.73 | 0.01 |
| H interstitial | −1 | 2.71 | 2.70 | 0.13 |

These are for a Fermi level at the valence band's top. A value that stays negative at the crystal's own Fermi level means that the dopant would alloy with it, or form a compound that wasn't counted.

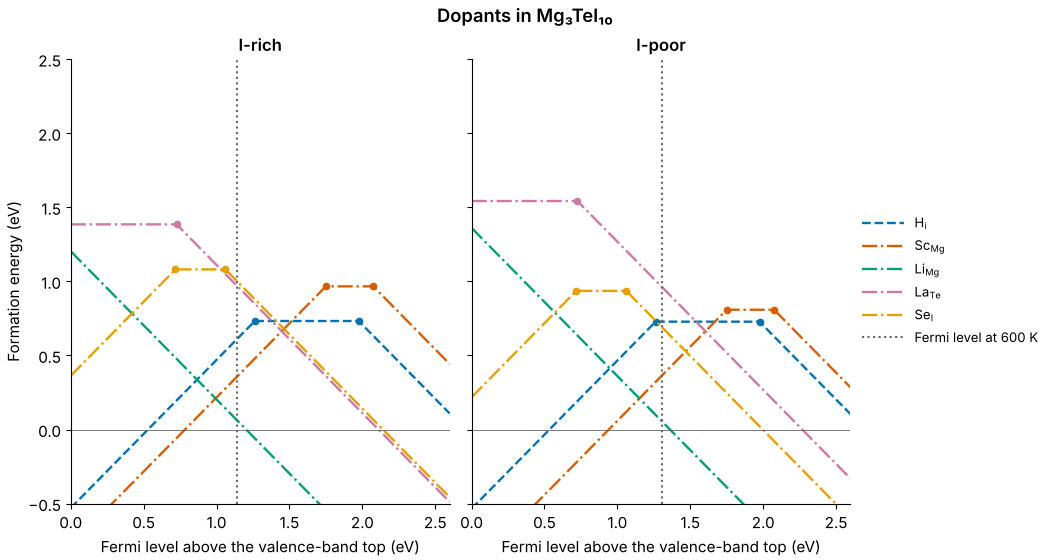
Each dopant's formation energy against the Fermi level, in the lowest of the charge states that gave an energy, under I-rich and I-poor conditions. A line's slope is the charge, and a dot is a transition level. Each dopant is as rich as its element and the binaries that were calculated allow, and its subscript is the site that it takes, or i between the sites. The dotted line is the Fermi level at which the undoped crystal is neutral at 600 K. Lines above 2.5 eV or below −0.5 eV are cut off.

| Dopant | Transition levels (eV above the valence band's top) |
|---|---|
| Sc-on-Mg substitute | (+1/0) at 1.75 ± 0.13; (0/−1) at 2.07 ± 0.07; at 0 the electron is mainly on a host Te |
| Li-on-Mg substitute | −1 throughout, of the charges tried |
| La-on-Te substitute | (0/−1) at 0.73 ± 0.03 |
| Se-on-I substitute | (+1/0) at 0.72 ± 0.29; (0/−1) at 1.06 ± 0.26; at 0 the hole is mainly on a host I |
| H interstitial | (+1/0) at 1.26 ± 0.17; (0/−1) at 1.97 ± 0.13; at 0 the electron is mainly on a host Te |

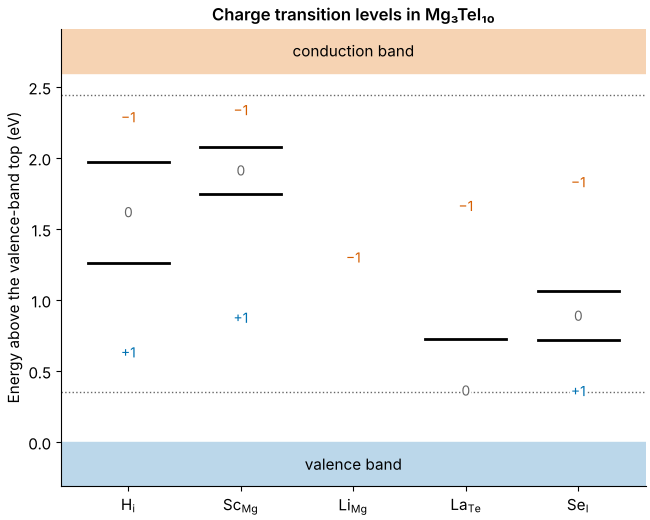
Each dopant's transition levels in the gap, as black bars, with the charge that it takes for a Fermi level between them. Only some charges were tried, so a level can be missing, most of all for a dear defect. One without a bar keeps one of those charges across the gap, and a range too narrow for a label has none. The band edges are HSE06's, and the dotted lines are those of r²SCAN+rVV10.

### What doping would give

For each dopant the neutrality of the crystal was solved again, with 1.0×10¹⁸ of its atoms per cm³ put in whether or not they would dissolve. The native defects reach equilibrium with them at 600 K, and all are then frozen and cooled to 300 K. Where native defects are cheap they take up a dopant's charge, and the carriers stay near the undoped crystal's, which has 9.2×10⁰ holes and under 1 electrons per cm³ when I-rich and under 1 holes and under 1 electrons per cm³ when I-poor. Electrons are taken to trap themselves, by 0.25 ± 0.06 eV with HSE06's edge, and those that have aren't counted as free.

| Dopant | Condition | Fermi level at 600 K (eV) | Commonest native defect (cm⁻³) | Fermi level at 300 K (eV) | Free holes (cm⁻³) | Free electrons (cm⁻³) | Self-trapped carriers (cm⁻³) | The sought free carrier, middle 68% of 150 draws from the error bars |
|---|---|---|---|---|---|---|---|---|
| Sc-on-Mg substitute | I-rich | 1.47 | Mg vacancy, 5.0×10¹⁷ | 1.61 | under 1 | 6.4×10³ | 7.9×10⁸ | electrons, 1.1×10¹ to 1.9×10⁶ |
| Sc-on-Mg substitute | I-poor | 1.63 | Mg vacancy, 4.5×10¹⁷ | 1.69 | under 1 | 1.2×10⁵ | 1.5×10¹⁰ | electrons, 6.4×10¹ to 3.2×10⁶ |
| Li-on-Mg substitute | I-rich | 0.78 | Te-on-Mg antisite, 4.8×10¹⁷ | 0.93 | 1.6×10⁴ | under 1 | under 1 | holes, under 1 to 1.9×10⁷ |
| Li-on-Mg substitute | I-poor | 0.94 | Te-on-Mg antisite, 4.9×10¹⁷ | 1.01 | 6.6×10² | under 1 | under 1 | holes, under 1 to 6.7×10⁴ |
| La-on-Te substitute | I-rich | 0.79 | Te-on-Mg antisite, 3.7×10¹⁷ | 0.76 | 1.2×10⁷ | under 1 | under 1 | holes, 3.0×10⁴ to 4.8×10⁷ |
| La-on-Te substitute | I-poor | 0.94 | Te-on-Mg antisite, 4.8×10¹⁷ | 0.99 | 1.4×10³ | under 1 | under 1 | holes, under 1 to 8.1×10⁵ |
| Se-on-I substitute | I-rich | 0.90 | Te-on-Mg antisite, 5.8×10¹⁵ | 0.95 | 8.1×10³ | under 1 | under 1 | holes, under 1 to 7.9×10⁴ |
| Se-on-I substitute | I-poor | 0.99 | Te-on-Mg antisite, 9.4×10¹⁶ | 1.02 | 4.3×10² | under 1 | under 1 | holes, under 1 to 2.9×10³ |
| H interstitial | I-rich | 1.40 | Mg vacancy, 3.1×10¹⁶ | 1.33 | under 1 | under 1 | 1.6×10⁴ | electrons, under 1 to 4.8×10¹ |
| H interstitial | I-poor | 1.51 | I vacancy, 9.1×10¹⁵ | 1.39 | under 1 | 1.1×10⁰ | 1.3×10⁵ | electrons, under 1 to 2.3×10² |

### Limits

Each dopant was tried on one site, from one start for each charge, or from two spin states for a second carrier on an anion or in a d shell, and all of hydrogen's charges started from its neutral structure. One that would rather sit elsewhere, or pair with a native defect, could compensate itself, and that wasn't tested. The error bars leave out the cell's size and the functional.

For the Se-on-I substitute at +1 the last hole's orbital lies largely on two host I, 6.0 and 6.3 Å away, so the host may be trapping it rather than the defect; a level that involves such a charge is doubtful, as the charge correction puts the carrier at the defect.
